# Simulated properties of Cs6SrCaEuHg2PbCl18, polymorph F2

The nominal charges in Cs6SrCaEuHg2PbCl18 are Cs +1, Sr +2, Ca +2, Eu +2, Hg +2, Pb +2 and Cl -1. A structure search gave the polymorphs and their orderings their names. “The learned potential” is the interatomic potential of that search. Our DFT code, like VASP, is a plane-wave DFT code. r²SCAN+EpsX is a hybrid whose share of exact exchange is set by the crystal's calculated ε∞. These logs supplement a report on the compound, whose other calculations supply the inputs that aren't derived here.

F2-161, an ordering of polymorph F2, as partly relaxed in r²SCAN+rVV10 with no U, in fractional coordinates:
P1; a 7.588, b 13.271, c 20.665, α 79.1, β 79.5, γ 73.4
Cs 0.823 0.883 0.454
Cs 0.504 0.617 0.379
Cs 0.501 0.871 0.140
Cs 0.160 0.622 0.051
Cs 0.163 0.370 0.303
Cs 0.817 0.128 0.226
Cs 0.827 0.386 0.960
Cs 0.497 0.137 0.865
Cs 0.508 0.375 0.611
Cs 0.163 0.136 0.533
Cs 0.164 0.879 0.780
Cs 0.835 0.615 0.692
Sr 0.335 0.249 0.086
Sr 0.330 0.502 0.832
Ca 0.660 0.008 0.666
Ca 0.996 0.252 0.746
Eu 0.658 0.758 0.917
Eu 0.999 0.006 0.997
Hg 0.665 0.492 0.173
Hg 0.663 0.249 0.419
Hg 0.323 0.007 0.336
Hg 0.003 0.492 0.499
Pb 0.001 0.748 0.252
Pb 0.323 0.755 0.580
Cl 0.666 0.377 0.291
Cl 0.330 0.369 0.457
Cl 0.832 0.378 0.458
Cl 0.999 0.133 0.377
Cl 0.653 0.630 0.041
Cl 0.496 0.123 0.377
Cl 0.322 0.876 0.454
Cl 0.956 0.358 0.116
Cl 0.435 0.405 0.138
Cl 0.723 0.158 0.057
Cl 0.328 0.122 0.212
Cl 0.262 0.091 0.027
Cl 0.004 0.877 0.119
Cl 0.642 0.872 0.296
Cl 0.137 0.893 0.296
Cl 0.373 0.642 0.215
Cl 0.003 0.624 0.374
Cl 0.874 0.598 0.201
Cl 0.658 0.887 0.792
Cl 0.277 0.846 0.942
Cl 0.735 0.915 0.971
Cl 0.032 0.661 0.889
Cl 0.671 0.123 0.545
Cl 0.587 0.606 0.857
Cl 0.345 0.376 0.959
Cl 0.951 0.856 0.622
Cl 0.443 0.906 0.629
Cl 0.685 0.629 0.537
Cl 0.322 0.628 0.707
Cl 0.183 0.608 0.535
Cl 0.003 0.370 0.625
Cl 0.636 0.354 0.774
Cl 0.090 0.395 0.801
Cl 0.354 0.149 0.714
Cl 0.989 0.130 0.872
Cl 0.886 0.106 0.700
Cs has 8 to 12 Cl at 3.45–4.32 Å (uncounted ones from 4.27); Sr has 6 Cl at 2.81–2.86 Å; Ca has 6 Cl at 2.67–2.79 Å; Eu has 6 Cl at 2.75–2.82 Å; Hg has 6 Cl at 2.58–2.98 Å; Pb has 6 Cl at 2.74–2.95 Å.
By those neighbours, the Cs polyhedra share corners, edges and faces with one another and form a three-dimensional network; the Sr polyhedra share corners with one another and form isolated groups; the Ca polyhedra share corners with one another and form chains; the Eu polyhedra share corners with one another and form chains; the Hg polyhedra share corners with one another and form chains; no two Pb share an anion. All the bonds between cations and anions together form a three-dimensional network.

F2-1, one ordering of polymorph F2, as partly relaxed in r²SCAN+rVV10 with no U, in fractional coordinates:
P1; a 7.562, b 13.236, c 20.627, α 95.1, β 100.5, γ 106.6
Cs 0.287 0.119 0.449
Cs 0.871 0.366 0.358
Cs 0.622 0.123 0.116
Cs 0.211 0.376 0.039
Cs 0.444 0.617 0.271
Cs 0.034 0.871 0.190
Cs 0.800 0.625 0.961
Cs 0.382 0.879 0.887
Cs 0.124 0.620 0.639
Cs 0.707 0.867 0.543
Cs 0.977 0.136 0.810
Cs 0.567 0.382 0.728
Sr 0.078 0.738 0.413
Sr 0.659 0.992 0.329
Ca 0.831 0.499 0.162
Ca 0.252 0.249 0.245
Eu 0.497 0.492 0.497
Eu 0.923 0.251 0.585
Hg 0.419 0.751 0.078
Hg 0.587 0.248 0.921
Hg 0.004 0.004 0.002
Hg 0.175 0.495 0.842
Pb 0.343 0.007 0.668
Pb 0.751 0.751 0.755
Cl 0.942 0.613 0.285
Cl 0.373 0.644 0.436
Cl 0.853 0.579 0.474
Cl 0.790 0.834 0.385
Cl 0.718 0.378 0.044
Cl 0.299 0.895 0.353
Cl 0.781 0.119 0.461
Cl 0.633 0.630 0.119
Cl 0.131 0.624 0.123
Cl 0.209 0.875 0.041
Cl 0.547 0.870 0.200
Cl 0.709 0.878 0.038
Cl 0.121 0.126 0.126
Cl 0.498 0.143 0.280
Cl 0.993 0.114 0.296
Cl 0.029 0.370 0.209
Cl 0.383 0.366 0.372
Cl 0.526 0.383 0.201
Cl 0.463 0.132 0.793
Cl 0.796 0.127 0.959
Cl 0.295 0.124 0.962
Cl 0.377 0.371 0.882
Cl 0.221 0.870 0.539
Cl 0.884 0.379 0.879
Cl 0.299 0.629 0.962
Cl 0.223 0.171 0.609
Cl 0.713 0.094 0.643
Cl 0.634 0.342 0.558
Cl 0.054 0.375 0.709
Cl 0.142 0.402 0.523
Cl 0.606 0.620 0.620
Cl 0.987 0.623 0.794
Cl 0.468 0.606 0.801
Cl 0.469 0.848 0.724
Cl 0.881 0.875 0.877
Cl 0.996 0.907 0.701
Cs has 8 to 12 Cl at 3.45–4.26 Å (uncounted ones from 4.24); Sr has 6 Cl at 2.80–2.90 Å; Ca has 6 Cl at 2.66–2.76 Å; Eu has 6 Cl at 2.74–2.81 Å; Hg has 6 Cl at 2.58–2.88 Å; Pb has 6 Cl at 2.73–2.98 Å.
By those neighbours, the Cs polyhedra share corners, edges and faces with one another and form a three-dimensional network; the Sr polyhedra share corners with one another and form chains; the Ca polyhedra share corners with one another and form chains; the Eu polyhedra share corners with one another and form chains; the Hg polyhedra share corners with one another and form sheets; the Pb polyhedra share corners with one another and form chains. All the bonds between cations and anions together form a three-dimensional network.

F2-392, an ordering of polymorph F2, as partly relaxed in r²SCAN+rVV10 with no U, in fractional coordinates:
P1; a 7.560, b 13.299, c 20.609, α 95.0, β 100.5, γ 106.4
Cs 0.717 0.867 0.538
Cs 0.121 0.631 0.614
Cs 0.376 0.882 0.889
Cs 0.811 0.639 0.974
Cs 0.536 0.368 0.704
Cs 0.974 0.112 0.799
Cs 0.232 0.383 0.052
Cs 0.611 0.122 0.118
Cs 0.886 0.401 0.371
Cs 0.288 0.126 0.460
Cs 0.030 0.862 0.199
Cs 0.469 0.627 0.287
Sr 0.171 0.506 0.834
Sr 0.748 0.750 0.750
Ca 0.338 0.996 0.665
Ca 0.507 0.505 0.499
Eu 0.918 0.249 0.583
Eu 0.664 0.998 0.333
Hg 0.089 0.752 0.416
Hg 0.420 0.751 0.084
Hg 0.999 0.996 0.003
Hg 0.845 0.509 0.167
Pb 0.598 0.254 0.917
Pb 0.247 0.251 0.250
Cl 0.040 0.371 0.707
Cl 0.244 0.362 0.546
Cl 0.753 0.395 0.532
Cl 0.579 0.144 0.613
Cl 0.297 0.630 0.960
Cl 0.082 0.101 0.630
Cl 0.208 0.875 0.538
Cl 0.953 0.339 0.889
Cl 0.467 0.415 0.866
Cl 0.272 0.132 0.961
Cl 0.464 0.124 0.785
Cl 0.767 0.101 0.965
Cl 0.876 0.874 0.879
Cl 0.095 0.856 0.717
Cl 0.611 0.907 0.692
Cl 0.383 0.667 0.775
Cl 0.630 0.621 0.621
Cl 0.865 0.587 0.806
Cl 0.553 0.879 0.211
Cl 0.711 0.870 0.047
Cl 0.211 0.884 0.045
Cl 0.137 0.636 0.127
Cl 0.791 0.123 0.459
Cl 0.631 0.622 0.131
Cl 0.726 0.379 0.044
Cl 0.416 0.851 0.386
Cl 0.934 0.898 0.370
Cl 0.777 0.642 0.451
Cl 0.973 0.639 0.296
Cl 0.267 0.615 0.464
Cl 0.385 0.380 0.380
Cl 0.574 0.371 0.211
Cl 0.077 0.404 0.209
Cl 0.894 0.162 0.285
Cl 0.115 0.126 0.126
Cl 0.373 0.085 0.302
Cs has 9 to 12 Cl at 3.45–4.22 Å (uncounted ones from 4.17); Sr has 6 Cl at 2.81–2.88 Å; Ca has 6 Cl at 2.66–2.79 Å; Eu has 6 Cl at 2.71–2.80 Å; Hg has 6 Cl at 2.57–2.88 Å; Pb has 6 Cl at 2.77–2.94 Å.
By those neighbours, the Cs polyhedra share corners, edges and faces with one another and form a three-dimensional network; the Sr polyhedra share corners with one another and form chains; no two Ca share an anion; the Eu polyhedra share corners with one another and form isolated groups; the Hg polyhedra share corners with one another and form chains; no two Pb share an anion. All the bonds between cations and anions together form a three-dimensional network.

A calculation below may use another cell or other axes, or relax the structure again.

## Magnetism of Cs6SrCaEuHg2PbCl18, polymorph F2

These runs look for the magnetic ground state. They fix a Hubbard U, try several fillings of the open shells, and go on to compare spin orders where there are any to compare.

Starting structure, polymorph F2 (state F2-1), from a relaxation in r²SCAN+rVV10 that didn't meet its tolerances
atoms  volume (Å³ an atom)
60     32.054

Our DFT code, linear response in r²SCAN+U, polymorph F2, in a first state, with U in = Eu 4.0 eV, cell repeated 1×1×1
Crystal: 60 atoms, lattice volume = 1923.258 Å³
Eu (atom 52 and its equivalents): n₀ = 6.7730, χ₀ = -2.9318 eV⁻¹, χ = -0.1176 eV⁻¹, U = 8.278 eV
Eu (atom 53 and its equivalents): n₀ = 6.7677, χ₀ = -2.8866 eV⁻¹, χ = -0.1218 eV⁻¹, U = 7.979 eV

Our DFT code, linear response in r²SCAN+U, polymorph F2, in the lowest state of an earlier search, with U in = Eu 8.13 eV, cell repeated 1×1×1
Crystal: 60 atoms, lattice volume = 1923.258 Å³
Eu (atom 52 and its equivalents): n₀ = 7.0000, χ₀ = -0.0292 eV⁻¹, χ = -0.0221 eV⁻¹, U = 11.063 eV
Eu (atom 53 and its equivalents): n₀ = 7.0025, χ₀ = -0.0122 eV⁻¹, χ = -0.0109 eV⁻¹, U = 9.366 eV

Mean energy of the shell's filled levels (eV), polymorph F2, and the U at which r²SCAN+U meets HSE06: U in + (HSE06 − at U in) / (at U in + 1 − at U in)
element  measured from                       HSE06  at U in  at U in + 1  U (eV)
Eu       the mean of the filled Cl p levels  2.574  2.147    1.682        7.21

Our DFT code, linear response in r²SCAN+U, polymorph F2, in the lowest state of an earlier search, with U in = Eu 7.21 eV, cell repeated 1×1×1
Crystal: 60 atoms, lattice volume = 1923.258 Å³
Eu (atom 52 and its equivalents): n₀ = 6.9624, χ₀ = -0.8135 eV⁻¹, χ = -0.0903 eV⁻¹, U = 9.921 eV
Eu (atom 53 and its equivalents): n₀ = 6.9849, χ₀ = -0.3888 eV⁻¹, χ = -0.0750 eV⁻¹, U = 10.856 eV

Our DFT code, linear response in r²SCAN+U, polymorph F2, in the lowest state of the search below, with U in = Eu 10.39 eV, cell repeated 1×1×1
Crystal: 60 atoms, lattice volume = 1923.258 Å³
Eu (atom 52 and its equivalents): n₀ = 7.0053, χ₀ = -0.0039 eV⁻¹, χ = -0.0038 eV⁻¹, U = 6.327 eV
Eu (atom 53 and its equivalents): n₀ = 7.0049, χ₀ = -0.0039 eV⁻¹, χ = -0.0038 eV⁻¹, U = 6.209 eV

Mean energy of the shell's filled levels (eV), polymorph F2, and the U at which r²SCAN+U meets HSE06: U in + (HSE06 − at U in) / (at U in + 1 − at U in)
element  measured from                       HSE06  at U in  at U in + 1  U (eV)
Eu       the mean of the filled Cl p levels  2.574  1.073    0.582        7.33



Occupation-matrix control in r²SCAN+U, polymorph F2, Eu with 7 electrons: 1 of 1 starts converged (its two orbital bases give 1 distinct high-spin filling), and the lowest 1 are listed
start                                              above lowest (eV an ion)  gap (eV)  moments (μB)
↑ x3 y3 z3 x(y2-z2) y(z2-x2) z(x2-y2) xyz, ↓ none  0.0000                    0.78      Eu +6.86,+6.86

The routes to the ground state at that U, polymorph F2. Each is named for its start, which the run is free to leave. The fillings tried have the nominal charge's count of electrons, or one within an electron of it. Where none of them beat the state that the search began with, an element's lowest filling is that state's
route                          E (eV)         gap (eV)  moments (μB)
lowest of all                  -214828.16068  0.816     Eu +6.86,-6.86
each element's lowest filling  -214828.15982  0.784     Eu +6.86,+6.86
Our code's search              -214828.16068  0.816     Eu +6.86,-6.86
U-ramping                      not converged            none

The state that goes on, after relaxation of the cell and atoms in r²SCAN+U+D4, polymorph F2
state      atoms  volume (Å³ an atom)  space group  E (eV)         gap (eV)  moments (μB)
filling 1  60     33.012               P1           -214832.78623  2.012     Eu +6.88,+6.88

The primitive cell to which the supercells and wavevectors below refer, and its spins, polymorph F2
a =   7.6651  -0.0230   0.0146  (Å; length 7.665)
b =  -3.8679  12.8212  -0.0627  (Å; length 13.392)
c =  -3.7757  -3.1575  20.1795  (Å; length 20.771)
element  fractional position   moment (μB)
Eu       0.4946 0.4929 0.4967  +6.88
Eu       0.9159 0.2461 0.5841  +6.88

Collinear spin orders in r²SCAN+U, polymorph F2: the lowest 11 of 11, each against parallel spins in its own supercell (rows of the matrix on the primitive cell)
supercell    spins  above parallel (meV a primitive cell)  gap (eV)
100/010/001  ud     -0.869                                 2.01
100/011/002  uddu   -0.867                                 2.02
101/011/002  uddu   -0.455                                 2.02
101/010/002  uddu   -0.455                                 2.02
100/010/002  uuud   -0.435                                 2.01
101/011/002  uuud   -0.434                                 2.02
101/010/002  uuud   -0.434                                 2.02
100/011/002  uuud   -0.434                                 2.02
101/010/002  uudd   -0.414                                 2.02
101/011/002  uudd   -0.413                                 2.02
100/011/002  uudd   -0.001                                 2.02

The order that is called the lowest from here on, polymorph F2
ud in 100/010/001

Heisenberg fit, E = −Σ J s·s′ over pairs of unit spins within 13.68 Å, polymorph F2: 11 orders, rms energy 0.524 meV, rms miss of an order that is left out 0.001 meV
pair   distance (Å)  pairs a cell  J (meV)         error (meV)
Eu–Eu  5.42–5.42     1             -0.206          0.004
Eu–Eu  5.47–5.47     1             -0.227          0.004
Eu–Eu  7.67–7.67     2             0.000           0.000
Eu–Eu  9.53–9.53     1             -0.000          0.000
Eu–Eu  12.10–12.10   1             not determined
Eu–Eu  12.16–12.16   1             not determined
Eu–Eu  12.20–12.20   1             not determined
Eu–Eu  12.25–12.25   1             not determined
Eu–Eu  13.35–13.35   2             0.000           0.000
Eu–Eu  13.39–13.39   2             0.000           0.000

Our DFT code, HSE06, polymorph F2, the lowest order, run in supercell 100/011/002
Crystal: 120 atoms, lattice volume = 3961.466 Å³
Magnetization: 0.0000 μB (542.0000 up, 542.0000 down)
Absolute magnetization: 28.3328 μB (∫|ρ↑−ρ↓|, with the PAW one-centre terms)
E sigma→0 (E₀):  -428919.380467 eV

Our DFT code, HSE06, polymorph F2, a rival (uddu in 100/011/002), run in supercell 100/011/002
Crystal: 120 atoms, lattice volume = 3961.466 Å³
Magnetization: 0.0000 μB (542.0000 up, 542.0000 down)
Absolute magnetization: 28.3334 μB (∫|ρ↑−ρ↓|, with the PAW one-centre terms)
E sigma→0 (E₀):  -428919.380466 eV

That rival above the lowest order, polymorph F2. It is the closest among the orders that fit one supercell with the lowest, kept their moments before the hybrid and differ from it in the fitted pairs' alignments. The hybrid's difference is rounded to a hundredth of a meV
functional  meV a primitive cell
r²SCAN+U    0.002
HSE06       0.000

Classical Monte Carlo on the fitted couplings, without anisotropy, polymorph F2. Those that aren't determined keep the damped fit's own values. The order parameter m is the root of the spins' share in their strongest wavevector, and the other columns are the largest cell's. χ is from the net moment's mean square with nothing subtracted, so in a cell with a net moment it grows with the cell
T (K)   m, 480 spins  m, 1344 spins  m, 4224 spins  C (k_B a spin)  χ (μB/T a spin)  net moment / saturation  wavevector
0.0337  0.630         0.678          0.662          1.07            2.11             0.001                    0 0 0.375
0.0447  0.614         0.536          0.493          0.95            2.05             0.001                    0 0 0.125
0.0593  0.563         0.545          0.443          1.04            2.34             0.002                    0 0 0.125
0.0787  0.491         0.514          0.364          0.98            2.31             0.002                    0 0 0.125
0.104   0.466         0.361          0.277          1.04            2.19             0.002                    0 0 0.375
0.139   0.443         0.317          0.256          0.87            1.98             0.002                    0 0 0.125
0.184   0.381         0.297          0.214          1.14            2.37             0.003                    0 0.083 0.125

Peaks in that Monte Carlo, polymorph F2
spins  peak of m's variance (K)  maximum of smoothed C (K)  its height (k_B a spin)
480    0.04                      0.12                       1.10
1344   0.06                      0.348                      1.06
4224   0.09                      0.171                      1.22
peak of m's variance for 8 sets of couplings drawn from the fit's errors, each cooled through half as many temperatures, 480 spins (K): 0.07, 0.07, 0.13, 0.07, 0.07, 0.07, 0.07, 0.07
their standard deviation (K): 0.02
m at the lowest temperature (0.0337 K), from the smallest cell to the largest: 0.630, 0.678, 0.662
the largest cell's strongest wavevector at the 14 temperatures below the peak: 0 0 0.125 at 9; 0 0 0.375 at 3; 0 0 0.25 at 2
its highest m there: 0.662, too low to establish an order with one wavevector

The lowest order after its own relaxation in r²SCAN+U+D4, polymorph F2
state         atoms  volume (Å³ an atom)  space group  E (eV)         gap (eV)  moments (μB)
lowest order  60     33.012               P1           -214832.78711  2.014     Eu +6.88,-6.88



Our DFT code, the lowest of the runs with spin–orbit coupling, polymorph F2. Fully relativistic potentials give this energy a zero of its own
Magnetization: |M| = 0.0001 μB,  M = (-0.0000, +0.0000, +0.0000) μB
E sigma→0 (E₀):  -214448.903061 eV
--- Hubbard shell moments (per corrected site; Tr N in electrons; μ in μ_B) ---
  shell 0 (Eu): Tr N=7.0056  μ_S=(+0.6690, +4.0381, -5.6307)  μ_L=(+0.0008, +0.0049, -0.0068)  μ=(+0.6698, +4.0430, -5.6376)
  shell 1 (Eu): Tr N=7.0052  μ_S=(-0.6689, -4.0379, +5.6305)  μ_L=(-0.0007, -0.0049, +0.0069)  μ=(-0.6696, -4.0427, +5.6373)

Our DFT code, high-frequency dielectric tensor by linear response in HSE06, polymorph F2, and the hybrid's share of exact exchange
  2.878    0.014    0.002
  0.014    2.874    0.018
  0.002    0.018    2.929
3 / trace = 3 / 8.680 = 0.346
Our DFT code warned that the k-mesh looks too coarse for this response.

On the structure relaxed in r2SCAN+EpsX+D4, polymorph F2 (60 atoms, P1, 32.707 Å³ an atom). The gaps are between the points of a coarse k-mesh, and so are upper limits
method and order                E (eV)         gap (eV)  net moment (μB)  moments (μB)
r2SCAN+EpsX+D4, lowest order    -214802.58321  3.105     0.0              Eu +6.91,-6.91
r2SCAN+EpsX+D4, parallel spins  -214802.5829   3.08      14.0             Eu +6.91,+6.91
HSE06+D4, lowest order          -214469.39831  0.835     0.0              Eu +6.88,-6.88

The lowest order's own cell after that relaxation, and its moments over 0.3 μB, polymorph F2
a =   7.6305  -0.0291   0.0167  (Å; length 7.631)
b =  -3.8608  12.7875  -0.0640  (Å; length 13.358)
c =  -3.7506  -3.1460  20.1409  (Å; length 20.727)
element  fractional position   moment (μB)
Eu       0.4940 0.4927 0.4966  +6.91
Eu       0.9148 0.2450 0.5840  -6.91

### Limits

An order is the lowest only among the collinear ones that were tried, and on the one state of the open shells that they started from. Any temperature is for classical spins with fitted couplings. For an open f shell that isn't half filled, those leave out the shell's large anisotropy, and the temperature is no prediction.

## Charges and bonding of Cs6SrCaEuHg2PbCl18 in polymorph F2

Values are weighted means over 2 orderings of this polymorph, ordering F2-161 (P1) (47%) and ordering F2-1 (P1) (39%), which together stand for 86% of its weight at 300 K. Each one's share includes the orderings that it stands for, which have no DFT of their own. Their spin orders differ, so the means and the spread mix the effect of that with the effect of the atoms' order.

Bader's analysis divides space at the surfaces across which the electron density has no gradient, so that each nucleus has a basin. The basins were found in the density of all electrons, rebuilt from the projector-augmented waves, with the weights of Yu and Trinkle in critic2. The smooth valence density was then added up in them, since a grid can't resolve the cusps at the nuclei.

### Ordering F2-161 (P1)

The cell has 60 atoms, and these vectors in Å, which fix the axes x, y and z and all fractional coordinates: a₁ = (7.5884, 0.0000, 0.0000); a₂ = (3.7806, 12.7213, 0.0000); a₃ = (3.7637, 2.9558, 20.1035). The density is that of r²SCAN+rVV10 in VASP at 600 eV, on a 3×2×1 mesh of k-points, and is tabulated on a grid of 120×192×300 points. A Hubbard U − J of 5.7 eV on the f shell of Eu is added, as calculated in VASP for this composition, chosen within the range tried to match HSE06's gap, and the structure is kept as it was relaxed, without a U and with the relaxation's own spins. That relaxation ended with no gap. The spins are parallel, as in the relaxation, which need not be the lowest order.

```
       N       E                     dE             d eps       ncg     rms          rms(c)
DAV:   1     0.808778676850E+04    0.80878E+04   -0.24330E+05  6000   0.172E+03
DAV:   2     0.106985151569E+04   -0.70179E+04   -0.66057E+04  6165   0.574E+02
DAV:   3    -0.944456915781E+03   -0.20143E+04   -0.18915E+04  9300   0.323E+02
DAV:   4    -0.122682858787E+04   -0.28237E+03   -0.27831E+03  9510   0.143E+02
DAV:   5    -0.124647316878E+04   -0.19645E+02   -0.19498E+02  9900   0.439E+01
DAV:   6    -0.124778644857E+04   -0.13133E+01   -0.13076E+01  9855   0.115E+01    0.750E+01
DAV:   7    -0.109791737796E+04    0.14987E+03   -0.37477E+01  8175   0.320E+01    0.531E+01
DAV:   8    -0.109299185700E+04    0.49255E+01   -0.24118E+01 10125   0.167E+01    0.405E+01
DAV:   9    -0.109271085664E+04    0.28100E+00   -0.60873E+00  9735   0.623E+00    0.376E+01
DAV:  10    -0.109332271563E+04   -0.61186E+00   -0.20538E+00 10515   0.484E+00    0.263E+01
DAV:  11    -0.109373269285E+04   -0.40998E+00   -0.47408E+00  8955   0.582E+00    0.222E+01
DAV:  12    -0.109357482187E+04    0.15787E+00   -0.14482E+00  9525   0.298E+00    0.181E+01
DAV:  13    -0.109369163936E+04   -0.11682E+00   -0.10163E+00 10350   0.225E+00    0.105E+01
DAV:  14    -0.109381324691E+04   -0.12161E+00   -0.10031E+00  9705   0.281E+00    0.990E+00
DAV:  15    -0.109349055475E+04    0.32269E+00   -0.66606E-01  9630   0.269E+00    0.786E+00
DAV:  16    -0.109348648432E+04    0.40704E-02   -0.44040E-01 10215   0.172E+00    0.997E+00
DAV:  17    -0.109350931659E+04   -0.22832E-01   -0.10003E-01  9840   0.124E+00    0.125E+01
DAV:  18    -0.109357978216E+04   -0.70466E-01   -0.11618E-01  8595   0.263E+00    0.107E+01
DAV:  19    -0.109360972188E+04   -0.29940E-01   -0.46444E-01  9075   0.331E+00    0.718E+00
DAV:  20    -0.109357421205E+04    0.35510E-01   -0.18119E-01  9735   0.789E-01    0.634E+00
DAV:  21    -0.109357692050E+04   -0.27084E-02   -0.47420E-02 10290   0.577E-01    0.618E+00
DAV:  22    -0.109357226806E+04    0.46524E-02   -0.76332E-02 10290   0.522E-01    0.620E+00
DAV:  23    -0.109356416813E+04    0.80999E-02   -0.49136E-02  9420   0.453E-01    0.624E+00
DAV:  24    -0.109359271448E+04   -0.28546E-01   -0.15319E-01  8820   0.740E-01    0.668E+00
DAV:  25    -0.109362976651E+04   -0.37052E-01   -0.42840E-01  9285   0.115E+00    0.645E+00
DAV:  26    -0.109360636182E+04    0.23405E-01   -0.75674E-02  9390   0.787E-01    0.634E+00
DAV:  27    -0.109359763334E+04    0.87285E-02   -0.86738E-03  9810   0.270E-01    0.637E+00
DAV:  28    -0.109359594765E+04    0.16857E-02   -0.10367E-03  9360   0.103E-01    0.637E+00
DAV:  29    -0.109358148298E+04    0.14465E-01   -0.80896E-03  8910   0.398E-01    0.640E+00
DAV:  30    -0.109353970086E+04    0.41782E-01   -0.12117E-01  8880   0.673E-01    0.474E+00
DAV:  31    -0.109355997960E+04   -0.20279E-01   -0.37165E-02  8085   0.109E+00    0.487E+00
DAV:  32    -0.109356075338E+04   -0.77377E-03   -0.42449E-02  9570   0.769E-01    0.489E+00
DAV:  33    -0.109355638231E+04    0.43711E-02   -0.27784E-02  9510   0.450E-01    0.469E+00
DAV:  34    -0.109355622501E+04    0.15730E-03   -0.25048E-03  9150   0.106E-01    0.469E+00
DAV:  35    -0.109355096602E+04    0.52590E-02   -0.16960E-03  7860   0.767E-02    0.434E+00
DAV:  36    -0.109353764550E+04    0.13321E-01   -0.18305E-01  8730   0.626E-01    0.161E+00
DAV:  37    -0.109354693756E+04   -0.92921E-02   -0.30502E-02  8175   0.636E-01    0.226E+00
DAV:  38    -0.109354650190E+04    0.43566E-03   -0.92233E-03  9300   0.186E-01    0.288E+00
DAV:  39    -0.109354568271E+04    0.81919E-03   -0.12417E-02  8715   0.207E-01    0.228E+00
DAV:  40    -0.109355649615E+04   -0.10813E-01   -0.52921E-02  8610   0.418E-01    0.393E+00
DAV:  41    -0.109355545932E+04    0.10368E-02   -0.26266E-03  7110   0.131E-01    0.423E+00
DAV:  42    -0.109355388414E+04    0.15752E-02   -0.25395E-03  7800   0.114E-01    0.443E+00
DAV:  43    -0.109355140612E+04    0.24780E-02   -0.61752E-03  8325   0.148E-01    0.445E+00
DAV:  44    -0.109355137804E+04    0.28089E-04   -0.76503E-04  8385   0.548E-02    0.450E+00
DAV:  45    -0.109354952683E+04    0.18512E-02   -0.13820E-04  5370   0.320E-02    0.443E+00
DAV:  46    -0.109353723140E+04    0.12295E-01   -0.82248E-03  8265   0.430E-01    0.377E+00
DAV:  47    -0.109354165049E+04   -0.44191E-02   -0.42055E-03  8205   0.274E-01    0.414E+00
DAV:  48    -0.109354011998E+04    0.15305E-02   -0.98963E-04  7755   0.150E-01    0.398E+00
DAV:  49    -0.109354516613E+04   -0.50461E-02   -0.33601E-03  8130   0.465E-01    0.412E+00
DAV:  50    -0.109354642445E+04   -0.12583E-02   -0.18288E-03  8085   0.109E-01    0.421E+00
DAV:  51    -0.109354587059E+04    0.55386E-03   -0.11499E-04  6840   0.410E-02    0.422E+00
DAV:  52    -0.109354594486E+04   -0.74270E-04   -0.72796E-04  6105   0.116E-01    0.417E+00
DAV:  53    -0.109354493034E+04    0.10145E-02   -0.47542E-04  6555   0.120E-01    0.396E+00
DAV:  54    -0.109354637049E+04   -0.14401E-02   -0.10529E-02  8655   0.609E-01    0.356E+00
DAV:  55    -0.109354537650E+04    0.99399E-03   -0.33092E-02  8850   0.572E-01    0.183E+00
DAV:  56    -0.109355383952E+04   -0.84630E-02   -0.43290E-02  8835   0.472E-01    0.126E+00
DAV:  57    -0.109355926149E+04   -0.54220E-02   -0.93269E-02  8760   0.451E-01    0.280E+00
DAV:  58    -0.109355288690E+04    0.63746E-02   -0.44632E-02  8115   0.478E-01    0.775E-01
DAV:  59    -0.109355567012E+04   -0.27832E-02   -0.99268E-03  7635   0.318E-01    0.124E+00
DAV:  60    -0.109355833803E+04   -0.26679E-02   -0.45964E-02  9015   0.302E-01    0.276E+00
DAV:  61    -0.109355171059E+04    0.66274E-02   -0.17753E-02  7320   0.184E-01    0.125E+00
DAV:  62    -0.109355597927E+04   -0.42687E-02   -0.29029E-02  8025   0.269E-01    0.252E+00
DAV:  63    -0.109355050140E+04    0.54779E-02   -0.16407E-02  7410   0.200E-01    0.103E+00
DAV:  64    -0.109355175512E+04   -0.12537E-02   -0.11794E-02  7920   0.144E-01    0.390E-01
DAV:  65    -0.109355176566E+04   -0.10537E-04   -0.17576E-03  7440   0.110E-01    0.448E-01
DAV:  66    -0.109355208860E+04   -0.32294E-03   -0.71470E-04  6195   0.451E-02    0.580E-01
DAV:  67    -0.109355200837E+04    0.80227E-04   -0.30081E-03  6615   0.126E-01    0.825E-01
DAV:  68    -0.109355179313E+04    0.21524E-03   -0.19595E-04  7200   0.347E-02    0.842E-01
DAV:  69    -0.109355189409E+04   -0.10096E-03   -0.10033E-04  4650   0.288E-02    0.888E-01
DAV:  70    -0.109355173241E+04    0.16167E-03   -0.95596E-05  4335   0.260E-02    0.901E-01
DAV:  71    -0.109355195638E+04   -0.22397E-03   -0.33705E-04  4290   0.381E-02    0.889E-01
DAV:  72    -0.109355226395E+04   -0.30757E-03   -0.78029E-03  6465   0.125E-01    0.579E-01
DAV:  73    -0.109355287918E+04   -0.61522E-03   -0.18103E-03  7410   0.107E-01    0.568E-01
DAV:  74    -0.109355334020E+04   -0.46102E-03   -0.24927E-03  7845   0.958E-02    0.681E-01
DAV:  75    -0.109355411222E+04   -0.77202E-03   -0.10352E-02  6915   0.133E-01    0.630E-01
DAV:  76    -0.109355456369E+04   -0.45147E-03   -0.14216E-03  6000   0.576E-02    0.624E-01
DAV:  77    -0.109355579990E+04   -0.12362E-02   -0.10152E-02  7140   0.154E-01    0.670E-01
DAV:  78    -0.109355555936E+04    0.24054E-03   -0.94176E-04  6285   0.495E-02    0.605E-01
DAV:  79    -0.109355562307E+04   -0.63712E-04   -0.44576E-04  5190   0.390E-02    0.587E-01
DAV:  80    -0.109355542664E+04    0.19643E-03   -0.45751E-04  5535   0.465E-02    0.597E-01
DAV:  81    -0.109355571731E+04   -0.29067E-03   -0.12115E-03  5865   0.598E-02    0.528E-01
DAV:  82    -0.109355612091E+04   -0.40360E-03   -0.24638E-03  6180   0.503E-02    0.782E-01
DAV:  83    -0.109355606421E+04    0.56705E-04   -0.66212E-05  4740   0.250E-02    0.813E-01
DAV:  84    -0.109355619798E+04   -0.13378E-03   -0.16138E-04  4470   0.323E-02    0.876E-01
DAV:  85    -0.109355606574E+04    0.13224E-03   -0.89624E-04  4440   0.398E-02    0.726E-01
DAV:  86    -0.109355612982E+04   -0.64075E-04   -0.27482E-05  3900   0.147E-02    0.703E-01
DAV:  87    -0.109355777425E+04   -0.16444E-02   -0.69402E-03  6375   0.128E-01    0.112E+00
DAV:  88    -0.109355730613E+04    0.46812E-03   -0.40616E-04  6375   0.376E-02    0.102E+00
DAV:  89    -0.109355716719E+04    0.13894E-03   -0.14615E-04  4620   0.237E-02    0.976E-01
DAV:  90    -0.109355717805E+04   -0.10866E-04   -0.10305E-05  3495   0.110E-02
   1 F= -.10935572E+04 E0= -.10935326E+04  d E =-.491105E-01  mag=    13.5313
```

This is critic2's table, with the atoms in order of atomic number. Volumes are in bohr³, each of 0.14818 Å³. The last column has the valence electrons in each basin, and the columns cp, ncp and mult, which label the sites, aren't used. Nor are Pop and Lap, the sums of the whole density and its Laplacian, which the cusps spoil.

```
* Integrated atomic properties
# Integrable properties 1 to 4
# Id   cp   ncp   Name  Z   mult     Volume            Pop             Lap          electrons
  1    1    1      Cl   17  --   2.18863223E+02  1.73019491E+01 -7.52266280E-02  7.64625957E+00
  2    2    2      Cl   17  --   2.04399970E+02  1.77140117E+01 -2.98577949E+00  7.59906383E+00
  3    3    3      Cl   17  --   2.05653125E+02  1.71889923E+01 -4.93203400E-01  7.59940402E+00
  4    4    4      Cl   17  --   2.05237439E+02  1.74619455E+01 -2.38407351E+00  7.60265003E+00
  5    5    5      Cl   17  --   2.42720357E+02  1.75304465E+01  3.32144885E-01  7.76846568E+00
  6    6    6      Cl   17  --   2.08194359E+02  1.73707219E+01 -8.19491630E-01  7.61169253E+00
  7    7    7      Cl   17  --   2.26198309E+02  1.76271604E+01 -2.85661230E-01  7.68462631E+00
  8    8    8      Cl   17  --   2.33331081E+02  1.76302578E+01 -2.19600675E+00  7.71527071E+00
  9    9    9      Cl   17  --   2.26605701E+02  1.73199622E+01 -6.96633608E-01  7.70312083E+00
  10   10   10     Cl   17  --   2.42261923E+02  1.78523701E+01 -1.28518448E+00  7.80659175E+00
  11   11   11     Cl   17  --   2.36551186E+02  1.71814163E+01 -9.42740447E-01  7.74334690E+00
  12   12   12     Cl   17  --   2.46437280E+02  1.75012011E+01 -1.50625167E+00  7.80932960E+00
  13   13   13     Cl   17  --   2.45147328E+02  1.73774125E+01 -3.96970040E+00  7.77923191E+00
  14   14   14     Cl   17  --   2.22728972E+02  1.76364136E+01  2.95246936E+00  7.67767247E+00
  15   15   15     Cl   17  --   2.18132829E+02  1.73917451E+01  5.23938879E-01  7.67139404E+00
  16   16   16     Cl   17  --   2.18610630E+02  1.72450514E+01  5.33007805E-01  7.66767304E+00
  17   17   17     Cl   17  --   2.26680010E+02  1.74600797E+01  7.11217225E-01  7.69654373E+00
  18   18   18     Cl   17  --   2.23347479E+02  1.81466383E+01 -1.85518463E+00  7.66011763E+00
  19   19   19     Cl   17  --   2.47665878E+02  1.76155371E+01 -1.00426814E+00  7.81763947E+00
  20   20   20     Cl   17  --   2.35993531E+02  1.72886853E+01 -1.77129912E+00  7.79212524E+00
  21   21   21     Cl   17  --   2.38442113E+02  1.74631422E+01 -8.25087389E-01  7.79674619E+00
  22   22   22     Cl   17  --   2.44144624E+02  1.82450522E+01 -9.70599526E-01  7.80968866E+00
  23   23   23     Cl   17  --   2.30261986E+02  1.71845234E+01  7.18945717E-01  7.75443556E+00
  24   24   24     Cl   17  --   2.42628180E+02  1.74611647E+01  3.61435139E-01  7.81146670E+00
  25   25   25     Cl   17  --   2.52535950E+02  1.76394491E+01 -4.13954292E+00  7.83026304E+00
  26   26   26     Cl   17  --   2.33255872E+02  1.73621669E+01  1.60253639E+00  7.76894568E+00
  27   27   27     Cl   17  --   2.36941074E+02  1.78628978E+01  4.41929999E+00  7.77451803E+00
  28   28   28     Cl   17  --   2.22972814E+02  1.80540406E+01  3.31667068E+00  7.67919505E+00
  29   29   29     Cl   17  --   2.42779457E+02  1.74857513E+01 -1.71059600E+00  7.78079522E+00
  30   30   30     Cl   17  --   2.16364574E+02  1.73278950E+01  2.87032070E+00  7.66202398E+00
  31   31   31     Cl   17  --   2.27630784E+02  1.74069000E+01 -3.52836979E+00  7.75376809E+00
  32   32   32     Cl   17  --   2.37230650E+02  1.76429524E+01  3.71012674E+00  7.82095967E+00
  33   33   33     Cl   17  --   2.44297094E+02  1.78213094E+01  6.61971301E-01  7.82434349E+00
  34   34   34     Cl   17  --   2.35856143E+02  1.76742421E+01 -2.33011356E+00  7.81949763E+00
  35   35   35     Cl   17  --   2.48334988E+02  1.75585341E+01 -1.52185842E-01  7.81695629E+00
  36   36   36     Cl   17  --   2.33791707E+02  1.75207384E+01  2.59417268E-01  7.82005071E+00
  37   37   37     Ca   20  --   8.74558740E+01  1.81132084E+01 -2.85895984E-01  8.41820294E+00
  38   38   38     Ca   20  --   8.76217021E+01  1.78789772E+01 -1.23016832E-01  8.41400292E+00
  39   39   39     Sr   38  --   1.23514957E+02  3.98826390E+01 -9.39749284E-01  8.39370265E+00
  40   40   40     Sr   38  --   1.22884024E+02  3.48213076E+01  3.34637840E-01  8.39255553E+00
  41   41   41     Cs   55  --   2.74131836E+02  5.18704699E+01 -1.74411232E+00  8.10979019E+00
  42   42   42     Cs   55  --   2.72074526E+02  5.20045687E+01 -2.99253365E+00  8.11092043E+00
  43   43   43     Cs   55  --   2.71112445E+02  5.39815510E+01  3.43608843E+00  8.11811308E+00
  44   44   44     Cs   55  --   2.68513279E+02  5.17992435E+01  5.13847539E+00  8.12138887E+00
  45   45   45     Cs   55  --   2.69426403E+02  5.30340853E+01  1.32586896E+00  8.11292036E+00
  46   46   46     Cs   55  --   2.70928682E+02  5.30146108E+01  3.88767649E+00  8.11597741E+00
  47   47   47     Cs   55  --   2.70299798E+02  5.89322643E+01  9.22926253E+00  8.12266523E+00
  48   48   48     Cs   55  --   2.65165332E+02  5.20282161E+01  7.78740007E-01  8.12517368E+00
  49   49   49     Cs   55  --   2.69468116E+02  6.38098845E+01 -2.20684752E+00  8.11508045E+00
  50   50   50     Cs   55  --   2.68407542E+02  5.30488233E+01 -2.21540263E+00  8.11319882E+00
  51   51   51     Cs   55  --   2.67012106E+02  5.31726706E+01  1.55874988E+00  8.12209751E+00
  52   52   52     Cs   55  --   2.71881682E+02  5.24882999E+01  6.23576969E-01  8.11785414E+00
  53   53   53     Eu   63  --   1.28400174E+02  5.95180058E+01  1.61567233E-02  1.52997825E+01
  54   54   54     Eu   63  --   1.27381105E+02  6.57614452E+01 -3.08773758E+00  1.53076699E+01
  55   55   55     Hg   80  --   1.34242083E+02  7.72808468E+01  1.07270037E+00  1.90448970E+01
  56   56   56     Hg   80  --   1.44543752E+02  7.42328281E+01 -1.94301002E-01  1.91913356E+01
  57   57   57     Hg   80  --   1.33587726E+02  7.82014143E+01 -9.86883038E-01  1.90939659E+01
  58   58   58     Hg   80  --   1.35449934E+02  7.24584809E+01 -1.04710432E-01  1.91016485E+01
  59   59   59     Pb   82  --   1.55965032E+02  7.45772232E+01  1.79666374E-01  1.46863105E+01
  60   60   60     Pb   82  --   1.54656479E+02  9.17450258E+01  2.53288404E-01  1.46748706E+01
------------------------------------------------------------------------------------------------
  Sum                            1.30963532E+04  1.98520885E+03 -2.98416292E-11  5.45999998E+02
```

critic2 took 17.3 s, reading the grids included, with 16 threads (AMD EPYC).

The basins hold 546.000 of the cell's 546 valence electrons, and fill 1940.68 of its 1940.68 Å³. An atom's charge is the valence count that the calculation gives it, less the electrons N in its basin. Its radius is that of a sphere of the basin's volume.

The moments are sums of VASP's spin density in soft-edged spheres round the atoms, as large as can be without overlapping (radii Eu 1.25 Å). They miss the spin between the spheres, so they can lie below VASP's projected moments.

| Site | Atoms | Fractional position | Valence | N | Charge (e) | Volume (Å³) | Radius (Å) | Moment in a sphere (μB) |
| --- | --- | --- | --- | --- | --- | --- | --- | --- |
| Cs1 | 1 | 0.823 0.883 0.454 | 9 | 8.110 | +0.890 | 40.62 | 2.13 | 0.00 |
| Cs2 | 1 | 0.504 0.617 0.379 | 9 | 8.111 | +0.889 | 40.32 | 2.13 | 0.00 |
| Cs3 | 1 | 0.501 0.871 0.140 | 9 | 8.118 | +0.882 | 40.17 | 2.12 | 0.00 |
| Cs4 | 1 | 0.160 0.622 0.051 | 9 | 8.121 | +0.879 | 39.79 | 2.12 | 0.00 |
| Cs5 | 1 | 0.163 0.370 0.303 | 9 | 8.113 | +0.887 | 39.92 | 2.12 | 0.00 |
| Cs6 | 1 | 0.817 0.128 0.226 | 9 | 8.116 | +0.884 | 40.15 | 2.12 | 0.00 |
| Cs7 | 1 | 0.827 0.386 0.960 | 9 | 8.123 | +0.877 | 40.05 | 2.12 | 0.00 |
| Cs8 | 1 | 0.497 0.137 0.865 | 9 | 8.125 | +0.875 | 39.29 | 2.11 | 0.00 |
| Cs9 | 1 | 0.508 0.375 0.611 | 9 | 8.115 | +0.885 | 39.93 | 2.12 | 0.00 |
| Cs10 | 1 | 0.163 0.136 0.533 | 9 | 8.113 | +0.887 | 39.77 | 2.12 | 0.00 |
| Cs11 | 1 | 0.164 0.879 0.780 | 9 | 8.122 | +0.878 | 39.57 | 2.11 | 0.00 |
| Cs12 | 1 | 0.835 0.615 0.692 | 9 | 8.118 | +0.882 | 40.29 | 2.13 | 0.00 |
| Sr1 | 1 | 0.335 0.249 0.086 | 10 | 8.394 | +1.606 | 18.30 | 1.63 | 0.00 |
| Sr2 | 1 | 0.330 0.502 0.832 | 10 | 8.393 | +1.607 | 18.21 | 1.63 | 0.00 |
| Ca1 | 1 | 0.660 0.008 0.666 | 10 | 8.418 | +1.582 | 12.96 | 1.46 | 0.00 |
| Ca2 | 1 | 0.996 0.252 0.746 | 10 | 8.414 | +1.586 | 12.98 | 1.46 | 0.00 |
| Eu1 | 1 | 0.658 0.758 0.917 | 17 | 15.300 | +1.700 | 19.03 | 1.66 | +6.70 |
| Eu2 | 1 | 0.999 0.006 0.997 | 17 | 15.308 | +1.692 | 18.88 | 1.65 | +6.70 |
| Hg1 | 1 | 0.665 0.492 0.173 | 20 | 19.045 | +0.955 | 19.89 | 1.68 | 0.00 |
| Hg2 | 1 | 0.663 0.249 0.419 | 20 | 19.191 | +0.809 | 21.42 | 1.72 | 0.00 |
| Hg3 | 1 | 0.323 0.007 0.336 | 20 | 19.094 | +0.906 | 19.80 | 1.68 | 0.00 |
| Hg4 | 1 | 0.003 0.492 0.499 | 20 | 19.102 | +0.898 | 20.07 | 1.69 | 0.00 |
| Pb1 | 1 | 0.001 0.748 0.252 | 16 | 14.686 | +1.314 | 23.11 | 1.77 | 0.00 |
| Pb2 | 1 | 0.323 0.755 0.580 | 16 | 14.675 | +1.325 | 22.92 | 1.76 | 0.00 |
| Cl1 | 1 | 0.666 0.377 0.291 | 7 | 7.646 | -0.646 | 32.43 | 1.98 | 0.00 |
| Cl2 | 1 | 0.330 0.369 0.457 | 7 | 7.599 | -0.599 | 30.29 | 1.93 | 0.00 |
| Cl3 | 1 | 0.832 0.378 0.458 | 7 | 7.599 | -0.599 | 30.47 | 1.94 | 0.00 |
| Cl4 | 1 | 0.999 0.133 0.377 | 7 | 7.603 | -0.603 | 30.41 | 1.94 | 0.00 |
| Cl5 | 1 | 0.653 0.630 0.041 | 7 | 7.769 | -0.769 | 35.97 | 2.05 | -0.01 |
| Cl6 | 1 | 0.496 0.123 0.377 | 7 | 7.612 | -0.612 | 30.85 | 1.95 | 0.00 |
| Cl7 | 1 | 0.322 0.876 0.454 | 7 | 7.685 | -0.685 | 33.52 | 2.00 | 0.00 |
| Cl8 | 1 | 0.956 0.358 0.116 | 7 | 7.715 | -0.715 | 34.58 | 2.02 | 0.00 |
| Cl9 | 1 | 0.435 0.405 0.138 | 7 | 7.703 | -0.703 | 33.58 | 2.00 | 0.00 |
| Cl10 | 1 | 0.723 0.158 0.057 | 7 | 7.807 | -0.807 | 35.90 | 2.05 | -0.01 |
| Cl11 | 1 | 0.328 0.122 0.212 | 7 | 7.743 | -0.743 | 35.05 | 2.03 | 0.00 |
| Cl12 | 1 | 0.262 0.091 0.027 | 7 | 7.809 | -0.809 | 36.52 | 2.06 | -0.01 |
| Cl13 | 1 | 0.004 0.877 0.119 | 7 | 7.779 | -0.779 | 36.33 | 2.05 | -0.01 |
| Cl14 | 1 | 0.642 0.872 0.296 | 7 | 7.678 | -0.678 | 33.01 | 1.99 | 0.00 |
| Cl15 | 1 | 0.137 0.893 0.296 | 7 | 7.671 | -0.671 | 32.32 | 1.98 | 0.00 |
| Cl16 | 1 | 0.373 0.642 0.215 | 7 | 7.668 | -0.668 | 32.39 | 1.98 | 0.00 |
| Cl17 | 1 | 0.003 0.624 0.374 | 7 | 7.697 | -0.697 | 33.59 | 2.00 | 0.00 |
| Cl18 | 1 | 0.874 0.598 0.201 | 7 | 7.660 | -0.660 | 33.10 | 1.99 | 0.00 |
| Cl19 | 1 | 0.658 0.887 0.792 | 7 | 7.818 | -0.818 | 36.70 | 2.06 | -0.01 |
| Cl20 | 1 | 0.277 0.846 0.942 | 7 | 7.792 | -0.792 | 34.97 | 2.03 | -0.02 |
| Cl21 | 1 | 0.735 0.915 0.971 | 7 | 7.797 | -0.797 | 35.33 | 2.04 | -0.02 |
| Cl22 | 1 | 0.032 0.661 0.889 | 7 | 7.810 | -0.810 | 36.18 | 2.05 | -0.01 |
| Cl23 | 1 | 0.671 0.123 0.545 | 7 | 7.754 | -0.754 | 34.12 | 2.01 | 0.00 |
| Cl24 | 1 | 0.587 0.606 0.857 | 7 | 7.811 | -0.811 | 35.95 | 2.05 | -0.01 |
| Cl25 | 1 | 0.345 0.376 0.959 | 7 | 7.830 | -0.830 | 37.42 | 2.07 | 0.00 |
| Cl26 | 1 | 0.951 0.856 0.622 | 7 | 7.769 | -0.769 | 34.56 | 2.02 | 0.00 |
| Cl27 | 1 | 0.443 0.906 0.629 | 7 | 7.774 | -0.774 | 35.11 | 2.03 | 0.00 |
| Cl28 | 1 | 0.685 0.629 0.537 | 7 | 7.679 | -0.679 | 33.04 | 1.99 | 0.00 |
| Cl29 | 1 | 0.322 0.628 0.707 | 7 | 7.781 | -0.781 | 35.98 | 2.05 | 0.00 |
| Cl30 | 1 | 0.183 0.608 0.535 | 7 | 7.662 | -0.662 | 32.06 | 1.97 | 0.00 |
| Cl31 | 1 | 0.003 0.370 0.625 | 7 | 7.754 | -0.754 | 33.73 | 2.00 | 0.00 |
| Cl32 | 1 | 0.636 0.354 0.774 | 7 | 7.821 | -0.821 | 35.15 | 2.03 | 0.00 |
| Cl33 | 1 | 0.090 0.395 0.801 | 7 | 7.824 | -0.824 | 36.20 | 2.05 | 0.00 |
| Cl34 | 1 | 0.354 0.149 0.714 | 7 | 7.819 | -0.819 | 34.95 | 2.03 | 0.00 |
| Cl35 | 1 | 0.989 0.130 0.872 | 7 | 7.817 | -0.817 | 36.80 | 2.06 | -0.01 |
| Cl36 | 1 | 0.886 0.106 0.700 | 7 | 7.820 | -0.820 | 34.64 | 2.02 | 0.00 |

Hirshfeld's rule divides space otherwise. It shares the density at each point among the atoms in proportion to their free, neutral densities, and usually gives smaller charges. Here it was applied to the smooth valence density of the first run.

```
* Integrated atomic properties
# Integrable properties 1 to 4
# Id   cp   ncp   Name  Z   mult     Volume            Pop             Lap          electrons
  1    1    1      Cl   17  --   1.69629437E+02  1.68986420E+01 -8.71658665E-01  7.24536347E+00
  2    2    2      Cl   17  --   1.62005243E+02  1.73173471E+01 -8.34188761E-01  7.20501277E+00
  3    3    3      Cl   17  --   1.62211621E+02  1.67880770E+01 -8.27817326E-01  7.20112278E+00
  4    4    4      Cl   17  --   1.62564095E+02  1.70656080E+01 -8.32113807E-01  7.20889485E+00
  5    5    5      Cl   17  --   1.73169630E+02  1.70094178E+01 -1.19675609E+00  7.25148449E+00
  6    6    6      Cl   17  --   1.63321869E+02  1.69669677E+01 -8.43293559E-01  7.21053782E+00
  7    7    7      Cl   17  --   1.69802108E+02  1.71667883E+01 -1.03118935E+00  7.22615474E+00
  8    8    8      Cl   17  --   1.68159568E+02  1.71201633E+01 -1.14994022E+00  7.20880968E+00
  9    9    9      Cl   17  --   1.65745292E+02  1.68149401E+01 -1.12091134E+00  7.20175853E+00
  10   10   10     Cl   17  --   1.65516376E+02  1.72432189E+01 -1.41981032E+00  7.20321962E+00
  11   11   11     Cl   17  --   1.68962549E+02  1.66592363E+01 -1.19015933E+00  7.22495160E+00
  12   12   12     Cl   17  --   1.65817337E+02  1.68885750E+01 -1.41720899E+00  7.20239244E+00
  13   13   13     Cl   17  --   1.70743970E+02  1.68143329E+01 -1.30739485E+00  7.22026890E+00
  14   14   14     Cl   17  --   1.68006813E+02  1.71781656E+01 -1.02436247E+00  7.22148471E+00
  15   15   15     Cl   17  --   1.65891759E+02  1.69343675E+01 -1.00711027E+00  7.21595180E+00
  16   16   16     Cl   17  --   1.66518435E+02  1.67934957E+01 -9.98285066E-01  7.21800210E+00
  17   17   17     Cl   17  --   1.70619921E+02  1.69954569E+01 -1.05143665E+00  7.23367088E+00
  18   18   18     Cl   17  --   1.68000852E+02  1.76930724E+01 -9.96816204E-01  7.20858350E+00
  19   19   19     Cl   17  --   1.67771087E+02  1.69888221E+01 -1.44930753E+00  7.19683809E+00
  20   20   20     Cl   17  --   1.62641074E+02  1.66838216E+01 -1.38231984E+00  7.19339794E+00
  21   21   21     Cl   17  --   1.63345157E+02  1.68553619E+01 -1.38615614E+00  7.19507930E+00
  22   22   22     Cl   17  --   1.65559130E+02  1.76313237E+01 -1.43896113E+00  7.20142106E+00
  23   23   23     Cl   17  --   1.67732122E+02  1.66536354E+01 -1.20349798E+00  7.22816223E+00
  24   24   24     Cl   17  --   1.65177240E+02  1.68474012E+01 -1.42558405E+00  7.20321742E+00
  25   25   25     Cl   17  --   1.68539102E+02  1.70064129E+01 -1.49982866E+00  7.20253805E+00
  26   26   26     Cl   17  --   1.66081331E+02  1.67875431E+01 -1.32359217E+00  7.19837944E+00
  27   27   27     Cl   17  --   1.66499055E+02  1.72834644E+01 -1.34121301E+00  7.19918766E+00
  28   28   28     Cl   17  --   1.67957229E+02  1.75945978E+01 -1.03347814E+00  7.22190669E+00
  29   29   29     Cl   17  --   1.69069531E+02  1.69113480E+01 -1.35277788E+00  7.20990612E+00
  30   30   30     Cl   17  --   1.65069451E+02  1.68731785E+01 -9.95224468E-01  7.20942200E+00
  31   31   31     Cl   17  --   1.65802639E+02  1.68723452E+01 -1.21584869E+00  7.22390157E+00
  32   32   32     Cl   17  --   1.63351328E+02  1.70131257E+01 -1.47153703E+00  7.19719032E+00
  33   33   33     Cl   17  --   1.65507025E+02  1.71877738E+01 -1.47638835E+00  7.19676714E+00
  34   34   34     Cl   17  --   1.62555837E+02  1.70310782E+01 -1.47853243E+00  7.18308552E+00
  35   35   35     Cl   17  --   1.67403292E+02  1.69262023E+01 -1.45950778E+00  7.19095014E+00
  36   36   36     Cl   17  --   1.61901098E+02  1.68780527E+01 -1.47209259E+00  7.18413524E+00
  37   37   37     Ca   20  --   2.32234995E+02  1.94802013E+01  2.93844811E+00  9.76924031E+00
  38   38   38     Ca   20  --   2.31461940E+02  1.92401191E+01  2.92722578E+00  9.75915172E+00
  39   39   39     Sr   38  --   2.90531871E+02  4.12076909E+01  3.02255338E+00  9.70791698E+00
  40   40   40     Sr   38  --   2.86991548E+02  3.61418755E+01  3.00437859E+00  9.70229103E+00
  41   41   41     Cs   55  --   3.71646782E+02  5.25375074E+01  1.85006695E+00  8.77008891E+00
  42   42   42     Cs   55  --   3.71095721E+02  5.26888398E+01  1.91150574E+00  8.78815756E+00
  43   43   43     Cs   55  --   3.64463123E+02  5.46159670E+01  1.72923887E+00  8.74651168E+00
  44   44   44     Cs   55  --   3.58488247E+02  5.24241768E+01  1.69714333E+00  8.74086082E+00
  45   45   45     Cs   55  --   3.64976272E+02  5.37154173E+01  1.90907527E+00  8.78762599E+00
  46   46   46     Cs   55  --   3.64152348E+02  5.36691641E+01  1.81017911E+00  8.76432472E+00
  47   47   47     Cs   55  --   3.54932955E+02  5.95202768E+01  1.56872028E+00  8.70599995E+00
  48   48   48     Cs   55  --   3.46480207E+02  5.26096993E+01  1.54962612E+00  8.70240234E+00
  49   49   49     Cs   55  --   3.56691244E+02  6.44482596E+01  1.75316318E+00  8.74764113E+00
  50   50   50     Cs   55  --   3.58513170E+02  5.37055180E+01  1.82058312E+00  8.76380606E+00
  51   51   51     Cs   55  --   3.51968834E+02  5.37677054E+01  1.59520438E+00  8.71235978E+00
  52   52   52     Cs   55  --   3.61888234E+02  5.31053934E+01  1.66827514E+00  8.72921453E+00
  53   53   53     Eu   63  --   2.86711030E+02  6.08728208E+01  2.87710818E+00  1.66401453E+01
  54   54   54     Eu   63  --   2.86141545E+02  6.71154414E+01  2.86526024E+00  1.66468210E+01
  55   55   55     Hg   80  --   1.71422939E+02  7.77598435E+01  4.58700263E-01  1.95232915E+01
  56   56   56     Hg   80  --   1.75202204E+02  7.46079226E+01  3.26104597E-01  1.95666987E+01
  57   57   57     Hg   80  --   1.67974081E+02  7.86550815E+01  4.09342268E-01  1.95472474E+01
  58   58   58     Hg   80  --   1.69195686E+02  7.29010833E+01  3.87884401E-01  1.95439977E+01
  59   59   59     Pb   82  --   2.42946690E+02  7.54376456E+01  1.71970213E+00  1.55500588E+01
  60   60   60     Pb   82  --   2.41591945E+02  9.26078362E+01  1.72681172E+00  1.55409935E+01
------------------------------------------------------------------------------------------------
  Sum                            1.30963532E+04  1.98520885E+03 -2.03985850E-09  5.45999998E+02
```

critic2 took 26.3 s, reading the grids included, with 16 threads (AMD EPYC).

| Element | Valence | Mean N | Hirshfeld charge (e) | Bader charge (e) |
| --- | --- | --- | --- | --- |
| Cs | 9 | 8.747 | +0.253 | +0.883 |
| Sr | 10 | 9.705 | +0.295 | +1.607 |
| Ca | 10 | 9.764 | +0.236 | +1.584 |
| Eu | 17 | 16.643 | +0.357 | +1.696 |
| Hg | 20 | 19.545 | +0.455 | +0.892 |
| Pb | 16 | 15.546 | +0.454 | +1.319 |
| Cl | 7 | 7.210 | -0.210 | -0.738 |

The nominal charges are oxidation states that were assumed with the composition, and not calculated, so they need not be this structure's. Against them the mean Bader charges are Cs +0.88 for +1 (88%), Sr +1.61 for +2 (80%), Ca +1.58 for +2 (79%), Eu +1.70 for +2 (85%), Hg +0.89 for +2 (45%), Pb +1.32 for +2 (66%) and Cl -0.74 for -1 (74%).

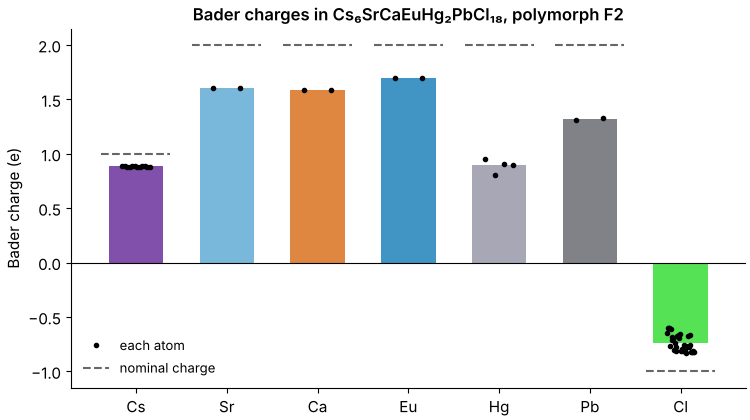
Ordering F2-161 (P1). The Bader charge of each atom (dots) and each element's mean (bars), with the assumed nominal charges (dashed).

Neighbours are pairs with no third atom in the sphere that they span, and within 1.2 times either atom's nearest distance, with each distance scaled by the two covalent radii. A contact with under a fifth of the density of the densest one between the same elements is left out, as is one whose line dips twice. Along each pair's straight line the density of all electrons was interpolated, and its least value found. That lies close to the bond critical point of an unbent bond. It is low where closed shells touch, and higher where electrons are shared. Its place divides the distance into two radii.

| Pair | Distance (Å) | In the cell | Least density (e/Å³) | First radius (Å) | Second radius (Å) |
| --- | --- | --- | --- | --- | --- |
| Hg4–Cl3 | 2.576 | 1 | 0.394 | 1.29 | 1.29 |
| Hg1–Cl18 | 2.602 | 1 | 0.372 | 1.30 | 1.30 |
| Hg3–Cl6 | 2.605 | 1 | 0.370 | 1.30 | 1.30 |
| Hg1–Cl9 | 2.610 | 1 | 0.365 | 1.30 | 1.30 |
| Hg4–Cl30 | 2.615 | 1 | 0.362 | 1.31 | 1.31 |
| Hg1–Cl1 | 2.616 | 1 | 0.360 | 1.31 | 1.31 |
| Hg3–Cl4 | 2.642 | 1 | 0.342 | 1.32 | 1.32 |
| Hg4–Cl2 | 2.645 | 1 | 0.341 | 1.32 | 1.32 |
| Hg2–Cl2 | 2.647 | 1 | 0.340 | 1.32 | 1.32 |
| Hg1–Cl8 | 2.650 | 1 | 0.336 | 1.32 | 1.32 |
| Hg1–Cl16 | 2.661 | 1 | 0.328 | 1.33 | 1.33 |
| Hg2–Cl4 | 2.662 | 1 | 0.330 | 1.33 | 1.33 |
| Hg4–Cl28 | 2.664 | 1 | 0.328 | 1.33 | 1.33 |
| Hg3–Cl14 | 2.667 | 1 | 0.325 | 1.33 | 1.33 |
| Hg3–Cl15 | 2.668 | 1 | 0.323 | 1.33 | 1.33 |
| Hg3–Cl7 | 2.708 | 1 | 0.298 | 1.35 | 1.35 |
| Hg2–Cl6 | 2.713 | 1 | 0.295 | 1.36 | 1.36 |
| Hg2–Cl3 | 2.714 | 1 | 0.294 | 1.36 | 1.36 |
| Hg3–Cl11 | 2.736 | 1 | 0.282 | 1.37 | 1.37 |
| Hg4–Cl31 | 2.802 | 1 | 0.246 | 1.40 | 1.40 |
| Hg4–Cl17 | 2.821 | 1 | 0.236 | 1.41 | 1.41 |
| Hg2–Cl23 | 2.828 | 1 | 0.234 | 1.41 | 1.41 |
| Hg2–Cl1 | 2.859 | 1 | 0.220 | 1.43 | 1.43 |
| Hg1–Cl5 | 2.983 | 1 | 0.171 | 1.49 | 1.49 |
| Eu2–Cl10 | 2.752 | 1 | 0.266 | 1.35 | 1.40 |
| Eu2–Cl12 | 2.761 | 1 | 0.262 | 1.35 | 1.41 |
| Eu2–Cl13 | 2.765 | 1 | 0.259 | 1.35 | 1.41 |
| Eu1–Cl22 | 2.771 | 1 | 0.256 | 1.36 | 1.41 |
| Eu1–Cl24 | 2.771 | 1 | 0.256 | 1.36 | 1.41 |
| Eu1–Cl20 | 2.781 | 1 | 0.251 | 1.36 | 1.42 |
| Eu2–Cl20 | 2.781 | 1 | 0.250 | 1.36 | 1.42 |
| Eu1–Cl21 | 2.782 | 1 | 0.249 | 1.36 | 1.42 |
| Eu2–Cl21 | 2.789 | 1 | 0.246 | 1.37 | 1.42 |
| Eu1–Cl5 | 2.794 | 1 | 0.245 | 1.37 | 1.42 |
| Eu2–Cl35 | 2.799 | 1 | 0.239 | 1.37 | 1.43 |
| Eu1–Cl19 | 2.817 | 1 | 0.230 | 1.38 | 1.44 |
| Pb1–Cl17 | 2.744 | 1 | 0.294 | 1.37 | 1.37 |
| Pb2–Cl7 | 2.784 | 1 | 0.272 | 1.39 | 1.39 |
| Pb1–Cl15 | 2.790 | 1 | 0.266 | 1.40 | 1.40 |
| Pb1–Cl16 | 2.807 | 1 | 0.259 | 1.40 | 1.40 |
| Pb2–Cl26 | 2.812 | 1 | 0.257 | 1.41 | 1.41 |
| Pb2–Cl27 | 2.830 | 1 | 0.248 | 1.42 | 1.42 |
| Pb2–Cl30 | 2.831 | 1 | 0.244 | 1.42 | 1.42 |
| Pb1–Cl14 | 2.842 | 1 | 0.241 | 1.42 | 1.42 |
| Pb2–Cl29 | 2.842 | 1 | 0.243 | 1.42 | 1.42 |
| Pb2–Cl28 | 2.861 | 1 | 0.232 | 1.43 | 1.43 |
| Pb1–Cl18 | 2.863 | 1 | 0.232 | 1.43 | 1.43 |
| Pb1–Cl13 | 2.951 | 1 | 0.198 | 1.48 | 1.48 |
| Ca1–Cl23 | 2.672 | 1 | 0.215 | 1.23 | 1.44 |
| Ca1–Cl36 | 2.686 | 1 | 0.208 | 1.24 | 1.45 |
| Ca2–Cl31 | 2.687 | 1 | 0.207 | 1.24 | 1.45 |
| Ca1–Cl26 | 2.689 | 1 | 0.205 | 1.24 | 1.45 |
| Ca2–Cl36 | 2.689 | 1 | 0.206 | 1.24 | 1.45 |
| Ca2–Cl32 | 2.689 | 1 | 0.208 | 1.24 | 1.45 |
| Ca1–Cl34 | 2.693 | 1 | 0.205 | 1.24 | 1.45 |
| Ca2–Cl34 | 2.693 | 1 | 0.204 | 1.24 | 1.45 |
| Ca1–Cl27 | 2.694 | 1 | 0.203 | 1.24 | 1.45 |
| Ca2–Cl33 | 2.699 | 1 | 0.203 | 1.24 | 1.46 |
| Ca1–Cl19 | 2.787 | 1 | 0.167 | 1.28 | 1.50 |
| Ca2–Cl35 | 2.788 | 1 | 0.166 | 1.28 | 1.51 |
| Sr1–Cl11 | 2.806 | 1 | 0.205 | 1.35 | 1.46 |
| Sr2–Cl29 | 2.806 | 1 | 0.206 | 1.35 | 1.46 |
| Sr2–Cl32 | 2.826 | 1 | 0.198 | 1.36 | 1.47 |
| Sr2–Cl33 | 2.830 | 1 | 0.197 | 1.36 | 1.47 |
| Sr2–Cl25 | 2.835 | 1 | 0.195 | 1.36 | 1.47 |
| Sr1–Cl9 | 2.836 | 1 | 0.192 | 1.36 | 1.47 |
| Sr1–Cl8 | 2.838 | 1 | 0.191 | 1.36 | 1.48 |
| Sr1–Cl25 | 2.846 | 1 | 0.190 | 1.37 | 1.48 |
| Sr1–Cl12 | 2.848 | 1 | 0.190 | 1.37 | 1.48 |
| Sr1–Cl10 | 2.849 | 1 | 0.190 | 1.37 | 1.48 |
| Sr2–Cl24 | 2.853 | 1 | 0.188 | 1.37 | 1.48 |
| Sr2–Cl22 | 2.857 | 1 | 0.186 | 1.37 | 1.49 |
| Cs4–Cl9 | 3.450 | 1 | 0.079 | 1.76 | 1.69 |
| Cs3–Cl16 | 3.451 | 1 | 0.079 | 1.76 | 1.69 |
| Cs8–Cl34 | 3.452 | 1 | 0.078 | 1.76 | 1.69 |
| Cs4–Cl18 | 3.455 | 1 | 0.078 | 1.76 | 1.69 |
| Cs8–Cl32 | 3.455 | 1 | 0.078 | 1.76 | 1.69 |
| Cs11–Cl27 | 3.456 | 1 | 0.078 | 1.76 | 1.69 |
| Cs11–Cl36 | 3.459 | 1 | 0.077 | 1.76 | 1.69 |
| Cs7–Cl8 | 3.467 | 1 | 0.076 | 1.77 | 1.70 |
| Cs7–Cl10 | 3.509 | 1 | 0.070 | 1.79 | 1.72 |
| Cs7–Cl24 | 3.516 | 1 | 0.070 | 1.79 | 1.72 |
| Cs7–Cl33 | 3.518 | 1 | 0.069 | 1.79 | 1.72 |
| Cs8–Cl12 | 3.520 | 1 | 0.069 | 1.80 | 1.72 |
| Cs11–Cl20 | 3.530 | 1 | 0.067 | 1.80 | 1.73 |
| Cs12–Cl26 | 3.531 | 1 | 0.067 | 1.80 | 1.73 |
| Cs4–Cl22 | 3.555 | 1 | 0.064 | 1.81 | 1.74 |
| Cs12–Cl28 | 3.560 | 1 | 0.064 | 1.82 | 1.74 |
| Cs8–Cl21 | 3.567 | 1 | 0.063 | 1.82 | 1.75 |
| Cs3–Cl14 | 3.571 | 1 | 0.063 | 1.82 | 1.75 |
| Cs12–Cl31 | 3.579 | 1 | 0.062 | 1.83 | 1.75 |
| Cs6–Cl6 | 3.584 | 1 | 0.061 | 1.83 | 1.76 |
| Cs12–Cl24 | 3.586 | 1 | 0.060 | 1.83 | 1.76 |
| Cs11–Cl22 | 3.592 | 1 | 0.060 | 1.83 | 1.76 |
| Cs6–Cl1 | 3.602 | 1 | 0.059 | 1.84 | 1.76 |
| Cs4–Cl20 | 3.604 | 1 | 0.058 | 1.84 | 1.77 |
| Cs6–Cl15 | 3.607 | 1 | 0.058 | 1.84 | 1.77 |
| Cs6–Cl10 | 3.618 | 1 | 0.057 | 1.85 | 1.77 |
| Cs9–Cl32 | 3.629 | 1 | 0.056 | 1.85 | 1.78 |
| Cs5–Cl2 | 3.630 | 1 | 0.055 | 1.85 | 1.78 |
| Cs9–Cl3 | 3.630 | 1 | 0.055 | 1.85 | 1.78 |
| Cs2–Cl16 | 3.639 | 1 | 0.055 | 1.86 | 1.78 |
| Cs12–Cl33 | 3.640 | 1 | 0.055 | 1.86 | 1.78 |
| Cs9–Cl30 | 3.641 | 1 | 0.054 | 1.86 | 1.78 |
| Cs3–Cl21 | 3.642 | 1 | 0.054 | 1.86 | 1.78 |
| Cs6–Cl4 | 3.642 | 1 | 0.054 | 1.86 | 1.78 |
| Cs10–Cl27 | 3.642 | 1 | 0.054 | 1.86 | 1.78 |
| Cs3–Cl12 | 3.647 | 1 | 0.053 | 1.86 | 1.79 |
| Cs9–Cl23 | 3.653 | 1 | 0.054 | 1.86 | 1.79 |
| Cs10–Cl2 | 3.655 | 1 | 0.053 | 1.86 | 1.79 |
| Cs5–Cl9 | 3.663 | 1 | 0.052 | 1.87 | 1.79 |
| Cs10–Cl4 | 3.669 | 1 | 0.051 | 1.87 | 1.80 |
| Cs5–Cl4 | 3.672 | 1 | 0.051 | 1.87 | 1.80 |
| Cs2–Cl30 | 3.673 | 1 | 0.051 | 1.87 | 1.80 |
| Cs1–Cl15 | 3.683 | 1 | 0.050 | 1.88 | 1.80 |
| Cs8–Cl19 | 3.683 | 1 | 0.051 | 1.88 | 1.80 |
| Cs9–Cl34 | 3.684 | 1 | 0.050 | 1.88 | 1.81 |
| Cs1–Cl26 | 3.692 | 1 | 0.050 | 1.88 | 1.81 |
| Cs5–Cl3 | 3.695 | 1 | 0.049 | 1.88 | 1.81 |
| Cs9–Cl2 | 3.695 | 1 | 0.049 | 1.88 | 1.81 |
| Cs4–Cl13 | 3.696 | 1 | 0.050 | 1.88 | 1.81 |
| Cs3–Cl11 | 3.699 | 1 | 0.049 | 1.89 | 1.81 |
| Cs7–Cl25 | 3.699 | 1 | 0.049 | 1.89 | 1.81 |
| Cs7–Cl5 | 3.719 | 1 | 0.048 | 1.90 | 1.82 |
| Cs10–Cl6 | 3.720 | 1 | 0.047 | 1.90 | 1.82 |
| Cs11–Cl29 | 3.721 | 1 | 0.047 | 1.90 | 1.82 |
| Cs10–Cl36 | 3.722 | 1 | 0.047 | 1.90 | 1.82 |
| Cs1–Cl6 | 3.728 | 1 | 0.046 | 1.90 | 1.83 |
| Cs2–Cl3 | 3.732 | 1 | 0.045 | 1.90 | 1.83 |
| Cs5–Cl18 | 3.734 | 1 | 0.045 | 1.90 | 1.83 |
| Cs5–Cl17 | 3.734 | 1 | 0.046 | 1.90 | 1.83 |
| Cs6–Cl8 | 3.734 | 1 | 0.045 | 1.90 | 1.83 |
| Cs10–Cl3 | 3.739 | 1 | 0.045 | 1.91 | 1.83 |
| Cs4–Cl5 | 3.741 | 1 | 0.045 | 1.91 | 1.83 |
| Cs8–Cl35 | 3.741 | 1 | 0.045 | 1.91 | 1.83 |
| Cs10–Cl23 | 3.746 | 1 | 0.045 | 1.91 | 1.84 |
| Cs10–Cl31 | 3.747 | 1 | 0.045 | 1.91 | 1.84 |
| Cs2–Cl1 | 3.754 | 1 | 0.044 | 1.91 | 1.84 |
| Cs1–Cl7 | 3.762 | 1 | 0.043 | 1.92 | 1.84 |
| Cs5–Cl6 | 3.771 | 1 | 0.042 | 1.92 | 1.85 |
| Cs11–Cl19 | 3.775 | 1 | 0.043 | 1.93 | 1.85 |
| Cs3–Cl13 | 3.783 | 1 | 0.042 | 1.93 | 1.85 |
| Cs12–Cl30 | 3.784 | 1 | 0.041 | 1.93 | 1.85 |
| Cs1–Cl23 | 3.790 | 1 | 0.041 | 1.93 | 1.86 |
| Cs2–Cl17 | 3.795 | 1 | 0.041 | 1.94 | 1.86 |
| Cs2–Cl28 | 3.796 | 1 | 0.041 | 1.94 | 1.86 |
| Cs2–Cl17 | 3.798 | 1 | 0.041 | 1.94 | 1.86 |
| Cs5–Cl1 | 3.799 | 1 | 0.041 | 1.94 | 1.86 |
| Cs9–Cl31 | 3.803 | 1 | 0.040 | 1.94 | 1.86 |
| Cs5–Cl1 | 3.805 | 1 | 0.040 | 1.94 | 1.86 |
| Cs6–Cl11 | 3.806 | 1 | 0.040 | 1.94 | 1.86 |
| Cs9–Cl31 | 3.808 | 1 | 0.040 | 1.94 | 1.87 |
| Cs6–Cl11 | 3.809 | 1 | 0.040 | 1.94 | 1.87 |
| Cs12–Cl29 | 3.809 | 1 | 0.040 | 1.94 | 1.87 |
| Cs1–Cl14 | 3.812 | 1 | 0.039 | 1.94 | 1.87 |
| Cs12–Cl29 | 3.813 | 1 | 0.040 | 1.94 | 1.87 |
| Cs1–Cl28 | 3.816 | 1 | 0.039 | 1.95 | 1.87 |
| Cs2–Cl7 | 3.828 | 1 | 0.038 | 1.95 | 1.88 |
| Cs8–Cl25 | 3.828 | 1 | 0.039 | 1.95 | 1.88 |
| Cs1–Cl7 | 3.829 | 1 | 0.038 | 1.95 | 1.88 |
| Cs2–Cl14 | 3.830 | 1 | 0.038 | 1.95 | 1.88 |
| Cs11–Cl19 | 3.836 | 1 | 0.038 | 1.96 | 1.88 |
| Cs3–Cl15 | 3.839 | 1 | 0.037 | 1.96 | 1.88 |
| Cs2–Cl2 | 3.849 | 1 | 0.036 | 1.96 | 1.89 |
| Cs8–Cl35 | 3.853 | 1 | 0.037 | 1.97 | 1.89 |
| Cs3–Cl13 | 3.854 | 1 | 0.037 | 1.97 | 1.89 |
| Cs4–Cl5 | 3.859 | 1 | 0.036 | 1.97 | 1.89 |
| Cs10–Cl23 | 3.863 | 1 | 0.036 | 1.97 | 1.89 |
| Cs10–Cl7 | 3.876 | 1 | 0.035 | 1.98 | 1.90 |
| Cs5–Cl11 | 3.877 | 1 | 0.035 | 1.98 | 1.90 |
| Cs1–Cl17 | 3.879 | 1 | 0.035 | 1.98 | 1.90 |
| Cs4–Cl25 | 3.879 | 1 | 0.035 | 1.98 | 1.90 |
| Cs1–Cl4 | 3.888 | 1 | 0.034 | 1.98 | 1.91 |
| Cs7–Cl25 | 3.894 | 1 | 0.035 | 1.99 | 1.91 |
| Cs9–Cl28 | 3.913 | 1 | 0.033 | 2.00 | 1.92 |
| Cs3–Cl5 | 3.914 | 1 | 0.033 | 2.00 | 1.92 |
| Cs11–Cl35 | 3.924 | 1 | 0.032 | 2.00 | 1.92 |
| Cs6–Cl14 | 3.933 | 1 | 0.032 | 2.01 | 1.93 |
| Cs7–Cl35 | 3.937 | 1 | 0.032 | 2.01 | 1.93 |
| Cs11–Cl26 | 3.992 | 1 | 0.029 | 2.04 | 1.96 |
| Cs9–Cl29 | 3.994 | 1 | 0.028 | 2.04 | 1.96 |
| Cs3–Cl18 | 4.048 | 1 | 0.025 | 2.02 | 2.02 |
| Cs8–Cl36 | 4.075 | 1 | 0.025 | 2.04 | 2.04 |
| Cs4–Cl16 | 4.085 | 1 | 0.024 | 2.04 | 2.04 |
| Cs8–Cl33 | 4.094 | 1 | 0.024 | 2.05 | 2.05 |
| Cs12–Cl32 | 4.122 | 1 | 0.023 | 2.06 | 2.06 |
| Cs4–Cl8 | 4.123 | 1 | 0.022 | 2.06 | 2.06 |
| Cs6–Cl13 | 4.129 | 1 | 0.022 | 2.06 | 2.06 |
| Cs11–Cl34 | 4.140 | 1 | 0.022 | 2.07 | 2.07 |
| Cs1–Cl30 | 4.157 | 1 | 0.020 | 2.08 | 2.08 |
| Cs1–Cl27 | 4.186 | 1 | 0.020 | 2.09 | 2.09 |
| Cs2–Cl15 | 4.197 | 1 | 0.019 | 2.10 | 2.10 |
| Cs2–Cl18 | 4.208 | 1 | 0.019 | 2.10 | 2.10 |
| Cs9–Cl36 | 4.248 | 1 | 0.018 | 2.12 | 2.12 |
| Cs10–Cl34 | 4.295 | 1 | 0.016 | 2.15 | 2.15 |
| Cs6–Hg2 | 4.407 | 1 | 0.022 | 2.16 | 2.25 |
| Cs9–Hg2 | 4.423 | 1 | 0.021 | 2.17 | 2.26 |
| Cs12–Hg4 | 4.441 | 1 | 0.022 | 2.18 | 2.26 |
| Cs5–Hg4 | 4.476 | 1 | 0.021 | 2.19 | 2.28 |
| Cs10–Hg4 | 4.481 | 1 | 0.020 | 2.20 | 2.29 |
| Cs3–Pb1 | 4.537 | 1 | 0.017 | 2.22 | 2.31 |

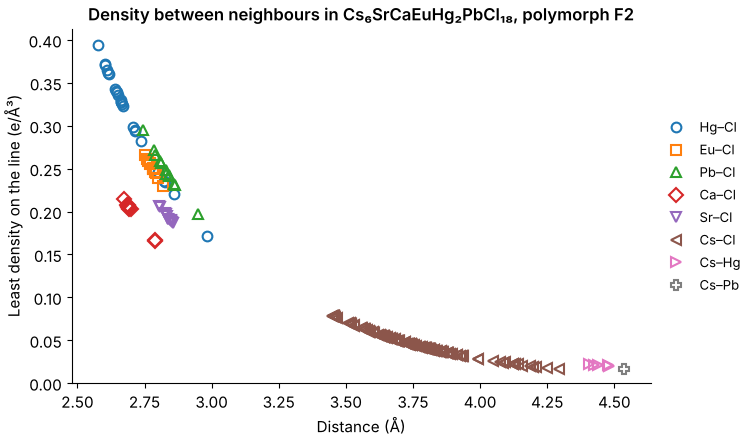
Ordering F2-161 (P1). The least electron density on the straight line between each pair of neighbours, against their distance.

This is the density in e/Å³ along the densest contact of each pair of elements, against the share of the way from the first atom to the second.

| Share | Hg–Cl, 2.58 Å | Eu–Cl, 2.75 Å | Pb–Cl, 2.74 Å | Ca–Cl, 2.67 Å | Sr–Cl, 2.81 Å | Cs–Cl, 3.45 Å | Cs–Hg, 4.41 Å | Cs–Pb, 4.54 Å |
| --- | --- | --- | --- | --- | --- | --- | --- | --- |
| 0.15 | 28 | 23.6 | 24 | 6.08 | 9.67 | 9.34 | 3.02 | 2.69 |
| 0.20 | 12.2 | 6.77 | 10.3 | 4.14 | 3.72 | 2.55 | 1.2 | 1.1 |
| 0.25 | 5.66 | 3.28 | 4.26 | 2.27 | 2.2 | 1.27 | 0.561 | 0.501 |
| 0.30 | 2.58 | 1.75 | 1.83 | 1.1 | 1.22 | 0.711 | 0.238 | 0.206 |
| 0.35 | 1.25 | 0.91 | 0.877 | 0.528 | 0.637 | 0.375 | 0.0975 | 0.0822 |
| 0.40 | 0.689 | 0.487 | 0.489 | 0.288 | 0.343 | 0.194 | 0.0429 | 0.0352 |
| 0.45 | 0.457 | 0.306 | 0.333 | 0.217 | 0.224 | 0.108 | 0.0249 | 0.0198 |
| 0.50 | 0.394 | 0.267 | 0.294 | 0.238 | 0.21 | 0.0792 | 0.0221 | 0.0171 |
| 0.55 | 0.437 | 0.32 | 0.338 | 0.326 | 0.269 | 0.0909 | 0.0278 | 0.0214 |
| 0.60 | 0.571 | 0.46 | 0.461 | 0.488 | 0.403 | 0.144 | 0.0433 | 0.0345 |
| 0.65 | 0.811 | 0.703 | 0.685 | 0.748 | 0.635 | 0.262 | 0.0802 | 0.0676 |
| 0.70 | 1.17 | 1.07 | 1.03 | 1.13 | 0.995 | 0.494 | 0.174 | 0.152 |
| 0.75 | 1.6 | 1.56 | 1.5 | 1.6 | 1.48 | 0.91 | 0.447 | 0.386 |
| 0.80 | 2.07 | 2.05 | 1.98 | 2.08 | 1.98 | 1.53 | 1.38 | 1.15 |
| 0.85 | 4.58 | 3.6 | 3.58 | 3.99 | 3.35 | 2.19 | 5.07 | 4.39 |

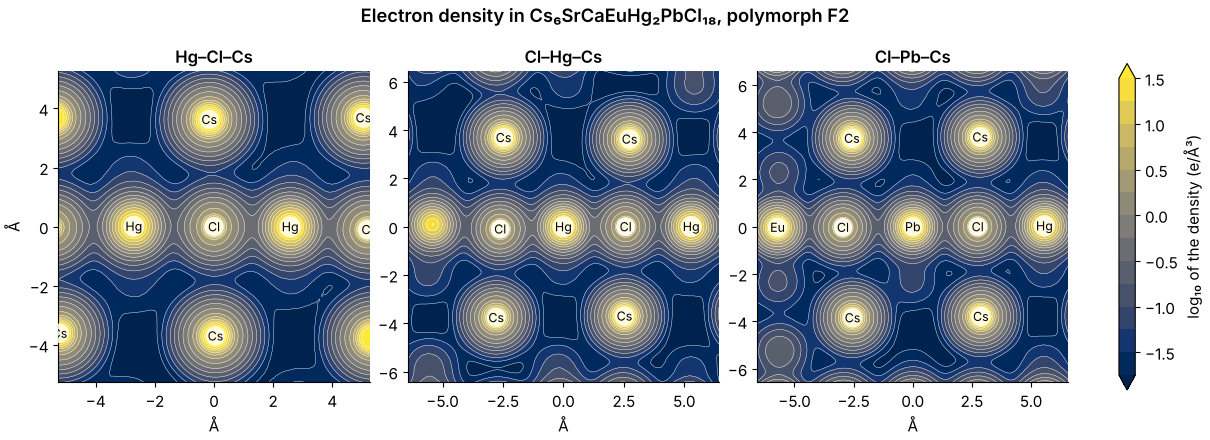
Ordering F2-161 (P1). The density of all electrons in planes through Hg–Cl–Cs, Cl–Hg–Cs and Cl–Pb–Cs, with contours a quarter of a decade apart. Atoms within 0.35 Å of a plane are labelled.

The electron localisation function, ELF, is near 1 where electrons pair, 0.5 in a uniform gas, and near 0 between closed shells. It was found from the smooth valence orbitals, as the mean of the two spins', on a grid of 48×80×126 points, so it is only qualitative near a nucleus, and means nothing inside the cores. These are its values along the same lines.

| Share | Hg–Cl | Eu–Cl | Pb–Cl | Ca–Cl | Sr–Cl | Cs–Cl | Cs–Hg | Cs–Pb |
| --- | --- | --- | --- | --- | --- | --- | --- | --- |
| 0.25 | 0.56 | 0.79 | 0.19 | 0.85 | 0.89 | 0.90 | 0.88 | 0.87 |
| 0.30 | 0.48 | 0.74 | 0.33 | 0.77 | 0.85 | 0.88 | 0.76 | 0.75 |
| 0.35 | 0.37 | 0.60 | 0.40 | 0.44 | 0.67 | 0.80 | 0.40 | 0.39 |
| 0.40 | 0.25 | 0.33 | 0.32 | 0.12 | 0.30 | 0.51 | 0.06 | 0.06 |
| 0.45 | 0.18 | 0.13 | 0.20 | 0.08 | 0.10 | 0.14 | 0.01 | 0.01 |
| 0.50 | 0.22 | 0.13 | 0.21 | 0.21 | 0.12 | 0.04 | 0.01 | 0.01 |
| 0.55 | 0.40 | 0.35 | 0.39 | 0.55 | 0.37 | 0.10 | 0.02 | 0.02 |
| 0.60 | 0.64 | 0.69 | 0.63 | 0.78 | 0.69 | 0.42 | 0.05 | 0.05 |
| 0.65 | 0.78 | 0.83 | 0.79 | 0.85 | 0.83 | 0.75 | 0.12 | 0.15 |
| 0.70 | 0.82 | 0.87 | 0.84 | 0.87 | 0.87 | 0.85 | 0.20 | 0.31 |
| 0.75 | 0.81 | 0.87 | 0.84 | 0.85 | 0.86 | 0.89 | 0.30 | 0.43 |

| Pair | Mean ELF where the density is least |
| --- | --- |
| Hg–Cl | 0.18 |
| Eu–Cl | 0.11 |
| Pb–Cl | 0.18 |
| Ca–Cl | 0.08 |
| Sr–Cl | 0.09 |
| Cs–Cl | 0.03 |
| Cs–Hg | 0.01 |
| Cs–Pb | 0.01 |

Its maxima above 0.6 that lie over 0.45 Å from every nucleus mark bonding pairs, lone pairs, or the closed outer shell of an anion or a cation. One this close to a heavy atom can lie inside its core. In a void with almost no density the function is unreliable. Those over 0.5 Å beyond the nearest atom's covalent radius aren't listed. This is the highest beside each site.

| Nearest site | ELF | Fractional position | Distance (Å) | Next nearest | Its distance (Å) |
| --- | --- | --- | --- | --- | --- |
| Cs7 | 0.91 | 0.729 0.400 0.992 | 0.90 | Cl8 | 3.22 |
| Cs4 | 0.91 | 0.208 0.625 0.087 | 0.90 | Cl9 | 3.04 |
| Cs8 | 0.91 | 0.562 0.138 0.825 | 0.87 | Cl34 | 2.99 |
| Cs11 | 0.91 | 0.062 0.900 0.810 | 0.90 | Cl19 | 3.21 |
| Cs12 | 0.91 | 0.792 0.562 0.714 | 0.88 | Cl24 | 3.15 |
| Cs6 | 0.91 | 0.729 0.188 0.214 | 0.90 | Cl1 | 3.10 |
| Cs3 | 0.91 | 0.521 0.938 0.127 | 0.92 | Cl11 | 3.14 |
| Cs9 | 0.91 | 0.604 0.325 0.627 | 0.91 | Cl32 | 3.20 |
| Cs5 | 0.91 | 0.208 0.425 0.286 | 0.88 | Cl9 | 3.23 |
| Cs2 | 0.91 | 0.604 0.600 0.349 | 0.90 | Cl17 | 3.27 |
| Cs10 | 0.91 | 0.229 0.138 0.563 | 0.88 | Cl27 | 3.20 |
| Cs1 | 0.91 | 0.917 0.825 0.460 | 0.89 | Cl30 | 3.31 |
| Cl3 | 0.90 | 0.771 0.425 0.437 | 0.78 | Hg4 | 2.77 |
| Cl2 | 0.90 | 0.292 0.350 0.429 | 0.81 | Hg2 | 2.74 |
| Cl4 | 0.90 | 0.042 0.150 0.405 | 0.80 | Hg2 | 2.78 |
| Cl6 | 0.90 | 0.417 0.138 0.405 | 0.77 | Hg3 | 2.73 |
| Cl18 | 0.90 | 0.938 0.600 0.167 | 0.78 | Cs4 | 2.68 |
| Cl16 | 0.89 | 0.417 0.688 0.214 | 0.76 | Cs3 | 2.79 |
| Cl30 | 0.89 | 0.271 0.562 0.548 | 0.80 | Cs9 | 2.86 |
| Cl1 | 0.89 | 0.667 0.425 0.310 | 0.80 | Hg1 | 2.79 |
| Cl15 | 0.89 | 0.042 0.938 0.294 | 0.80 | Cs6 | 2.88 |
| Cl9 | 0.89 | 0.354 0.425 0.167 | 0.79 | Hg1 | 2.78 |
| Cl14 | 0.89 | 0.604 0.825 0.317 | 0.78 | Hg3 | 2.77 |
| Cl7 | 0.89 | 0.354 0.825 0.437 | 0.79 | Hg3 | 2.85 |
| Cl28 | 0.89 | 0.729 0.675 0.524 | 0.77 | Hg4 | 2.78 |
| Cl8 | 0.89 | 0.917 0.350 0.087 | 0.75 | Cs7 | 2.76 |
| Cl17 | 0.89 | 0.000 0.675 0.389 | 0.78 | Pb1 | 2.81 |
| Sr1 | 0.89 | 0.250 0.238 0.087 | 0.70 | Cl8 | 2.39 |
| Sr2 | 0.89 | 0.250 0.525 0.817 | 0.69 | Cl33 | 2.48 |
| Cl26 | 0.89 | 0.938 0.800 0.635 | 0.77 | Cs12 | 2.77 |
| Cl27 | 0.89 | 0.354 0.950 0.619 | 0.78 | Cs10 | 2.93 |
| Cl20 | 0.89 | 0.229 0.838 0.913 | 0.80 | Cs11 | 2.80 |
| Cl10 | 0.89 | 0.771 0.162 0.087 | 0.79 | Cs6 | 2.89 |
| Cl23 | 0.89 | 0.708 0.075 0.524 | 0.80 | Hg2 | 2.85 |
| Cl31 | 0.89 | 0.104 0.375 0.627 | 0.79 | Ca2 | 2.81 |
| Cl24 | 0.89 | 0.667 0.600 0.825 | 0.81 | Cs12 | 2.82 |
| Cl12 | 0.89 | 0.354 0.075 0.000 | 0.81 | Cs8 | 2.86 |
| Cl11 | 0.89 | 0.354 0.075 0.190 | 0.79 | Sr1 | 2.83 |
| Cl22 | 0.89 | 0.062 0.675 0.921 | 0.79 | Cs4 | 2.84 |
| Cl32 | 0.89 | 0.583 0.350 0.746 | 0.79 | Cs9 | 2.90 |
| Cl21 | 0.89 | 0.646 0.925 0.000 | 0.81 | Cs3 | 2.94 |
| Cl33 | 0.89 | 0.021 0.400 0.833 | 0.77 | Cs7 | 2.76 |
| Cl36 | 0.88 | 0.979 0.062 0.698 | 0.78 | Cs11 | 2.84 |
| Cl34 | 0.88 | 0.396 0.150 0.746 | 0.80 | Cs8 | 2.66 |
| Cl5 | 0.88 | 0.542 0.638 0.048 | 0.81 | Cs4 | 2.95 |
| Cl29 | 0.88 | 0.250 0.600 0.698 | 0.79 | Sr2 | 2.92 |
| Cl13 | 0.88 | 0.021 0.825 0.103 | 0.78 | Eu2 | 2.92 |
| Cl19 | 0.88 | 0.604 0.938 0.810 | 0.78 | Cs8 | 2.92 |
| Cl35 | 0.88 | 0.979 0.075 0.865 | 0.80 | Eu2 | 2.73 |

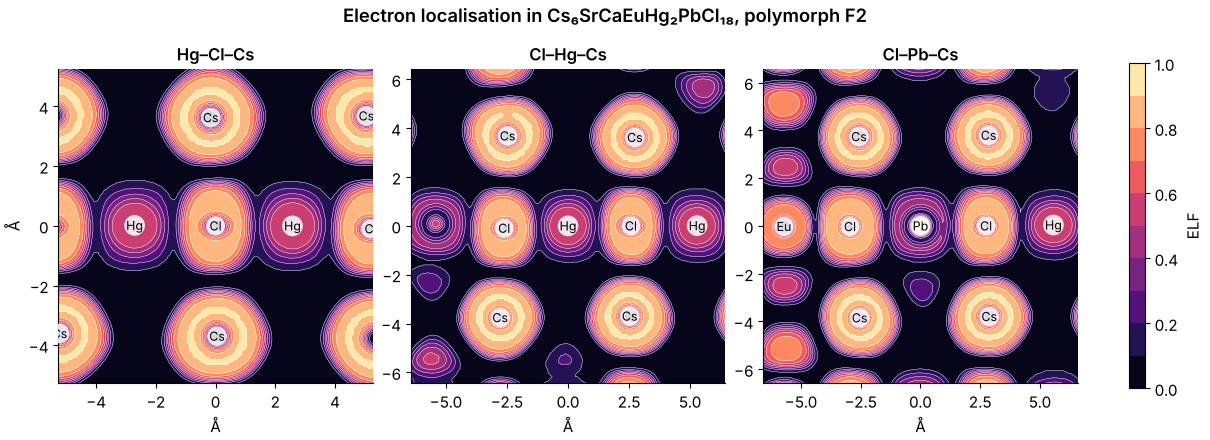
Ordering F2-161 (P1). The electron localisation function of the valence electrons in planes through Hg–Cl–Cs, Cl–Hg–Cs and Cl–Pb–Cs. Atoms within 0.35 Å of a plane are labelled, and values inside their cores mean nothing. Any specks or ragged edges where the density is low are numerical noise.

VASP averages an electron's electrostatic energy in the smooth density over a small sphere round each nucleus. Between atoms of one element, a lower energy tends to bind the core electrons more tightly. It isn't a core level, which also feels exchange and correlation, and the true shape of the atom's own shells inside its sphere. So calculated core levels can split by more or less. These are VASP's values in eV, with the atoms in order of atomic number.

```
 average (electrostatic) potential at core
       1-151.1297       2-151.5535       3-151.6042       4-151.5016       5-150.7803
       6-151.5151       7-151.2569       8-151.1317       9-151.1863      10-150.9770
      11-151.1093      12-150.9722      13-151.0285      14-151.3015      15-151.3009
      16-151.2399      17-151.1928      18-151.3396      19-150.9820      20-151.0413
      21-151.0073      22-150.9766      23-150.9858      24-150.9437      25-151.0474
      26-151.1544      27-151.1610      28-151.3344      29-151.1409      30-151.3880
      31-151.0208      32-150.9146      33-150.9322      34-150.9881      35-151.0181
      36-150.9762      37-101.2873      38-101.2620      39 -62.9897      40 -62.9103
      41 -75.8367      42 -75.7858      43 -75.6882      44 -75.5949      45 -75.7352
      46 -75.7116      47 -75.6531      48 -75.6074      49 -75.7307      50 -75.7358
      51 -75.6460      52 -75.7259      53 -93.4119      54 -93.3208      55 -98.3718
      56 -98.4145      57 -98.4522      58 -98.5189      59 -59.3155      60 -59.3308
```

| Site | Energy at the core (eV) | Below the element's mean (eV) | Madelung potential of the Bader charges (V) | Of the nominal charges (V) |
| --- | --- | --- | --- | --- |
| Cs1 | -75.837 | +0.13 | -6.31 | -6.35 |
| Cs2 | -75.786 | +0.08 | -6.39 | -6.42 |
| Cs3 | -75.688 | -0.02 | -6.13 | -7.75 |
| Cs4 | -75.595 | -0.11 | -6.16 | -8.20 |
| Cs5 | -75.735 | +0.03 | -6.35 | -6.29 |
| Cs6 | -75.712 | +0.01 | -6.25 | -6.82 |
| Cs7 | -75.653 | -0.05 | -5.99 | -8.15 |
| Cs8 | -75.607 | -0.10 | -5.95 | -8.26 |
| Cs9 | -75.731 | +0.03 | -6.23 | -6.60 |
| Cs10 | -75.736 | +0.03 | -6.31 | -6.24 |
| Cs11 | -75.646 | -0.06 | -6.01 | -8.10 |
| Cs12 | -75.726 | +0.02 | -6.10 | -7.36 |
| Sr1 | -62.990 | +0.04 | -12.06 | -16.00 |
| Sr2 | -62.910 | -0.04 | -12.20 | -16.24 |
| Ca1 | -101.287 | +0.01 | -12.92 | -16.55 |
| Ca2 | -101.262 | -0.01 | -12.99 | -16.84 |
| Eu1 | -93.412 | +0.05 | -12.98 | -17.24 |
| Eu2 | -93.321 | -0.05 | -12.97 | -17.23 |
| Hg1 | -98.372 | -0.07 | -9.73 | -16.83 |
| Hg2 | -98.415 | -0.02 | -8.20 | -14.77 |
| Hg3 | -98.452 | +0.01 | -9.25 | -15.89 |
| Hg4 | -98.519 | +0.08 | -9.08 | -15.60 |
| Pb1 | -59.316 | -0.01 | -10.39 | -15.19 |
| Pb2 | -59.331 | +0.01 | -10.54 | -15.01 |
| Cl1 | -151.130 | -0.01 | +4.50 | +9.47 |
| Cl2 | -151.554 | +0.41 | +4.33 | +10.28 |
| Cl3 | -151.604 | +0.46 | +4.40 | +10.36 |
| Cl4 | -151.502 | +0.36 | +4.31 | +10.13 |
| Cl5 | -150.780 | -0.36 | +5.95 | +7.07 |
| Cl6 | -151.515 | +0.37 | +4.46 | +10.24 |
| Cl7 | -151.257 | +0.11 | +5.22 | +9.36 |
| Cl8 | -151.132 | -0.01 | +5.74 | +8.23 |
| Cl9 | -151.186 | +0.04 | +5.61 | +8.39 |
| Cl10 | -150.977 | -0.17 | +7.12 | +7.53 |
| Cl11 | -151.109 | -0.03 | +6.01 | +8.84 |
| Cl12 | -150.972 | -0.17 | +7.16 | +7.29 |
| Cl13 | -151.029 | -0.11 | +6.69 | +7.66 |
| Cl14 | -151.302 | +0.16 | +5.22 | +9.13 |
| Cl15 | -151.301 | +0.16 | +5.06 | +8.99 |
| Cl16 | -151.240 | +0.10 | +5.09 | +8.60 |
| Cl17 | -151.193 | +0.05 | +5.24 | +9.18 |
| Cl18 | -151.340 | +0.20 | +5.16 | +8.77 |
| Cl19 | -150.982 | -0.16 | +7.15 | +7.41 |
| Cl20 | -151.041 | -0.10 | +7.12 | +6.91 |
| Cl21 | -151.007 | -0.14 | +7.12 | +6.91 |
| Cl22 | -150.977 | -0.17 | +7.15 | +7.18 |
| Cl23 | -150.986 | -0.16 | +5.93 | +9.43 |
| Cl24 | -150.944 | -0.20 | +7.13 | +7.30 |
| Cl25 | -151.047 | -0.10 | +7.41 | +7.71 |
| Cl26 | -151.154 | +0.01 | +6.56 | +8.69 |
| Cl27 | -151.161 | +0.02 | +6.69 | +8.78 |
| Cl28 | -151.334 | +0.19 | +5.29 | +9.35 |
| Cl29 | -151.141 | 0.00 | +6.74 | +8.31 |
| Cl30 | -151.388 | +0.25 | +5.06 | +9.29 |
| Cl31 | -151.021 | -0.12 | +6.05 | +9.07 |
| Cl32 | -150.915 | -0.23 | +7.18 | +8.04 |
| Cl33 | -150.932 | -0.21 | +7.21 | +7.90 |
| Cl34 | -150.988 | -0.15 | +7.24 | +8.44 |
| Cl35 | -151.018 | -0.12 | +7.24 | +7.40 |
| Cl36 | -150.976 | -0.17 | +7.23 | +8.48 |

The Madelung potentials are Ewald sums over point charges at the other nuclei. A higher one binds electrons more tightly, but it leaves out the atom's own charge and the shapes of its neighbours, so it need not follow small shifts. Their energy, E = ½ Σ qV, is -3.45 eV per atom with the Bader charges and -6.50 with the nominal ones.

### Ordering F2-1 (P1)

The cell has 60 atoms, and these vectors in Å, which fix the axes x, y and z and all fractional coordinates: a₁ = (7.5620, 0.0000, 0.0000); a₂ = (-3.7778, 12.6858, 0.0000); a₃ = (-3.7723, -3.0517, 20.0486). The density is that of r²SCAN+rVV10 in VASP at 600 eV, on a 4×2×1 mesh of k-points, and is tabulated on a grid of 120×192×300 points. A Hubbard U − J of 5.7 eV on the f shell of Eu is added, as calculated in VASP for this composition, chosen within the range tried to match HSE06's gap, and the structure is kept as it was relaxed, without a U and with the relaxation's own spins. That relaxation ended with no gap. The spins are in the lowest collinear order that was found for a cell of 60 atoms, with opposed sublattices.

```
       N       E                     dE             d eps       ncg     rms          rms(c)
DAV:   1     0.811184816810E+04    0.81118E+04   -0.24202E+05  9000   0.173E+03
DAV:   2     0.107905079068E+04   -0.70328E+04   -0.66046E+04  9285   0.576E+02
DAV:   3    -0.942822760535E+03   -0.20219E+04   -0.19034E+04 13935   0.324E+02
DAV:   4    -0.122635397280E+04   -0.28353E+03   -0.27940E+03 14160   0.144E+02
DAV:   5    -0.124692794560E+04   -0.20574E+02   -0.20413E+02 14850   0.448E+01
DAV:   6    -0.124821790301E+04   -0.12900E+01   -0.12841E+01 14145   0.116E+01    0.759E+01
DAV:   7    -0.109812812780E+04    0.15009E+03   -0.36951E+01 12165   0.322E+01    0.541E+01
DAV:   8    -0.109321772727E+04    0.49104E+01   -0.23970E+01 14895   0.171E+01    0.401E+01
DAV:   9    -0.109292131422E+04    0.29641E+00   -0.70919E+00 14130   0.628E+00    0.372E+01
DAV:  10    -0.109391656621E+04   -0.99525E+00   -0.54343E+00 13980   0.636E+00    0.267E+01
DAV:  11    -0.109411747790E+04   -0.20091E+00   -0.20156E+00 13530   0.485E+00    0.197E+01
DAV:  12    -0.109445681316E+04   -0.33934E+00   -0.18484E+00 13950   0.431E+00    0.173E+01
DAV:  13    -0.109402805026E+04    0.42876E+00   -0.81121E-01 13860   0.447E+00    0.144E+01
DAV:  14    -0.109382225548E+04    0.20579E+00   -0.54728E-01 14400   0.471E+00    0.921E+00
DAV:  15    -0.109387201777E+04   -0.49762E-01   -0.37165E-01 13320   0.293E+00    0.757E+00
DAV:  16    -0.109358573928E+04    0.28628E+00   -0.83556E-01 13680   0.414E+00    0.535E+00
DAV:  17    -0.109359564430E+04   -0.99050E-02   -0.24000E-01 14520   0.104E+00    0.476E+00
DAV:  18    -0.109360398318E+04   -0.83389E-02   -0.10878E-01 15180   0.856E-01    0.259E+00
DAV:  19    -0.109362602808E+04   -0.22045E-01   -0.10454E-01 14520   0.719E-01    0.455E+00
DAV:  20    -0.109374158219E+04   -0.11555E+00   -0.16729E-01 13455   0.376E-01    0.952E+00
DAV:  21    -0.109368247231E+04    0.59110E-01   -0.61188E-02 12900   0.864E-01    0.101E+01
DAV:  22    -0.109368796715E+04   -0.54948E-02   -0.52631E-02 13515   0.286E-01    0.103E+01
DAV:  23    -0.109374550413E+04   -0.57537E-01   -0.33246E-02 14790   0.408E-01    0.110E+01
DAV:  24    -0.109375333767E+04   -0.78335E-02   -0.12352E-02 14295   0.184E-01    0.110E+01
DAV:  25    -0.109374176583E+04    0.11572E-01   -0.38445E-03 14160   0.170E-01    0.110E+01
DAV:  26    -0.109376244643E+04   -0.20681E-01   -0.69831E-03 12765   0.245E-01    0.110E+01
DAV:  27    -0.109377673551E+04   -0.14289E-01   -0.14550E-02 15150   0.142E-01    0.110E+01
DAV:  28    -0.109378756555E+04   -0.10830E-01   -0.23679E-03 13830   0.973E-02    0.110E+01
DAV:  29    -0.109381692408E+04   -0.29359E-01   -0.25861E-02 13755   0.768E-01    0.108E+01
DAV:  30    -0.109381581554E+04    0.11085E-02   -0.48120E-02 14160   0.627E-01    0.104E+01
DAV:  31    -0.109381523938E+04    0.57616E-03   -0.10581E-02 12060   0.193E-01    0.105E+01
DAV:  32    -0.109383194892E+04   -0.16710E-01   -0.11976E-02 13470   0.474E-01    0.103E+01
DAV:  33    -0.109380221237E+04    0.29737E-01   -0.87038E-02 13530   0.159E+00    0.961E+00
DAV:  34    -0.109371898391E+04    0.83228E-01   -0.75064E-02 13080   0.369E-01    0.744E+00
DAV:  35    -0.109365500392E+04    0.63980E-01   -0.26904E-01 12915   0.172E+00    0.393E+00
DAV:  36    -0.109366852346E+04   -0.13520E-01   -0.51225E-02 13155   0.783E-01    0.432E+00
DAV:  37    -0.109364807517E+04    0.20448E-01   -0.17981E-02 14250   0.938E-01    0.344E+00
DAV:  38    -0.109364623494E+04    0.18402E-02   -0.83998E-03 13800   0.280E-01    0.289E+00
DAV:  39    -0.109364827709E+04   -0.20421E-02   -0.14905E-03 14655   0.113E-01    0.300E+00
DAV:  40    -0.109364427934E+04    0.39978E-02   -0.17013E-03 13335   0.321E-01    0.215E+00
DAV:  41    -0.109365640642E+04   -0.12127E-01   -0.11955E-01 13515   0.274E+00    0.475E+00
DAV:  42    -0.109364969742E+04    0.67090E-02   -0.57579E-02 12810   0.646E-01    0.368E+00
DAV:  43    -0.109364535804E+04    0.43394E-02   -0.63354E-03 14385   0.224E-01    0.325E+00
DAV:  44    -0.109364422436E+04    0.11337E-02   -0.15812E-03 13815   0.138E-01    0.265E+00
DAV:  45    -0.109364046142E+04    0.37629E-02   -0.23557E-02 14190   0.698E-01    0.521E-01
DAV:  46    -0.109364492068E+04   -0.44593E-02   -0.11422E-02 12780   0.296E-01    0.114E+00
DAV:  47    -0.109364407837E+04    0.84231E-03   -0.32415E-03 13800   0.197E-01    0.747E-01
DAV:  48    -0.109364370854E+04    0.36982E-03   -0.22544E-03 13875   0.195E-01    0.968E-01
DAV:  49    -0.109364392906E+04   -0.22051E-03   -0.27970E-03 13905   0.207E-01    0.108E+00
DAV:  50    -0.109364374098E+04    0.18808E-03   -0.20547E-03 13920   0.153E-01    0.973E-01
DAV:  51    -0.109364422535E+04   -0.48437E-03   -0.13395E-03 12600   0.210E-01    0.104E+00
DAV:  52    -0.109364421159E+04    0.13760E-04   -0.18674E-03 13215   0.158E-01    0.919E-01
DAV:  53    -0.109364412688E+04    0.84709E-04   -0.40158E-03 12975   0.242E-01    0.860E-01
DAV:  54    -0.109364393441E+04    0.19247E-03   -0.24133E-03 13920   0.199E-01    0.877E-01
DAV:  55    -0.109364412381E+04   -0.18940E-03   -0.73055E-04 13635   0.721E-02    0.906E-01
DAV:  56    -0.109364406199E+04    0.61815E-04   -0.25583E-04 10665   0.452E-02    0.859E-01
DAV:  57    -0.109364414304E+04   -0.81040E-04   -0.88752E-04  8805   0.105E-01    0.883E-01
DAV:  58    -0.109364410100E+04    0.42031E-04   -0.94908E-05  9675   0.242E-02    0.893E-01
DAV:  59    -0.109364407792E+04    0.23087E-04   -0.29405E-05  7365   0.269E-02    0.885E-01
DAV:  60    -0.109364392976E+04    0.14816E-03   -0.15827E-04  9330   0.616E-02    0.766E-01
DAV:  61    -0.109364385501E+04    0.74749E-04   -0.11431E-04  8550   0.440E-02    0.721E-01
DAV:  62    -0.109364402897E+04   -0.17396E-03   -0.24033E-04  8460   0.850E-02    0.849E-01
DAV:  63    -0.109364398900E+04    0.39974E-04   -0.75622E-05  8820   0.247E-02    0.882E-01
DAV:  64    -0.109364401348E+04   -0.24478E-04   -0.29003E-05  6795   0.239E-02    0.912E-01
DAV:  65    -0.109364390584E+04    0.10763E-03   -0.69645E-05  6075   0.301E-02    0.863E-01
DAV:  66    -0.109364367959E+04    0.22625E-03   -0.34389E-04  8100   0.562E-02    0.751E-01
DAV:  67    -0.109364366360E+04    0.15993E-04   -0.47416E-04  8700   0.614E-02    0.719E-01
DAV:  68    -0.109364365499E+04    0.86019E-05   -0.48263E-05  7320   0.252E-02
   1 F= -.10936437E+04 E0= -.10936189E+04  d E =-.494573E-01  mag=     0.0002
```

This is critic2's table, with the atoms in order of atomic number. Volumes are in bohr³, each of 0.14818 Å³. The last column has the valence electrons in each basin, and the columns cp, ncp and mult, which label the sites, aren't used. Nor are Pop and Lap, the sums of the whole density and its Laplacian, which the cusps spoil.

```
* Integrated atomic properties
# Integrable properties 1 to 4
# Id   cp   ncp   Name  Z   mult     Volume            Pop             Lap          electrons
  1    1    1      Cl   17  --   2.40934191E+02  1.76884927E+01  4.27908755E-01  7.82308259E+00
  2    2    2      Cl   17  --   2.39281896E+02  1.76832938E+01 -1.15762538E+00  7.80689297E+00
  3    3    3      Cl   17  --   2.40556978E+02  1.81162821E+01 -3.08235011E-01  7.80789414E+00
  4    4    4      Cl   17  --   2.46545078E+02  1.76027325E+01  9.81172708E-01  7.82415730E+00
  5    5    5      Cl   17  --   2.24626252E+02  1.75665751E+01  1.08727055E+00  7.74324845E+00
  6    6    6      Cl   17  --   2.42612283E+02  1.89476231E+01 -4.65671516E-01  7.82330545E+00
  7    7    7      Cl   17  --   2.51993852E+02  1.78454421E+01  4.11658689E-01  7.81879438E+00
  8    8    8      Cl   17  --   2.17297396E+02  1.88431040E+01 -7.00330708E-02  7.72756049E+00
  9    9    9      Cl   17  --   2.20337579E+02  1.86465203E+01  9.45590643E-02  7.73581724E+00
  10   10   10     Cl   17  --   2.07629893E+02  1.84951308E+01 -3.24709887E+00  7.62242148E+00
  11   11   11     Cl   17  --   2.30444493E+02  1.81398435E+01  1.14474610E+00  7.72390882E+00
  12   12   12     Cl   17  --   2.06122704E+02  1.72462933E+01  1.77432689E+00  7.61525907E+00
  13   13   13     Cl   17  --   2.26443422E+02  1.76497446E+01  9.59941455E-03  7.74138644E+00
  14   14   14     Cl   17  --   2.31718090E+02  1.75964616E+01  7.26164970E-01  7.81986881E+00
  15   15   15     Cl   17  --   2.40853299E+02  1.81934575E+01  4.01267564E-01  7.82350278E+00
  16   16   16     Cl   17  --   2.32439072E+02  1.74669616E+01 -1.14794136E+00  7.82285876E+00
  17   17   17     Cl   17  --   2.40401078E+02  1.75431654E+01 -1.31824809E-01  7.81283764E+00
  18   18   18     Cl   17  --   2.26493039E+02  1.75890378E+01 -3.12475219E-01  7.81863945E+00
  19   19   19     Cl   17  --   2.29247063E+02  1.74512215E+01 -3.12833667E+00  7.69040874E+00
  20   20   20     Cl   17  --   2.07993238E+02  1.71200586E+01 -3.95329336E-01  7.60420531E+00
  21   21   21     Cl   17  --   2.07415178E+02  1.72948509E+01  2.12283895E-01  7.60698253E+00
  22   22   22     Cl   17  --   2.05463110E+02  1.73200372E+01 -2.20775128E+00  7.60263266E+00
  23   23   23     Cl   17  --   2.56477110E+02  1.77095343E+01 -1.72876908E+00  7.79356016E+00
  24   24   24     Cl   17  --   2.07723616E+02  1.72511205E+01 -1.12095494E-01  7.60675020E+00
  25   25   25     Cl   17  --   2.13249321E+02  1.73834432E+01  1.65804886E+00  7.62570650E+00
  26   26   26     Cl   17  --   2.34717657E+02  1.78603890E+01 -1.09527507E+00  7.76278326E+00
  27   27   27     Cl   17  --   2.33846785E+02  1.78413029E+01  4.57105190E-01  7.76212466E+00
  28   28   28     Cl   17  --   2.35658714E+02  1.74956109E+01  7.28478714E-01  7.79509160E+00
  29   29   29     Cl   17  --   2.33545444E+02  1.76719835E+01 -1.88677178E+00  7.75276291E+00
  30   30   30     Cl   17  --   2.34500956E+02  1.82829114E+01 -5.45241424E-01  7.79408434E+00
  31   31   31     Cl   17  --   2.45413335E+02  1.80108015E+01  8.68411517E-01  7.78306938E+00
  32   32   32     Cl   17  --   2.22685843E+02  1.73061039E+01 -1.80426731E+00  7.67600391E+00
  33   33   33     Cl   17  --   2.13012420E+02  1.72352107E+01  4.25090035E-01  7.65386119E+00
  34   34   34     Cl   17  --   2.28676943E+02  1.77408907E+01 -2.93059845E+00  7.71849486E+00
  35   35   35     Cl   17  --   2.25032051E+02  1.81600112E+01 -3.06523164E-01  7.68634758E+00
  36   36   36     Cl   17  --   2.35361856E+02  1.77736017E+01  1.90944580E+00  7.72319747E+00
  37   37   37     Ca   20  --   8.63558884E+01  1.85655007E+01 -4.10035229E-02  8.42522074E+00
  38   38   38     Ca   20  --   8.65168643E+01  1.79783085E+01  5.63694286E-01  8.42075341E+00
  39   39   39     Sr   38  --   1.22605799E+02  3.50190460E+01 -1.37071301E-01  8.39356865E+00
  40   40   40     Sr   38  --   1.22805340E+02  3.51005532E+01  1.57179196E-01  8.39458642E+00
  41   41   41     Cs   55  --   2.68591059E+02  5.23128572E+01  3.19640588E-01  8.12472733E+00
  42   42   42     Cs   55  --   2.63970476E+02  5.18477411E+01 -1.17015396E-01  8.12428578E+00
  43   43   43     Cs   55  --   2.68774019E+02  5.28946080E+01  5.25786838E-01  8.11258398E+00
  44   44   44     Cs   55  --   2.67659973E+02  5.27358579E+01 -8.63468101E-01  8.11169916E+00
  45   45   45     Cs   55  --   2.63840533E+02  5.19085668E+01  2.47957233E+00  8.12306784E+00
  46   46   46     Cs   55  --   2.66997780E+02  5.82836021E+01 -1.73308650E+00  8.11757098E+00
  47   47   47     Cs   55  --   2.68237813E+02  5.26412475E+01 -3.22505892E+00  8.11102099E+00
  48   48   48     Cs   55  --   2.69658660E+02  5.36444897E+01  5.50129094E+00  8.11276116E+00
  49   49   49     Cs   55  --   2.70206973E+02  5.26632517E+01 -2.41968900E+00  8.12039367E+00
  50   50   50     Cs   55  --   2.70064777E+02  5.26924675E+01  1.62750222E-01  8.12443883E+00
  51   51   51     Cs   55  --   2.66292096E+02  5.42937336E+01  7.07572071E+00  8.11623714E+00
  52   52   52     Cs   55  --   2.65935265E+02  5.18551457E+01  1.78498098E+00  8.11931159E+00
  53   53   53     Eu   63  --   1.26898883E+02  5.92799111E+01  4.32573608E-02  1.53005483E+01
  54   54   54     Eu   63  --   1.26935987E+02  5.86933851E+01  5.01651076E-01  1.53038963E+01
  55   55   55     Hg   80  --   1.32174677E+02  7.46770351E+01 -5.22382075E-01  1.90595950E+01
  56   56   56     Hg   80  --   1.40368916E+02  7.33040230E+01  6.85119411E-02  1.91549015E+01
  57   57   57     Hg   80  --   1.38026240E+02  7.38042274E+01  1.05970982E-01  1.91306909E+01
  58   58   58     Hg   80  --   1.35187017E+02  7.72730840E+01 -4.03345389E-01  1.90921250E+01
  59   59   59     Pb   82  --   1.57560668E+02  7.48628141E+01  1.81441196E-01  1.46723568E+01
  60   60   60     Pb   82  --   1.56369119E+02  7.84075494E+01 -3.45002852E-01  1.46841557E+01
------------------------------------------------------------------------------------------------
  Sum                            1.29787861E+04  1.95450825E+03 -2.11325402E-11  5.46000001E+02
```

critic2 took 17.0 s, reading the grids included, with 16 threads (AMD EPYC).

The basins hold 546.000 of the cell's 546 valence electrons, and fill 1923.26 of its 1923.26 Å³. An atom's charge is the valence count that the calculation gives it, less the electrons N in its basin. Its radius is that of a sphere of the basin's volume.

The moments are sums of VASP's spin density in soft-edged spheres round the atoms, as large as can be without overlapping (radii Eu 1.24 Å). They miss the spin between the spheres, so they can lie below VASP's projected moments.

| Site | Atoms | Fractional position | Valence | N | Charge (e) | Volume (Å³) | Radius (Å) | Moment in a sphere (μB) |
| --- | --- | --- | --- | --- | --- | --- | --- | --- |
| Cs1 | 1 | 0.287 0.119 0.449 | 9 | 8.125 | +0.875 | 39.80 | 2.12 | 0.00 |
| Cs2 | 1 | 0.871 0.366 0.358 | 9 | 8.124 | +0.876 | 39.12 | 2.11 | 0.00 |
| Cs3 | 1 | 0.622 0.123 0.116 | 9 | 8.113 | +0.887 | 39.83 | 2.12 | 0.00 |
| Cs4 | 1 | 0.211 0.376 0.039 | 9 | 8.112 | +0.888 | 39.66 | 2.12 | 0.00 |
| Cs5 | 1 | 0.444 0.617 0.271 | 9 | 8.123 | +0.877 | 39.10 | 2.11 | 0.00 |
| Cs6 | 1 | 0.034 0.871 0.190 | 9 | 8.118 | +0.882 | 39.57 | 2.11 | 0.00 |
| Cs7 | 1 | 0.800 0.625 0.961 | 9 | 8.111 | +0.889 | 39.75 | 2.12 | 0.00 |
| Cs8 | 1 | 0.382 0.879 0.887 | 9 | 8.113 | +0.887 | 39.96 | 2.12 | 0.00 |
| Cs9 | 1 | 0.124 0.620 0.639 | 9 | 8.120 | +0.880 | 40.04 | 2.12 | 0.00 |
| Cs10 | 1 | 0.707 0.867 0.543 | 9 | 8.124 | +0.876 | 40.02 | 2.12 | 0.00 |
| Cs11 | 1 | 0.977 0.136 0.810 | 9 | 8.116 | +0.884 | 39.46 | 2.11 | 0.00 |
| Cs12 | 1 | 0.567 0.382 0.728 | 9 | 8.119 | +0.881 | 39.41 | 2.11 | 0.00 |
| Sr1 | 1 | 0.078 0.738 0.413 | 10 | 8.394 | +1.606 | 18.17 | 1.63 | 0.00 |
| Sr2 | 1 | 0.659 0.992 0.329 | 10 | 8.395 | +1.605 | 18.20 | 1.63 | 0.00 |
| Ca1 | 1 | 0.831 0.499 0.162 | 10 | 8.425 | +1.575 | 12.80 | 1.45 | 0.00 |
| Ca2 | 1 | 0.252 0.249 0.245 | 10 | 8.421 | +1.579 | 12.82 | 1.45 | 0.00 |
| Eu1 | 1 | 0.497 0.492 0.497 | 17 | 15.300 | +1.700 | 18.80 | 1.65 | +6.69 |
| Eu2 | 1 | 0.923 0.251 0.585 | 17 | 15.304 | +1.696 | 18.81 | 1.65 | -6.69 |
| Hg1 | 1 | 0.419 0.751 0.078 | 20 | 19.060 | +0.940 | 19.59 | 1.67 | 0.00 |
| Hg2 | 1 | 0.587 0.248 0.921 | 20 | 19.155 | +0.845 | 20.80 | 1.71 | 0.00 |
| Hg3 | 1 | 0.004 0.004 0.002 | 20 | 19.131 | +0.869 | 20.45 | 1.70 | 0.00 |
| Hg4 | 1 | 0.175 0.495 0.842 | 20 | 19.092 | +0.908 | 20.03 | 1.68 | 0.00 |
| Pb1 | 1 | 0.343 0.007 0.668 | 16 | 14.672 | +1.328 | 23.35 | 1.77 | 0.00 |
| Pb2 | 1 | 0.751 0.751 0.755 | 16 | 14.684 | +1.316 | 23.17 | 1.77 | 0.00 |
| Cl1 | 1 | 0.942 0.613 0.285 | 7 | 7.823 | -0.823 | 35.70 | 2.04 | 0.00 |
| Cl2 | 1 | 0.373 0.644 0.436 | 7 | 7.807 | -0.807 | 35.46 | 2.04 | -0.01 |
| Cl3 | 1 | 0.853 0.579 0.474 | 7 | 7.808 | -0.808 | 35.65 | 2.04 | -0.01 |
| Cl4 | 1 | 0.790 0.834 0.385 | 7 | 7.824 | -0.824 | 36.53 | 2.06 | 0.00 |
| Cl5 | 1 | 0.718 0.378 0.044 | 7 | 7.743 | -0.743 | 33.29 | 2.00 | 0.00 |
| Cl6 | 1 | 0.299 0.895 0.353 | 7 | 7.823 | -0.823 | 35.95 | 2.05 | 0.00 |
| Cl7 | 1 | 0.781 0.119 0.461 | 7 | 7.819 | -0.819 | 37.34 | 2.07 | +0.01 |
| Cl8 | 1 | 0.633 0.630 0.119 | 7 | 7.728 | -0.728 | 32.20 | 1.97 | 0.00 |
| Cl9 | 1 | 0.131 0.624 0.123 | 7 | 7.736 | -0.736 | 32.65 | 1.98 | 0.00 |
| Cl10 | 1 | 0.209 0.875 0.041 | 7 | 7.622 | -0.622 | 30.77 | 1.94 | 0.00 |
| Cl11 | 1 | 0.547 0.870 0.200 | 7 | 7.724 | -0.724 | 34.15 | 2.01 | 0.00 |
| Cl12 | 1 | 0.709 0.878 0.038 | 7 | 7.615 | -0.615 | 30.54 | 1.94 | 0.00 |
| Cl13 | 1 | 0.121 0.126 0.126 | 7 | 7.741 | -0.741 | 33.56 | 2.00 | 0.00 |
| Cl14 | 1 | 0.498 0.143 0.280 | 7 | 7.820 | -0.820 | 34.34 | 2.02 | 0.00 |
| Cl15 | 1 | 0.993 0.114 0.296 | 7 | 7.824 | -0.824 | 35.69 | 2.04 | 0.00 |
| Cl16 | 1 | 0.029 0.370 0.209 | 7 | 7.823 | -0.823 | 34.44 | 2.02 | 0.00 |
| Cl17 | 1 | 0.383 0.366 0.372 | 7 | 7.813 | -0.813 | 35.62 | 2.04 | -0.01 |
| Cl18 | 1 | 0.526 0.383 0.201 | 7 | 7.819 | -0.819 | 33.56 | 2.00 | 0.00 |
| Cl19 | 1 | 0.463 0.132 0.793 | 7 | 7.690 | -0.690 | 33.97 | 2.01 | 0.00 |
| Cl20 | 1 | 0.796 0.127 0.959 | 7 | 7.604 | -0.604 | 30.82 | 1.95 | 0.00 |
| Cl21 | 1 | 0.295 0.124 0.962 | 7 | 7.607 | -0.607 | 30.74 | 1.94 | 0.00 |
| Cl22 | 1 | 0.377 0.371 0.882 | 7 | 7.603 | -0.603 | 30.45 | 1.94 | 0.00 |
| Cl23 | 1 | 0.221 0.870 0.539 | 7 | 7.794 | -0.794 | 38.01 | 2.09 | 0.00 |
| Cl24 | 1 | 0.884 0.379 0.879 | 7 | 7.607 | -0.607 | 30.78 | 1.94 | 0.00 |
| Cl25 | 1 | 0.299 0.629 0.962 | 7 | 7.626 | -0.626 | 31.60 | 1.96 | 0.00 |
| Cl26 | 1 | 0.223 0.171 0.609 | 7 | 7.763 | -0.763 | 34.78 | 2.02 | +0.01 |
| Cl27 | 1 | 0.713 0.094 0.643 | 7 | 7.762 | -0.762 | 34.65 | 2.02 | +0.01 |
| Cl28 | 1 | 0.634 0.342 0.558 | 7 | 7.795 | -0.795 | 34.92 | 2.03 | 0.00 |
| Cl29 | 1 | 0.054 0.375 0.709 | 7 | 7.753 | -0.753 | 34.61 | 2.02 | +0.01 |
| Cl30 | 1 | 0.142 0.402 0.523 | 7 | 7.794 | -0.794 | 34.75 | 2.02 | 0.00 |
| Cl31 | 1 | 0.606 0.620 0.620 | 7 | 7.783 | -0.783 | 36.37 | 2.06 | -0.01 |
| Cl32 | 1 | 0.987 0.623 0.794 | 7 | 7.676 | -0.676 | 33.00 | 1.99 | 0.00 |
| Cl33 | 1 | 0.468 0.606 0.801 | 7 | 7.654 | -0.654 | 31.57 | 1.96 | 0.00 |
| Cl34 | 1 | 0.469 0.848 0.724 | 7 | 7.718 | -0.718 | 33.89 | 2.01 | 0.00 |
| Cl35 | 1 | 0.881 0.875 0.877 | 7 | 7.686 | -0.686 | 33.35 | 2.00 | 0.00 |
| Cl36 | 1 | 0.996 0.907 0.701 | 7 | 7.723 | -0.723 | 34.88 | 2.03 | 0.00 |

For an error bar the charges were found again in r²SCAN+U with lighter settings: 500 eV, a 2×1×1 mesh, a grid of 90×160×250 points and no rVV10.

```
* Integrated atomic properties
# Integrable properties 1 to 4
# Id   cp   ncp   Name  Z   mult     Volume            Pop             Lap          electrons
  1    1    1      Cl   17  --   2.41039736E+02  1.74030574E+01 -7.49937534E+00  7.82440324E+00
  2    2    2      Cl   17  --   2.38924961E+02  1.78187491E+01  3.76930703E+00  7.80550084E+00
  3    3    3      Cl   17  --   2.40053619E+02  1.71909891E+01  3.39524054E-01  7.80651741E+00
  4    4    4      Cl   17  --   2.46210147E+02  1.77506570E+01  3.33667997E+00  7.82450206E+00
  5    5    5      Cl   17  --   2.24852973E+02  1.72093031E+01 -8.03526272E+00  7.74604888E+00
  6    6    6      Cl   17  --   2.42459678E+02  1.86672673E+01  7.32252635E-01  7.82387088E+00
  7    7    7      Cl   17  --   2.51878846E+02  1.82424994E+01  5.92354790E+00  7.81907947E+00
  8    8    8      Cl   17  --   2.17236763E+02  1.86715325E+01 -2.59312824E+00  7.73071319E+00
  9    9    9      Cl   17  --   2.20054331E+02  1.90392565E+01  1.63962831E+00  7.73735594E+00
  10   10   10     Cl   17  --   2.07539794E+02  1.86690987E+01 -1.34941039E-01  7.62515947E+00
  11   11   11     Cl   17  --   2.30804772E+02  1.85932867E+01 -3.50210059E+00  7.72858591E+00
  12   12   12     Cl   17  --   2.05777831E+02  1.68843248E+01  6.66803545E-01  7.61451793E+00
  13   13   13     Cl   17  --   2.26708754E+02  1.74783767E+01 -7.52332090E+00  7.74551691E+00
  14   14   14     Cl   17  --   2.31632925E+02  2.02144152E+01  2.81540995E+00  7.82057745E+00
  15   15   15     Cl   17  --   2.40462561E+02  1.77930044E+01 -1.21247543E+00  7.82368725E+00
  16   16   16     Cl   17  --   2.32208136E+02  1.75340429E+01 -1.49484608E+00  7.82319127E+00
  17   17   17     Cl   17  --   2.40388482E+02  1.72291889E+01 -1.65665392E+00  7.81275060E+00
  18   18   18     Cl   17  --   2.26202096E+02  1.79289570E+01  3.23517958E-01  7.81878607E+00
  19   19   19     Cl   17  --   2.29570022E+02  1.74365597E+01 -6.40842718E+00  7.69479240E+00
  20   20   20     Cl   17  --   2.07891435E+02  1.69696062E+01  8.37626254E-01  7.60574222E+00
  21   21   21     Cl   17  --   2.07189704E+02  1.69510100E+01  2.35632906E+00  7.60943571E+00
  22   22   22     Cl   17  --   2.05445561E+02  1.69391824E+01 -2.54984485E+00  7.60654464E+00
  23   23   23     Cl   17  --   2.56633703E+02  1.84105857E+01 -5.14704261E-01  7.79667442E+00
  24   24   24     Cl   17  --   2.07420262E+02  1.68996678E+01 -1.18353148E+00  7.60779163E+00
  25   25   25     Cl   17  --   2.13364646E+02  1.69640162E+01 -4.61707421E+00  7.62359789E+00
  26   26   26     Cl   17  --   2.34261186E+02  1.75703014E+01  3.57689484E+00  7.76364754E+00
  27   27   27     Cl   17  --   2.33471382E+02  1.81979621E+01  6.35002539E-01  7.76210486E+00
  28   28   28     Cl   17  --   2.35097378E+02  1.72776395E+01 -5.28845546E+00  7.79308490E+00
  29   29   29     Cl   17  --   2.33648626E+02  1.80198909E+01 -3.24236442E+01  7.75534169E+00
  30   30   30     Cl   17  --   2.33920689E+02  1.72767726E+01 -5.14251087E-01  7.79214664E+00
  31   31   31     Cl   17  --   2.45496009E+02  1.73831433E+01 -4.38180016E+00  7.78518599E+00
  32   32   32     Cl   17  --   2.22585956E+02  1.73501849E+01 -1.76152351E+00  7.68022298E+00
  33   33   33     Cl   17  --   2.12928332E+02  1.79714318E+01  3.70457771E-01  7.65777885E+00
  34   34   34     Cl   17  --   2.28758610E+02  1.77585370E+01 -1.71774549E+00  7.71998069E+00
  35   35   35     Cl   17  --   2.25321318E+02  1.83604217E+01 -1.30180077E+00  7.68956667E+00
  36   36   36     Cl   17  --   2.34918040E+02  1.75772824E+01 -7.73845982E-01  7.72462020E+00
  37   37   37     Ca   20  --   8.66324075E+01  1.81420761E+01  8.59250273E-01  8.42670146E+00
  38   38   38     Ca   20  --   8.68013924E+01  1.77121805E+01  6.87314196E-01  8.42242252E+00
  39   39   39     Sr   38  --   1.22875141E+02  3.71622566E+01 -2.78801359E+00  8.39330235E+00
  40   40   40     Sr   38  --   1.23045840E+02  3.47051766E+01  5.94790659E-02  8.39433691E+00
  41   41   41     Cs   55  --   2.68778433E+02  5.52059482E+01 -8.92015265E+00  8.12348066E+00
  42   42   42     Cs   55  --   2.64121566E+02  4.98604748E+01  2.42132792E+00  8.12330991E+00
  43   43   43     Cs   55  --   2.68958347E+02  5.72809209E+01  4.93330995E+00  8.11118097E+00
  44   44   44     Cs   55  --   2.67866148E+02  5.88149873E+01  3.34024541E+00  8.11017898E+00
  45   45   45     Cs   55  --   2.64080322E+02  5.44234312E+01  6.01473848E+00  8.12211685E+00
  46   46   46     Cs   55  --   2.67212824E+02  5.11954432E+01  3.74305121E+00  8.11625359E+00
  47   47   47     Cs   55  --   2.68435004E+02  5.40262330E+01  7.55715389E+00  8.10913186E+00
  48   48   48     Cs   55  --   2.69863652E+02  5.12656121E+01  4.39316950E+00  8.11085279E+00
  49   49   49     Cs   55  --   2.70330237E+02  5.30017687E+01  1.17914663E+00  8.11845271E+00
  50   50   50     Cs   55  --   2.70312877E+02  5.27167493E+01 -3.68992000E+00  8.12282853E+00
  51   51   51     Cs   55  --   2.66590916E+02  5.25539933E+01  5.17550906E+00  8.11484020E+00
  52   52   52     Cs   55  --   2.66167561E+02  8.27584258E+01  4.65924715E+01  8.11792721E+00
  53   53   53     Eu   63  --   1.26596600E+02  6.05000779E+01  6.18481952E-01  1.52671756E+01
  54   54   54     Eu   63  --   1.26654337E+02  6.31186161E+01 -2.43583750E+00  1.52646528E+01
  55   55   55     Hg   80  --   1.32575784E+02  7.25071807E+01  1.46989937E+00  1.90724665E+01
  56   56   56     Hg   80  --   1.40588194E+02  7.66535552E+01 -3.44072458E+00  1.91633235E+01
  57   57   57     Hg   80  --   1.38301824E+02  7.18609891E+01  1.58060106E-01  1.91401212E+01
  58   58   58     Hg   80  --   1.35428459E+02  7.23684763E+01  2.58660366E-01  1.90991913E+01
  59   59   59     Pb   82  --   1.57658551E+02  9.12602480E+01  8.21239507E-01  1.46707830E+01
  60   60   60     Pb   82  --   1.56550375E+02  7.38065942E+01  7.57911033E-01  1.46859485E+01
------------------------------------------------------------------------------------------------
  Sum                            1.29787861E+04  2.00253362E+03 -9.00957087E-12  5.46000005E+02
```

critic2 took 10.1 s, reading the grids included, with 16 threads (AMD EPYC).

The error bar is the size of the change in each element's mean. It covers the settings, but neither the functional nor the choice of how to divide space.

| Element | First run (e) | Lighter settings (e) | ± |
| --- | --- | --- | --- |
| Cs | +0.882 | +0.883 | 0.001 |
| Sr | +1.606 | +1.606 | 0.000 |
| Ca | +1.577 | +1.575 | 0.002 |
| Eu | +1.698 | +1.734 | 0.036 |
| Hg | +0.891 | +0.881 | 0.009 |
| Pb | +1.322 | +1.322 | 0.000 |
| Cl | -0.737 | -0.739 | 0.001 |

Hirshfeld's rule divides space otherwise. It shares the density at each point among the atoms in proportion to their free, neutral densities, and usually gives smaller charges. Here it was applied to the smooth valence density of the first run.

```
* Integrated atomic properties
# Integrable properties 1 to 4
# Id   cp   ncp   Name  Z   mult     Volume            Pop             Lap          electrons
  1    1    1      Cl   17  --   1.64389784E+02  1.70515048E+01 -1.48919772E+00  7.19207027E+00
  2    2    2      Cl   17  --   1.63298300E+02  1.70708535E+01 -1.42392551E+00  7.19984647E+00
  3    3    3      Cl   17  --   1.63730281E+02  1.75055261E+01 -1.42426728E+00  7.20247483E+00
  4    4    4      Cl   17  --   1.65270387E+02  1.69810993E+01 -1.46662091E+00  7.20757273E+00
  5    5    5      Cl   17  --   1.65269275E+02  1.70366603E+01 -1.19644744E+00  7.21821370E+00
  6    6    6      Cl   17  --   1.64616698E+02  1.83281310E+01 -1.48370511E+00  7.20890141E+00
  7    7    7      Cl   17  --   1.68866858E+02  1.72219158E+01 -1.46496461E+00  7.20055048E+00
  8    8    8      Cl   17  --   1.61112801E+02  1.83131088E+01 -1.19344503E+00  7.20231460E+00
  9    9    9      Cl   17  --   1.62205047E+02  1.81126039E+01 -1.20813512E+00  7.20661561E+00
  10   10   10     Cl   17  --   1.63180760E+02  1.80892055E+01 -8.66413859E-01  7.21921152E+00
  11   11   11     Cl   17  --   1.66462448E+02  1.76208813E+01 -1.19220096E+00  7.20890886E+00
  12   12   12     Cl   17  --   1.62772204E+02  1.68442241E+01 -8.43648537E-01  7.21590413E+00
  13   13   13     Cl   17  --   1.65620253E+02  1.71187663E+01 -1.20295950E+00  7.21523474E+00
  14   14   14     Cl   17  --   1.60994545E+02  1.69658293E+01 -1.46845200E+00  7.19531238E+00
  15   15   15     Cl   17  --   1.63999107E+02  1.75554083E+01 -1.49496678E+00  7.19143247E+00
  16   16   16     Cl   17  --   1.60749201E+02  1.68164540E+01 -1.49326280E+00  7.17910332E+00
  17   17   17     Cl   17  --   1.64234319E+02  1.69115949E+01 -1.46067820E+00  7.18732010E+00
  18   18   18     Cl   17  --   1.58982974E+02  1.69448864E+01 -1.47962539E+00  7.18136995E+00
  19   19   19     Cl   17  --   1.70941101E+02  1.69889565E+01 -1.05007809E+00  7.23019610E+00
  20   20   20     Cl   17  --   1.63572339E+02  1.67201805E+01 -8.29206410E-01  7.20708269E+00
  21   21   21     Cl   17  --   1.63320750E+02  1.68944354E+01 -8.37166792E-01  7.20933778E+00
  22   22   22     Cl   17  --   1.62359846E+02  1.69214673E+01 -8.25243475E-01  7.20681259E+00
  23   23   23     Cl   17  --   1.74468509E+02  1.71369411E+01 -1.35475931E+00  7.22436512E+00
  24   24   24     Cl   17  --   1.63639070E+02  1.68501318E+01 -8.39927528E-01  7.20851928E+00
  25   25   25     Cl   17  --   1.67134085E+02  1.69839860E+01 -8.51245272E-01  7.22882437E+00
  26   26   26     Cl   17  --   1.65406679E+02  1.73067968E+01 -1.27575305E+00  7.21293369E+00
  27   27   27     Cl   17  --   1.66121859E+02  1.72897550E+01 -1.27352928E+00  7.21431720E+00
  28   28   28     Cl   17  --   1.62613321E+02  1.68917176E+01 -1.37951180E+00  7.19680455E+00
  29   29   29     Cl   17  --   1.68497401E+02  1.71522784E+01 -1.18969886E+00  7.23735493E+00
  30   30   30     Cl   17  --   1.61799953E+02  1.76784401E+01 -1.39493503E+00  7.19524442E+00
  31   31   31     Cl   17  --   1.70497248E+02  1.74445701E+01 -1.32825934E+00  7.22090464E+00
  32   32   32     Cl   17  --   1.67638467E+02  1.68473734E+01 -1.01870382E+00  7.21951827E+00
  33   33   33     Cl   17  --   1.63771888E+02  1.67855223E+01 -9.81540577E-01  7.20635232E+00
  34   34   34     Cl   17  --   1.68111954E+02  1.72345898E+01 -1.16939873E+00  7.21362320E+00
  35   35   35     Cl   17  --   1.69600056E+02  1.76959013E+01 -1.05483677E+00  7.22419135E+00
  36   36   36     Cl   17  --   1.70532870E+02  1.72653700E+01 -1.17722285E+00  7.21643319E+00
  37   37   37     Ca   20  --   2.22725679E+02  1.99387946E+01  2.94346138E+00  9.78188346E+00
  38   38   38     Ca   20  --   2.25338838E+02  1.93438039E+01  2.92727312E+00  9.76996713E+00
  39   39   39     Sr   38  --   2.88150622E+02  3.63387884E+01  3.01108408E+00  9.70285808E+00
  40   40   40     Sr   38  --   2.84185563E+02  3.64201678E+01  3.00718015E+00  9.70347808E+00
  41   41   41     Cs   55  --   3.52077470E+02  5.28955325E+01  1.55435622E+00  8.70292693E+00
  42   42   42     Cs   55  --   3.42476113E+02  5.24277133E+01  1.55048301E+00  8.70020384E+00
  43   43   43     Cs   55  --   3.55030429E+02  5.35359861E+01  1.77420417E+00  8.74823998E+00
  44   44   44     Cs   55  --   3.55077031E+02  5.33916149E+01  1.82722466E+00  8.76157453E+00
  45   45   45     Cs   55  --   3.43890715E+02  5.25044799E+01  1.60901563E+00  8.71432312E+00
  46   46   46     Cs   55  --   3.52259153E+02  5.89135052E+01  1.73341301E+00  8.74184834E+00
  47   47   47     Cs   55  --   3.61270942E+02  5.33223609E+01  1.91392177E+00  8.78546309E+00
  48   48   48     Cs   55  --   3.68262706E+02  5.43344138E+01  1.93693852E+00  8.79543044E+00
  49   49   49     Cs   55  --   3.61754527E+02  5.32902140E+01  1.70370051E+00  8.74145585E+00
  50   50   50     Cs   55  --   3.60398337E+02  5.32988815E+01  1.62419773E+00  8.72528394E+00
  51   51   51     Cs   55  --   3.62917503E+02  5.49766668E+01  1.90828573E+00  8.79210662E+00
  52   52   52     Cs   55  --   3.57188850E+02  5.25138363E+01  1.82114567E+00  8.77158424E+00
  53   53   53     Eu   63  --   2.82360136E+02  6.06364168E+01  2.88978548E+00  1.66426077E+01
  54   54   54     Eu   63  --   2.84799646E+02  6.00597639E+01  2.91919037E+00  1.66556317E+01
  55   55   55     Hg   80  --   1.66820191E+02  7.51431727E+01  4.25823494E-01  1.95253482E+01
  56   56   56     Hg   80  --   1.72539732E+02  7.37074944E+01  3.59593496E-01  1.95581562E+01
  57   57   57     Hg   80  --   1.70843930E+02  7.42244969E+01  3.75839882E-01  1.95506750E+01
  58   58   58     Hg   80  --   1.69379637E+02  7.77210430E+01  3.93049337E-01  1.95396439E+01
  59   59   59     Pb   82  --   2.49202288E+02  7.57230019E+01  1.74665836E+00  1.55353568E+01
  60   60   60     Pb   82  --   2.44053382E+02  7.92690353E+01  1.72810796E+00  1.55487803E+01
------------------------------------------------------------------------------------------------
  Sum                            1.29787861E+04  1.95450825E+03 -1.83825577E-09  5.46000001E+02
```

critic2 took 28.8 s, reading the grids included, with 16 threads (AMD EPYC).

| Element | Valence | Mean N | Hirshfeld charge (e) | Bader charge (e) |
| --- | --- | --- | --- | --- |
| Cs | 9 | 8.748 | +0.252 | +0.882 |
| Sr | 10 | 9.703 | +0.297 | +1.606 |
| Ca | 10 | 9.776 | +0.224 | +1.577 |
| Eu | 17 | 16.649 | +0.351 | +1.698 |
| Hg | 20 | 19.543 | +0.457 | +0.891 |
| Pb | 16 | 15.542 | +0.458 | +1.322 |
| Cl | 7 | 7.208 | -0.208 | -0.737 |

The nominal charges are oxidation states that were assumed with the composition, and not calculated, so they need not be this structure's. Against them the mean Bader charges are Cs +0.88 for +1 (88%), Sr +1.61 for +2 (80%), Ca +1.58 for +2 (79%), Eu +1.70 for +2 (85%), Hg +0.89 for +2 (45%), Pb +1.32 for +2 (66%) and Cl -0.74 for -1 (74%).

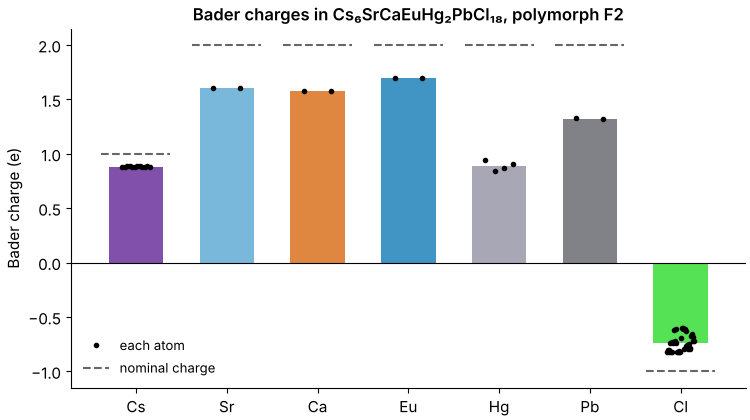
Ordering F2-1 (P1). The Bader charge of each atom (dots) and each element's mean (bars), with the assumed nominal charges (dashed).

Neighbours are pairs with no third atom in the sphere that they span, and within 1.2 times either atom's nearest distance, with each distance scaled by the two covalent radii. A contact with under a fifth of the density of the densest one between the same elements is left out, as is one whose line dips twice. Along each pair's straight line the density of all electrons was interpolated, and its least value found. That lies close to the bond critical point of an unbent bond. It is low where closed shells touch, and higher where electrons are shared. Its place divides the distance into two radii.

| Pair | Distance (Å) | In the cell | Least density (e/Å³) | First radius (Å) | Second radius (Å) |
| --- | --- | --- | --- | --- | --- |
| Hg4–Cl24 | 2.583 | 1 | 0.389 | 1.29 | 1.29 |
| Hg4–Cl33 | 2.608 | 1 | 0.367 | 1.30 | 1.30 |
| Hg1–Cl25 | 2.625 | 1 | 0.356 | 1.31 | 1.31 |
| Hg4–Cl22 | 2.628 | 1 | 0.351 | 1.31 | 1.31 |
| Hg3–Cl21 | 2.630 | 1 | 0.352 | 1.31 | 1.31 |
| Hg2–Cl20 | 2.631 | 1 | 0.351 | 1.32 | 1.32 |
| Hg3–Cl12 | 2.649 | 1 | 0.337 | 1.32 | 1.32 |
| Hg1–Cl10 | 2.654 | 1 | 0.334 | 1.33 | 1.33 |
| Hg4–Cl32 | 2.655 | 1 | 0.334 | 1.33 | 1.33 |
| Hg2–Cl22 | 2.657 | 1 | 0.331 | 1.33 | 1.33 |
| Hg3–Cl20 | 2.667 | 1 | 0.324 | 1.33 | 1.33 |
| Hg1–Cl8 | 2.677 | 1 | 0.316 | 1.34 | 1.34 |
| Hg1–Cl12 | 2.677 | 1 | 0.316 | 1.34 | 1.34 |
| Hg2–Cl21 | 2.677 | 1 | 0.317 | 1.34 | 1.34 |
| Hg1–Cl11 | 2.686 | 1 | 0.313 | 1.34 | 1.34 |
| Hg3–Cl10 | 2.698 | 1 | 0.303 | 1.35 | 1.35 |
| Hg1–Cl9 | 2.706 | 1 | 0.297 | 1.35 | 1.35 |
| Hg4–Cl25 | 2.752 | 1 | 0.269 | 1.38 | 1.38 |
| Hg2–Cl24 | 2.753 | 1 | 0.270 | 1.38 | 1.38 |
| Hg3–Cl13 | 2.758 | 1 | 0.269 | 1.38 | 1.38 |
| Hg2–Cl5 | 2.768 | 1 | 0.263 | 1.38 | 1.38 |
| Hg2–Cl19 | 2.786 | 1 | 0.256 | 1.39 | 1.39 |
| Hg3–Cl35 | 2.801 | 1 | 0.246 | 1.40 | 1.40 |
| Hg4–Cl29 | 2.884 | 1 | 0.208 | 1.44 | 1.44 |
| Eu2–Cl27 | 2.743 | 1 | 0.272 | 1.34 | 1.40 |
| Eu2–Cl26 | 2.744 | 1 | 0.271 | 1.37 | 1.37 |
| Eu1–Cl2 | 2.748 | 1 | 0.269 | 1.35 | 1.40 |
| Eu1–Cl3 | 2.755 | 1 | 0.266 | 1.35 | 1.41 |
| Eu2–Cl29 | 2.757 | 1 | 0.264 | 1.35 | 1.41 |
| Eu1–Cl31 | 2.771 | 1 | 0.256 | 1.36 | 1.41 |
| Eu1–Cl30 | 2.780 | 1 | 0.251 | 1.36 | 1.42 |
| Eu2–Cl28 | 2.780 | 1 | 0.250 | 1.36 | 1.42 |
| Eu1–Cl28 | 2.784 | 1 | 0.249 | 1.36 | 1.42 |
| Eu2–Cl30 | 2.785 | 1 | 0.248 | 1.36 | 1.42 |
| Eu1–Cl17 | 2.789 | 1 | 0.244 | 1.37 | 1.42 |
| Eu2–Cl7 | 2.814 | 1 | 0.232 | 1.38 | 1.44 |
| Pb2–Cl35 | 2.730 | 1 | 0.302 | 1.36 | 1.36 |
| Pb1–Cl19 | 2.773 | 1 | 0.278 | 1.39 | 1.39 |
| Pb2–Cl34 | 2.794 | 1 | 0.267 | 1.40 | 1.40 |
| Pb1–Cl34 | 2.805 | 1 | 0.260 | 1.40 | 1.40 |
| Pb2–Cl33 | 2.812 | 1 | 0.254 | 1.41 | 1.41 |
| Pb1–Cl36 | 2.814 | 1 | 0.256 | 1.41 | 1.41 |
| Pb2–Cl36 | 2.815 | 1 | 0.257 | 1.41 | 1.41 |
| Pb2–Cl32 | 2.854 | 1 | 0.236 | 1.43 | 1.43 |
| Pb1–Cl26 | 2.868 | 1 | 0.232 | 1.43 | 1.43 |
| Pb1–Cl27 | 2.868 | 1 | 0.232 | 1.43 | 1.43 |
| Pb1–Cl23 | 2.914 | 1 | 0.212 | 1.46 | 1.46 |
| Pb2–Cl31 | 2.977 | 1 | 0.188 | 1.49 | 1.49 |
| Ca1–Cl5 | 2.656 | 1 | 0.222 | 1.22 | 1.43 |
| Ca2–Cl14 | 2.666 | 1 | 0.218 | 1.23 | 1.44 |
| Ca2–Cl13 | 2.668 | 1 | 0.215 | 1.23 | 1.44 |
| Ca2–Cl18 | 2.679 | 1 | 0.210 | 1.23 | 1.45 |
| Ca1–Cl18 | 2.680 | 1 | 0.210 | 1.23 | 1.45 |
| Ca2–Cl15 | 2.684 | 1 | 0.209 | 1.23 | 1.45 |
| Ca2–Cl16 | 2.691 | 1 | 0.205 | 1.24 | 1.45 |
| Ca1–Cl1 | 2.692 | 1 | 0.206 | 1.24 | 1.45 |
| Ca1–Cl8 | 2.696 | 1 | 0.200 | 1.24 | 1.46 |
| Ca1–Cl9 | 2.703 | 1 | 0.198 | 1.24 | 1.46 |
| Ca1–Cl16 | 2.708 | 1 | 0.197 | 1.25 | 1.46 |
| Ca2–Cl17 | 2.762 | 1 | 0.175 | 1.27 | 1.49 |
| Sr2–Cl4 | 2.805 | 1 | 0.209 | 1.35 | 1.46 |
| Sr2–Cl14 | 2.808 | 1 | 0.206 | 1.35 | 1.46 |
| Sr1–Cl6 | 2.812 | 1 | 0.205 | 1.35 | 1.46 |
| Sr2–Cl6 | 2.812 | 1 | 0.206 | 1.35 | 1.46 |
| Sr1–Cl4 | 2.816 | 1 | 0.203 | 1.35 | 1.46 |
| Sr2–Cl15 | 2.822 | 1 | 0.199 | 1.35 | 1.47 |
| Sr1–Cl1 | 2.827 | 1 | 0.196 | 1.36 | 1.47 |
| Sr1–Cl3 | 2.841 | 1 | 0.193 | 1.36 | 1.48 |
| Sr1–Cl23 | 2.841 | 1 | 0.192 | 1.36 | 1.48 |
| Sr2–Cl11 | 2.841 | 1 | 0.188 | 1.36 | 1.48 |
| Sr1–Cl2 | 2.842 | 1 | 0.192 | 1.36 | 1.48 |
| Sr2–Cl7 | 2.903 | 1 | 0.168 | 1.39 | 1.51 |
| Cs1–Cl6 | 3.451 | 1 | 0.079 | 1.76 | 1.69 |
| Cs9–Cl34 | 3.452 | 1 | 0.078 | 1.76 | 1.69 |
| Cs10–Cl4 | 3.453 | 1 | 0.078 | 1.76 | 1.69 |
| Cs1–Cl26 | 3.461 | 1 | 0.077 | 1.77 | 1.70 |
| Cs10–Cl36 | 3.463 | 1 | 0.077 | 1.77 | 1.70 |
| Cs2–Cl14 | 3.466 | 1 | 0.076 | 1.77 | 1.70 |
| Cs10–Cl27 | 3.469 | 1 | 0.076 | 1.77 | 1.70 |
| Cs1–Cl15 | 3.490 | 1 | 0.073 | 1.78 | 1.71 |
| Cs2–Cl16 | 3.508 | 1 | 0.071 | 1.79 | 1.72 |
| Cs6–Cl6 | 3.521 | 1 | 0.068 | 1.80 | 1.73 |
| Cs5–Cl9 | 3.530 | 1 | 0.068 | 1.80 | 1.73 |
| Cs12–Cl33 | 3.539 | 1 | 0.067 | 1.80 | 1.73 |
| Cs10–Cl2 | 3.540 | 1 | 0.066 | 1.81 | 1.73 |
| Cs9–Cl3 | 3.542 | 1 | 0.066 | 1.81 | 1.74 |
| Cs2–Cl30 | 3.543 | 1 | 0.065 | 1.81 | 1.74 |
| Cs9–Cl32 | 3.546 | 1 | 0.066 | 1.81 | 1.74 |
| Cs5–Cl2 | 3.547 | 1 | 0.065 | 1.81 | 1.74 |
| Cs8–Cl34 | 3.556 | 1 | 0.064 | 1.81 | 1.74 |
| Cs11–Cl27 | 3.557 | 1 | 0.063 | 1.81 | 1.74 |
| Cs5–Cl18 | 3.562 | 1 | 0.064 | 1.82 | 1.75 |
| Cs6–Cl10 | 3.566 | 1 | 0.063 | 1.82 | 1.75 |
| Cs12–Cl24 | 3.567 | 1 | 0.063 | 1.82 | 1.75 |
| Cs2–Cl3 | 3.578 | 1 | 0.061 | 1.82 | 1.75 |
| Cs5–Cl4 | 3.583 | 1 | 0.061 | 1.83 | 1.76 |
| Cs1–Cl28 | 3.584 | 1 | 0.061 | 1.83 | 1.76 |
| Cs11–Cl20 | 3.588 | 1 | 0.060 | 1.83 | 1.76 |
| Cs12–Cl26 | 3.592 | 1 | 0.059 | 1.83 | 1.76 |
| Cs8–Cl12 | 3.599 | 1 | 0.059 | 1.84 | 1.76 |
| Cs12–Cl19 | 3.617 | 1 | 0.057 | 1.84 | 1.77 |
| Cs9–Cl29 | 3.618 | 1 | 0.058 | 1.85 | 1.77 |
| Cs9–Cl30 | 3.622 | 1 | 0.056 | 1.85 | 1.77 |
| Cs11–Cl22 | 3.634 | 1 | 0.055 | 1.85 | 1.78 |
| Cs11–Cl21 | 3.638 | 1 | 0.055 | 1.86 | 1.78 |
| Cs6–Cl12 | 3.639 | 1 | 0.055 | 1.86 | 1.78 |
| Cs8–Cl10 | 3.639 | 1 | 0.055 | 1.86 | 1.78 |
| Cs3–Cl21 | 3.653 | 1 | 0.053 | 1.86 | 1.79 |
| Cs12–Cl28 | 3.658 | 1 | 0.052 | 1.87 | 1.79 |
| Cs6–Cl13 | 3.660 | 1 | 0.053 | 1.87 | 1.79 |
| Cs5–Cl8 | 3.666 | 1 | 0.052 | 1.87 | 1.80 |
| Cs11–Cl36 | 3.668 | 1 | 0.051 | 1.87 | 1.80 |
| Cs2–Cl1 | 3.669 | 1 | 0.052 | 1.87 | 1.80 |
| Cs3–Cl14 | 3.670 | 1 | 0.052 | 1.87 | 1.80 |
| Cs10–Cl23 | 3.676 | 1 | 0.052 | 1.87 | 1.80 |
| Cs4–Cl22 | 3.679 | 1 | 0.051 | 1.88 | 1.80 |
| Cs6–Cl8 | 3.679 | 1 | 0.051 | 1.88 | 1.80 |
| Cs10–Cl31 | 3.694 | 1 | 0.050 | 1.88 | 1.81 |
| Cs11–Cl24 | 3.696 | 1 | 0.049 | 1.88 | 1.81 |
| Cs4–Cl18 | 3.698 | 1 | 0.049 | 1.89 | 1.81 |
| Cs1–Cl17 | 3.700 | 1 | 0.049 | 1.89 | 1.81 |
| Cs1–Cl7 | 3.701 | 1 | 0.049 | 1.89 | 1.81 |
| Cs7–Cl8 | 3.705 | 1 | 0.048 | 1.89 | 1.82 |
| Cs7–Cl33 | 3.706 | 1 | 0.048 | 1.89 | 1.82 |
| Cs5–Cl11 | 3.711 | 1 | 0.048 | 1.89 | 1.82 |
| Cs3–Cl20 | 3.715 | 1 | 0.047 | 1.89 | 1.82 |
| Cs6–Cl11 | 3.716 | 1 | 0.047 | 1.90 | 1.82 |
| Cs8–Cl25 | 3.716 | 1 | 0.047 | 1.90 | 1.82 |
| Cs12–Cl22 | 3.719 | 1 | 0.046 | 1.90 | 1.82 |
| Cs3–Cl13 | 3.726 | 1 | 0.047 | 1.90 | 1.83 |
| Cs9–Cl31 | 3.731 | 1 | 0.046 | 1.90 | 1.83 |
| Cs5–Cl1 | 3.733 | 1 | 0.046 | 1.90 | 1.83 |
| Cs12–Cl32 | 3.740 | 1 | 0.046 | 1.91 | 1.83 |
| Cs3–Cl5 | 3.741 | 1 | 0.045 | 1.91 | 1.83 |
| Cs8–Cl35 | 3.745 | 1 | 0.045 | 1.91 | 1.84 |
| Cs6–Cl9 | 3.747 | 1 | 0.045 | 1.91 | 1.84 |
| Cs8–Cl21 | 3.748 | 1 | 0.044 | 1.91 | 1.84 |
| Cs4–Cl5 | 3.751 | 1 | 0.044 | 1.91 | 1.84 |
| Cs7–Cl25 | 3.752 | 1 | 0.044 | 1.91 | 1.84 |
| Cs2–Cl17 | 3.755 | 1 | 0.044 | 1.92 | 1.84 |
| Cs7–Cl5 | 3.763 | 1 | 0.043 | 1.92 | 1.84 |
| Cs5–Cl16 | 3.764 | 1 | 0.044 | 1.92 | 1.84 |
| Cs11–Cl35 | 3.765 | 1 | 0.043 | 1.92 | 1.84 |
| Cs4–Cl24 | 3.766 | 1 | 0.043 | 1.92 | 1.85 |
| Cs11–Cl19 | 3.766 | 1 | 0.043 | 1.92 | 1.85 |
| Cs3–Cl12 | 3.768 | 1 | 0.043 | 1.92 | 1.85 |
| Cs4–Cl25 | 3.778 | 1 | 0.042 | 1.93 | 1.85 |
| Cs8–Cl20 | 3.783 | 1 | 0.041 | 1.93 | 1.85 |
| Cs7–Cl9 | 3.786 | 1 | 0.041 | 1.93 | 1.86 |
| Cs12–Cl29 | 3.800 | 1 | 0.041 | 1.94 | 1.86 |
| Cs12–Cl29 | 3.801 | 1 | 0.040 | 1.94 | 1.86 |
| Cs3–Cl10 | 3.802 | 1 | 0.040 | 1.94 | 1.86 |
| Cs7–Cl24 | 3.807 | 1 | 0.039 | 1.94 | 1.87 |
| Cs7–Cl25 | 3.811 | 1 | 0.039 | 1.94 | 1.87 |
| Cs7–Cl10 | 3.811 | 1 | 0.039 | 1.94 | 1.87 |
| Cs4–Cl5 | 3.813 | 1 | 0.040 | 1.94 | 1.87 |
| Cs4–Cl21 | 3.825 | 1 | 0.038 | 1.95 | 1.87 |
| Cs11–Cl19 | 3.826 | 1 | 0.038 | 1.95 | 1.87 |
| Cs2–Cl17 | 3.827 | 1 | 0.039 | 1.95 | 1.88 |
| Cs10–Cl7 | 3.827 | 1 | 0.039 | 1.95 | 1.88 |
| Cs4–Cl20 | 3.829 | 1 | 0.038 | 1.95 | 1.88 |
| Cs8–Cl35 | 3.829 | 1 | 0.038 | 1.95 | 1.88 |
| Cs7–Cl35 | 3.833 | 1 | 0.038 | 1.95 | 1.88 |
| Cs4–Cl9 | 3.834 | 1 | 0.038 | 1.96 | 1.88 |
| Cs3–Cl16 | 3.839 | 1 | 0.037 | 1.96 | 1.88 |
| Cs6–Cl15 | 3.843 | 1 | 0.037 | 1.96 | 1.88 |
| Cs3–Cl13 | 3.848 | 1 | 0.037 | 1.96 | 1.89 |
| Cs2–Cl18 | 3.851 | 1 | 0.037 | 1.96 | 1.89 |
| Cs4–Cl13 | 3.852 | 1 | 0.037 | 1.96 | 1.89 |
| Cs5–Cl1 | 3.853 | 1 | 0.037 | 1.97 | 1.89 |
| Cs3–Cl11 | 3.854 | 1 | 0.036 | 1.97 | 1.89 |
| Cs6–Cl11 | 3.856 | 1 | 0.036 | 1.97 | 1.89 |
| Cs9–Cl31 | 3.869 | 1 | 0.036 | 1.97 | 1.90 |
| Cs1–Cl7 | 3.876 | 1 | 0.035 | 1.98 | 1.90 |
| Cs7–Cl12 | 3.877 | 1 | 0.034 | 1.98 | 1.90 |
| Cs8–Cl32 | 3.877 | 1 | 0.035 | 1.98 | 1.90 |
| Cs2–Cl15 | 3.878 | 1 | 0.036 | 1.98 | 1.90 |
| Cs1–Cl23 | 3.886 | 1 | 0.035 | 1.98 | 1.90 |
| Cs7–Cl22 | 3.889 | 1 | 0.034 | 1.98 | 1.91 |
| Cs10–Cl23 | 3.889 | 1 | 0.035 | 1.98 | 1.91 |
| Cs11–Cl29 | 3.892 | 1 | 0.034 | 1.98 | 1.91 |
| Cs4–Cl8 | 3.894 | 1 | 0.034 | 1.99 | 1.91 |
| Cs9–Cl33 | 3.909 | 1 | 0.033 | 1.99 | 1.92 |
| Cs7–Cl32 | 3.961 | 1 | 0.030 | 2.02 | 1.94 |
| Cs8–Cl19 | 3.974 | 1 | 0.029 | 2.03 | 1.95 |
| Cs4–Cl16 | 3.983 | 1 | 0.029 | 2.03 | 1.95 |
| Cs12–Cl31 | 4.000 | 1 | 0.028 | 2.04 | 1.96 |
| Cs9–Cl23 | 4.011 | 1 | 0.028 | 2.05 | 1.97 |
| Cs2–Cl7 | 4.014 | 1 | 0.027 | 2.05 | 1.97 |
| Cs3–Cl18 | 4.030 | 1 | 0.026 | 2.02 | 2.02 |
| Cs6–Cl1 | 4.043 | 1 | 0.026 | 2.02 | 2.02 |
| Cs5–Cl17 | 4.044 | 1 | 0.026 | 2.06 | 1.98 |
| Cs1–Cl14 | 4.097 | 1 | 0.024 | 2.05 | 2.05 |
| Cs8–Cl33 | 4.148 | 1 | 0.021 | 2.07 | 2.07 |
| Cs3–Cl15 | 4.260 | 1 | 0.018 | 2.13 | 2.13 |
| Cs6–Hg3 | 4.396 | 1 | 0.022 | 2.15 | 2.24 |
| Cs8–Hg1 | 4.420 | 1 | 0.022 | 2.17 | 2.25 |
| Cs11–Hg3 | 4.468 | 1 | 0.021 | 2.19 | 2.28 |
| Cs3–Hg2 | 4.478 | 1 | 0.020 | 2.19 | 2.28 |
| Cs4–Hg4 | 4.487 | 1 | 0.020 | 2.20 | 2.29 |
| Cs12–Hg2 | 4.490 | 1 | 0.021 | 2.20 | 2.29 |
| Cs3–Hg3 | 4.562 | 1 | 0.019 | 2.19 | 2.37 |

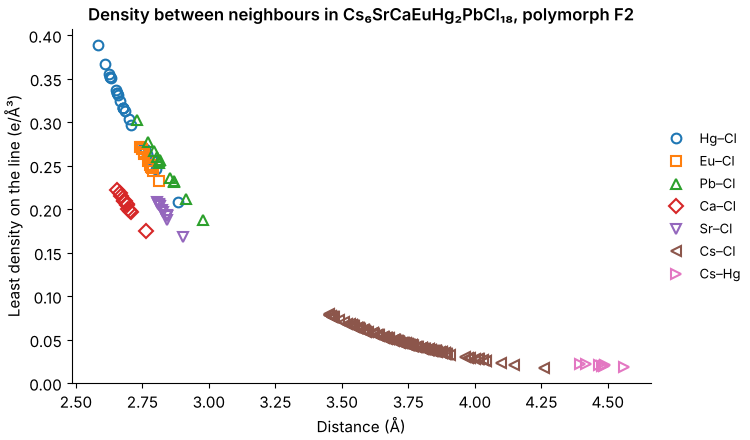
Ordering F2-1 (P1). The least electron density on the straight line between each pair of neighbours, against their distance.

This is the density in e/Å³ along the densest contact of each pair of elements, against the share of the way from the first atom to the second.

| Share | Hg–Cl, 2.58 Å | Eu–Cl, 2.74 Å | Pb–Cl, 2.73 Å | Ca–Cl, 2.66 Å | Sr–Cl, 2.80 Å | Cs–Cl, 3.45 Å | Cs–Hg, 4.40 Å |
| --- | --- | --- | --- | --- | --- | --- | --- |
| 0.15 | 27.7 | 24.3 | 24.3 | 6.14 | 9.68 | 9.34 | 3.05 |
| 0.20 | 12.1 | 6.98 | 10.5 | 4.2 | 3.72 | 2.55 | 1.21 |
| 0.25 | 5.6 | 3.36 | 4.36 | 2.32 | 2.2 | 1.27 | 0.568 |
| 0.30 | 2.55 | 1.8 | 1.87 | 1.13 | 1.22 | 0.713 | 0.242 |
| 0.35 | 1.24 | 0.933 | 0.898 | 0.548 | 0.637 | 0.376 | 0.0994 |
| 0.40 | 0.679 | 0.5 | 0.502 | 0.299 | 0.344 | 0.195 | 0.0438 |
| 0.45 | 0.45 | 0.314 | 0.342 | 0.224 | 0.226 | 0.109 | 0.0254 |
| 0.50 | 0.389 | 0.272 | 0.302 | 0.244 | 0.213 | 0.0797 | 0.0224 |
| 0.55 | 0.432 | 0.325 | 0.346 | 0.333 | 0.274 | 0.0912 | 0.028 |
| 0.60 | 0.567 | 0.465 | 0.471 | 0.497 | 0.41 | 0.144 | 0.0432 |
| 0.65 | 0.806 | 0.708 | 0.697 | 0.76 | 0.646 | 0.26 | 0.0793 |
| 0.70 | 1.16 | 1.08 | 1.05 | 1.14 | 1.01 | 0.488 | 0.172 |
| 0.75 | 1.6 | 1.57 | 1.51 | 1.62 | 1.5 | 0.895 | 0.446 |
| 0.80 | 2.07 | 2.05 | 1.99 | 2.09 | 2 | 1.5 | 1.39 |
| 0.85 | 4.54 | 3.64 | 3.65 | 4.09 | 3.37 | 2.15 | 5.12 |

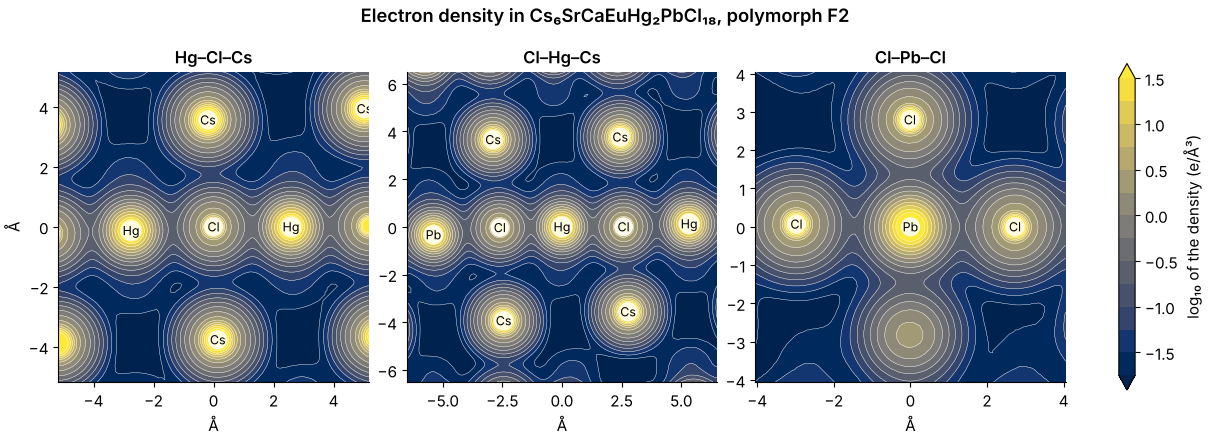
Ordering F2-1 (P1). The density of all electrons in planes through Hg–Cl–Cs, Cl–Hg–Cs and Cl–Pb–Cl, with contours a quarter of a decade apart. Atoms within 0.35 Å of a plane are labelled.

The electron localisation function, ELF, is near 1 where electrons pair, 0.5 in a uniform gas, and near 0 between closed shells. It was found from the smooth valence orbitals, as the mean of the two spins', on a grid of 48×80×126 points, so it is only qualitative near a nucleus, and means nothing inside the cores. These are its values along the same lines.

| Share | Hg–Cl | Eu–Cl | Pb–Cl | Ca–Cl | Sr–Cl | Cs–Cl | Cs–Hg |
| --- | --- | --- | --- | --- | --- | --- | --- |
| 0.25 | 0.56 | 0.79 | 0.19 | 0.86 | 0.88 | 0.90 | 0.88 |
| 0.30 | 0.48 | 0.74 | 0.32 | 0.77 | 0.85 | 0.88 | 0.76 |
| 0.35 | 0.37 | 0.61 | 0.40 | 0.44 | 0.66 | 0.80 | 0.41 |
| 0.40 | 0.25 | 0.33 | 0.32 | 0.14 | 0.29 | 0.51 | 0.06 |
| 0.45 | 0.18 | 0.13 | 0.20 | 0.08 | 0.09 | 0.14 | 0.01 |
| 0.50 | 0.22 | 0.13 | 0.22 | 0.20 | 0.12 | 0.04 | 0.01 |
| 0.55 | 0.40 | 0.35 | 0.40 | 0.55 | 0.39 | 0.10 | 0.02 |
| 0.60 | 0.64 | 0.68 | 0.64 | 0.78 | 0.71 | 0.41 | 0.05 |
| 0.65 | 0.78 | 0.83 | 0.78 | 0.84 | 0.84 | 0.73 | 0.10 |
| 0.70 | 0.82 | 0.87 | 0.84 | 0.86 | 0.87 | 0.84 | 0.19 |
| 0.75 | 0.81 | 0.86 | 0.84 | 0.85 | 0.87 | 0.88 | 0.29 |

| Pair | Mean ELF where the density is least |
| --- | --- |
| Hg–Cl | 0.18 |
| Eu–Cl | 0.11 |
| Pb–Cl | 0.18 |
| Ca–Cl | 0.08 |
| Sr–Cl | 0.09 |
| Cs–Cl | 0.03 |
| Cs–Hg | 0.01 |

Its maxima above 0.6 that lie over 0.45 Å from every nucleus mark bonding pairs, lone pairs, or the closed outer shell of an anion or a cation. One this close to a heavy atom can lie inside its core. In a void with almost no density the function is unreliable. Those over 0.5 Å beyond the nearest atom's covalent radius aren't listed. This is the highest beside each site.

| Nearest site | ELF | Fractional position | Distance (Å) | Next nearest | Its distance (Å) |
| --- | --- | --- | --- | --- | --- |
| Cs1 | 0.91 | 0.333 0.125 0.413 | 0.88 | Cl6 | 3.10 |
| Cs9 | 0.91 | 0.021 0.562 0.627 | 0.89 | Cl29 | 3.18 |
| Cs10 | 0.91 | 0.625 0.875 0.508 | 0.91 | Cl4 | 3.10 |
| Cs2 | 0.91 | 0.812 0.338 0.389 | 0.89 | Cl30 | 3.23 |
| Cs12 | 0.91 | 0.604 0.325 0.714 | 0.92 | Cl19 | 3.18 |
| Cs5 | 0.91 | 0.417 0.675 0.286 | 0.89 | Cl4 | 3.21 |
| Cs11 | 0.91 | 0.042 0.150 0.778 | 0.89 | Cl19 | 3.22 |
| Cs6 | 0.91 | 0.958 0.838 0.151 | 0.89 | Cl12 | 2.91 |
| Cs8 | 0.91 | 0.396 0.912 0.929 | 0.90 | Cl10 | 2.93 |
| Cs3 | 0.91 | 0.542 0.162 0.119 | 0.91 | Cl13 | 3.11 |
| Cs7 | 0.91 | 0.688 0.588 0.968 | 0.90 | Cl25 | 3.12 |
| Cs4 | 0.91 | 0.292 0.338 0.040 | 0.90 | Cl5 | 3.10 |
| Cl24 | 0.90 | 0.833 0.425 0.881 | 0.81 | Hg4 | 2.78 |
| Cl22 | 0.90 | 0.333 0.362 0.913 | 0.76 | Hg2 | 2.75 |
| Cl20 | 0.90 | 0.708 0.075 0.944 | 0.79 | Hg2 | 2.75 |
| Cl21 | 0.90 | 0.292 0.175 0.984 | 0.79 | Hg3 | 2.76 |
| Cl12 | 0.90 | 0.646 0.862 0.000 | 0.81 | Hg1 | 2.78 |
| Cl10 | 0.90 | 0.125 0.825 0.024 | 0.77 | Hg1 | 2.77 |
| Cl33 | 0.90 | 0.521 0.562 0.802 | 0.79 | Hg4 | 2.81 |
| Cl25 | 0.90 | 0.354 0.675 0.944 | 0.79 | Hg1 | 2.76 |
| Cl32 | 0.89 | 0.062 0.675 0.817 | 0.80 | Hg4 | 2.81 |
| Cl34 | 0.89 | 0.375 0.800 0.714 | 0.79 | Cs9 | 2.72 |
| Cl35 | 0.89 | 0.875 0.825 0.897 | 0.81 | Hg3 | 2.87 |
| Cl36 | 0.89 | 0.938 0.912 0.667 | 0.78 | Cs10 | 2.71 |
| Cl19 | 0.89 | 0.479 0.188 0.778 | 0.81 | Cs12 | 2.81 |
| Sr2 | 0.89 | 0.729 0.975 0.317 | 0.70 | Cl15 | 2.44 |
| Cl26 | 0.89 | 0.271 0.175 0.579 | 0.76 | Cs1 | 2.76 |
| Sr1 | 0.89 | 0.979 0.712 0.405 | 0.71 | Cl4 | 2.45 |
| Cl27 | 0.89 | 0.771 0.075 0.675 | 0.82 | Cs11 | 2.85 |
| Cl11 | 0.89 | 0.542 0.925 0.190 | 0.78 | Sr2 | 2.82 |
| Cl8 | 0.89 | 0.729 0.675 0.127 | 0.78 | Ca1 | 2.77 |
| Cl30 | 0.89 | 0.062 0.400 0.492 | 0.78 | Cs2 | 2.80 |
| Cl28 | 0.89 | 0.583 0.338 0.587 | 0.78 | Cs12 | 2.95 |
| Cl2 | 0.89 | 0.417 0.650 0.405 | 0.78 | Cs5 | 2.81 |
| Cl9 | 0.89 | 0.062 0.612 0.087 | 0.79 | Ca1 | 2.76 |
| Cl3 | 0.89 | 0.917 0.575 0.508 | 0.79 | Cs9 | 2.78 |
| Cl13 | 0.89 | 0.021 0.138 0.119 | 0.80 | Hg3 | 2.82 |
| Cl5 | 0.89 | 0.750 0.425 0.024 | 0.78 | Ca1 | 2.83 |
| Cl6 | 0.89 | 0.229 0.912 0.325 | 0.80 | Cs6 | 2.84 |
| Cl4 | 0.89 | 0.729 0.825 0.413 | 0.80 | Cs10 | 2.75 |
| Cl29 | 0.88 | 0.167 0.388 0.714 | 0.80 | Hg4 | 2.86 |
| Cl14 | 0.88 | 0.562 0.162 0.254 | 0.79 | Ca2 | 2.88 |
| Cl31 | 0.88 | 0.500 0.612 0.627 | 0.82 | Cs9 | 2.93 |
| Cl15 | 0.88 | 0.062 0.100 0.325 | 0.80 | Cs1 | 2.74 |
| Cl23 | 0.88 | 0.312 0.850 0.548 | 0.81 | Cs10 | 2.95 |
| Cl18 | 0.88 | 0.500 0.438 0.206 | 0.80 | Ca1 | 2.75 |
| Cl16 | 0.88 | 0.979 0.362 0.238 | 0.77 | Cs2 | 2.75 |

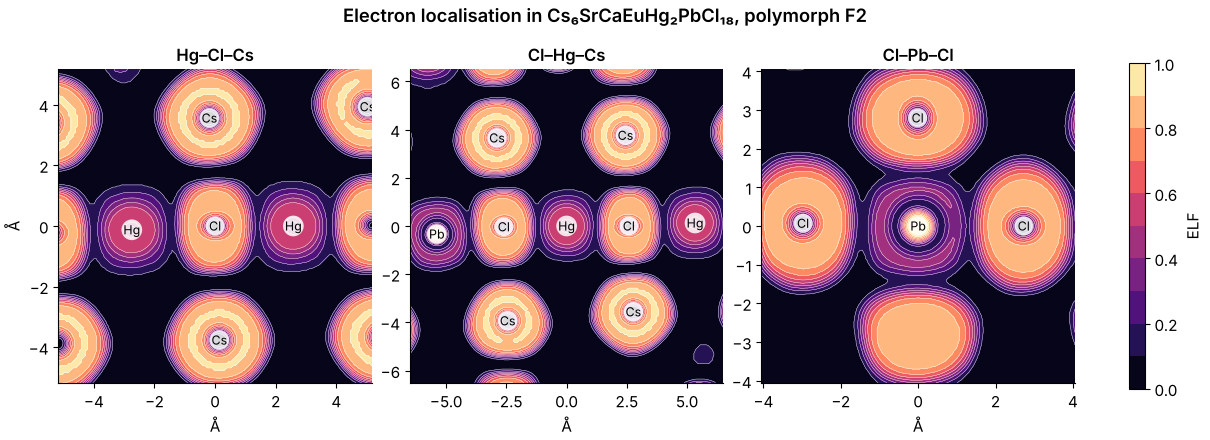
Ordering F2-1 (P1). The electron localisation function of the valence electrons in planes through Hg–Cl–Cs, Cl–Hg–Cs and Cl–Pb–Cl. Atoms within 0.35 Å of a plane are labelled, and values inside their cores mean nothing. Any specks or ragged edges where the density is low are numerical noise.

VASP averages an electron's electrostatic energy in the smooth density over a small sphere round each nucleus. Between atoms of one element, a lower energy tends to bind the core electrons more tightly. It isn't a core level, which also feels exchange and correlation, and the true shape of the atom's own shells inside its sphere. So calculated core levels can split by more or less. These are VASP's values in eV, with the atoms in order of atomic number.

```
 average (electrostatic) potential at core
       1-150.9191       2-150.9038       3-150.8869       4-150.8497       5-150.9714
       6-150.8180       7-151.0102       8-151.0887       9-151.0833      10-151.3228
      11-151.1094      12-151.3332      13-150.9824      14-150.8584      15-150.9456
      16-151.0153      17-151.0178      18-150.9469      19-151.1351      20-151.4499
      21-151.4336      22-151.4319      23-150.9327      24-151.4463      25-151.2011
      26-150.9585      27-151.0039      28-150.9766      29-150.9316      30-150.9823
      31-151.0373      32-151.2519      33-151.3016      34-151.1748      35-151.2052
      36-151.1465      37-101.1991      38-101.1640      39 -62.7501      40 -62.8478
      41 -75.6122      42 -75.5744      43 -75.6720      44 -75.6778      45 -75.5512
      46 -75.5874      47 -75.6738      48 -75.6727      49 -75.6508      50 -75.5961
      51 -75.6099      52 -75.5910      53 -93.3984      54 -93.3806      55 -98.4261
      56 -98.3714      57 -98.3999      58 -98.4635      59 -59.1207      60 -59.2435
```

| Site | Energy at the core (eV) | Below the element's mean (eV) | Madelung potential of the Bader charges (V) | Of the nominal charges (V) |
| --- | --- | --- | --- | --- |
| Cs1 | -75.612 | -0.01 | -5.86 | -8.21 |
| Cs2 | -75.574 | -0.05 | -5.97 | -8.13 |
| Cs3 | -75.672 | +0.05 | -6.33 | -6.43 |
| Cs4 | -75.678 | +0.06 | -6.38 | -6.22 |
| Cs5 | -75.551 | -0.07 | -6.14 | -7.56 |
| Cs6 | -75.587 | -0.04 | -6.32 | -6.95 |
| Cs7 | -75.674 | +0.05 | -6.46 | -6.37 |
| Cs8 | -75.673 | +0.05 | -6.45 | -6.52 |
| Cs9 | -75.651 | +0.03 | -5.99 | -8.00 |
| Cs10 | -75.596 | -0.03 | -5.92 | -8.10 |
| Cs11 | -75.610 | -0.01 | -6.40 | -6.85 |
| Cs12 | -75.591 | -0.03 | -6.22 | -7.52 |
| Sr1 | -62.750 | -0.05 | -12.26 | -16.39 |
| Sr2 | -62.848 | +0.05 | -12.17 | -15.90 |
| Ca1 | -101.199 | +0.02 | -12.85 | -16.12 |
| Ca2 | -101.164 | -0.02 | -12.98 | -16.63 |
| Eu1 | -93.398 | +0.01 | -12.97 | -17.31 |
| Eu2 | -93.381 | -0.01 | -12.92 | -17.16 |
| Hg1 | -98.426 | +0.01 | -9.51 | -15.88 |
| Hg2 | -98.371 | -0.04 | -8.62 | -15.29 |
| Hg3 | -98.400 | -0.02 | -8.84 | -15.35 |
| Hg4 | -98.463 | +0.05 | -9.13 | -16.11 |
| Pb1 | -59.121 | -0.06 | -10.67 | -15.98 |
| Pb2 | -59.243 | +0.06 | -10.45 | -15.50 |
| Cl1 | -150.919 | -0.17 | +7.24 | +8.24 |
| Cl2 | -150.904 | -0.18 | +7.16 | +7.30 |
| Cl3 | -150.887 | -0.20 | +7.16 | +7.12 |
| Cl4 | -150.850 | -0.24 | +7.25 | +7.80 |
| Cl5 | -150.971 | -0.11 | +5.86 | +9.56 |
| Cl6 | -150.818 | -0.27 | +7.19 | +7.90 |
| Cl7 | -151.010 | -0.07 | +7.33 | +7.36 |
| Cl8 | -151.089 | 0.00 | +5.83 | +9.28 |
| Cl9 | -151.083 | 0.00 | +5.94 | +9.30 |
| Cl10 | -151.323 | +0.24 | +4.42 | +9.80 |
| Cl11 | -151.109 | +0.02 | +5.77 | +8.83 |
| Cl12 | -151.333 | +0.25 | +4.33 | +9.78 |
| Cl13 | -150.982 | -0.10 | +5.87 | +9.34 |
| Cl14 | -150.858 | -0.23 | +7.18 | +8.27 |
| Cl15 | -150.946 | -0.14 | +7.30 | +8.30 |
| Cl16 | -151.015 | -0.07 | +7.35 | +8.90 |
| Cl17 | -151.018 | -0.07 | +7.27 | +7.55 |
| Cl18 | -150.947 | -0.14 | +7.24 | +8.86 |
| Cl19 | -151.135 | +0.05 | +5.24 | +8.87 |
| Cl20 | -151.450 | +0.36 | +4.28 | +10.13 |
| Cl21 | -151.434 | +0.35 | +4.32 | +10.14 |
| Cl22 | -151.432 | +0.35 | +4.30 | +9.78 |
| Cl23 | -150.933 | -0.15 | +6.79 | +7.59 |
| Cl24 | -151.446 | +0.36 | +4.40 | +9.79 |
| Cl25 | -151.201 | +0.12 | +4.34 | +9.51 |
| Cl26 | -150.958 | -0.13 | +6.60 | +7.38 |
| Cl27 | -151.004 | -0.08 | +6.55 | +7.62 |
| Cl28 | -150.977 | -0.11 | +7.13 | +6.95 |
| Cl29 | -150.932 | -0.15 | +6.09 | +7.91 |
| Cl30 | -150.982 | -0.10 | +7.14 | +6.87 |
| Cl31 | -151.037 | -0.05 | +6.87 | +7.54 |
| Cl32 | -151.252 | +0.17 | +5.30 | +8.90 |
| Cl33 | -151.302 | +0.22 | +5.01 | +8.80 |
| Cl34 | -151.175 | +0.09 | +5.85 | +8.18 |
| Cl35 | -151.205 | +0.12 | +5.20 | +9.19 |
| Cl36 | -151.147 | +0.06 | +5.97 | +8.15 |

The Madelung potentials are Ewald sums over point charges at the other nuclei. A higher one binds electrons more tightly, but it leaves out the atom's own charge and the shapes of its neighbours, so it need not follow small shifts. Their energy, E = ½ Σ qV, is -3.45 eV per atom with the Bader charges and -6.51 with the nominal ones.

### Means over the orderings

The weights are scaled to add to one: 0.548 and 0.452. The spread is the weighted standard deviation.

| Element | Bader charge (e) | Spread between orderings (e) | Volume (Å³) |
| --- | --- | --- | --- |
| Cs | +0.882 | 0.001 | 39.83 |
| Sr | +1.606 | 0.000 | 18.22 |
| Ca | +1.581 | 0.003 | 12.90 |
| Eu | +1.697 | 0.001 | 18.89 |
| Hg | +0.891 | 0.001 | 20.26 |
| Pb | +1.320 | 0.001 | 23.13 |
| Cl | -0.738 | 0.000 | 34.10 |

| Pair | Distance (Å) | Least density (e/Å³) | Orderings that have it |
| --- | --- | --- | --- |
| Hg–Cl | 2.694 | 0.312 | F2-161 (P1) and F2-1 (P1) |
| Eu–Cl | 2.776 | 0.253 | F2-161 (P1) and F2-1 (P1) |
| Pb–Cl | 2.832 | 0.248 | F2-161 (P1) and F2-1 (P1) |
| Ca–Cl | 2.699 | 0.202 | F2-161 (P1) and F2-1 (P1) |
| Sr–Cl | 2.834 | 0.195 | F2-161 (P1) and F2-1 (P1) |
| Cs–Cl | 3.752 | 0.047 | F2-161 (P1) and F2-1 (P1) |
| Cs–Hg | 4.457 | 0.021 | F2-161 (P1) and F2-1 (P1) |
| Cs–Pb | 4.537 | 0.017 | F2-161 (P1) |

## Thermal expansion and heat capacity of polymorph F2

The phonons here are calculated in the learned interatomic potential that was used for the structure search.

A harmonic crystal doesn't expand. A real one does because its frequencies change with strain, so that straining it can lower the phonons' free energy at the cost of some elastic energy. Two routes are taken. The first expands to first order about the static structure, which gives every direction. The second finds the least of the free energy over several volumes, which also gives the bulk modulus against temperature, but it keeps the static shape of the cell at each volume. Neither includes the change of frequency that the phonons' own amplitudes bring.

Polymorph F2 is an ensemble of orderings. The values are for ordering F2-161 (P1, 60 atoms), ordering F2-1 (P1, 60 atoms) and ordering F2-392 (P1, 60 atoms), which stand for 47%, 39% and 13% of its weight at 300 K, each for itself and for any uncalculated orderings that are assigned to it. Its values are their averages with those weights, scaled to add up to one, at every temperature, and a spread is their weighted standard deviation. Each is a periodic ordering, so disorder within a crystal isn't included.

### Ordering F2-161

The ordering (P1, 60 atoms) was taken from DFT and relaxed again in the learned potential, since phonons need a structure at rest in the forces that are used. Its volume went from 32.345 to 32.076 Å³ per atom, a change of −0.8%, and the furthest that an atom moved within the cell was 0.363 Å. The conventional cell is then a = 7.529, b = 13.268 and c = 20.575 Å, with α = 79.3°, β = 79.8° and γ = 74.0°.

The force constants come from moving each of the 60 atoms of the primitive cell by ±0.02 Å along three axes, in a supercell of 300 atoms whose shortest repeat is 22.6 Å. On a mesh of 12×6×4 wave vectors, which avoids Γ, the frequencies reach 10.41 THz and average 3.20 THz. The lowest is 0.10 THz, so none is imaginary.

The mesh's modes are spread as follows, per atom of the crystal. Each mode is divided among the elements by their shares of its kinetic energy.

| Frequency (THz) | All | Cl | Ca | Sr | Cs | Eu | Hg | Pb |
| --- | --- | --- | --- | --- | --- | --- | --- | --- |
| 0.00 to 0.35 | 0.0059 | 0.0016 | 0.0001 | 0.0002 | 0.0022 | 0.0003 | 0.0010 | 0.0005 |
| 0.35 to 0.69 | 0.1060 | 0.0353 | 0.0005 | 0.0018 | 0.0502 | 0.0032 | 0.0095 | 0.0055 |
| 0.69 to 1.04 | 0.2777 | 0.0679 | 0.0010 | 0.0029 | 0.1631 | 0.0062 | 0.0253 | 0.0113 |
| 1.04 to 1.39 | 0.2975 | 0.0548 | 0.0013 | 0.0042 | 0.1737 | 0.0081 | 0.0415 | 0.0137 |
| 1.39 to 1.74 | 0.2509 | 0.1124 | 0.0014 | 0.0040 | 0.0821 | 0.0104 | 0.0315 | 0.0091 |
| 1.74 to 2.08 | 0.2341 | 0.1373 | 0.0018 | 0.0031 | 0.0469 | 0.0099 | 0.0263 | 0.0089 |
| 2.08 to 2.43 | 0.2411 | 0.1593 | 0.0016 | 0.0054 | 0.0301 | 0.0129 | 0.0178 | 0.0140 |
| 2.43 to 2.78 | 0.2488 | 0.1775 | 0.0019 | 0.0067 | 0.0217 | 0.0114 | 0.0159 | 0.0137 |
| 2.78 to 3.12 | 0.2295 | 0.1824 | 0.0018 | 0.0082 | 0.0151 | 0.0061 | 0.0074 | 0.0086 |
| 3.12 to 3.47 | 0.1828 | 0.1531 | 0.0022 | 0.0065 | 0.0088 | 0.0033 | 0.0046 | 0.0043 |
| 3.47 to 3.82 | 0.1411 | 0.1183 | 0.0021 | 0.0061 | 0.0039 | 0.0043 | 0.0036 | 0.0027 |
| 3.82 to 4.17 | 0.0470 | 0.0320 | 0.0027 | 0.0059 | 0.0003 | 0.0037 | 0.0011 | 0.0013 |
| 4.17 to 4.51 | 0.0738 | 0.0452 | 0.0075 | 0.0119 | 0.0006 | 0.0059 | 0.0013 | 0.0015 |
| 4.51 to 4.86 | 0.0640 | 0.0351 | 0.0083 | 0.0123 | 0.0004 | 0.0058 | 0.0006 | 0.0015 |
| 4.86 to 5.21 | 0.0331 | 0.0260 | 0.0029 | 0.0019 | 0.0002 | 0.0009 | 0.0002 | 0.0010 |
| 5.21 to 5.55 | 0.0167 | 0.0141 | 0.0013 | 0.0005 | 0.0001 | 0.0001 | 0.0002 | 0.0004 |
| 5.55 to 5.90 | 0.0426 | 0.0357 | 0.0039 | 0.0011 | 0.0001 | 0.0006 | 0.0007 | 0.0005 |
| 5.90 to 6.25 | 0.0556 | 0.0439 | 0.0079 | 0.0021 | 0.0001 | 0.0006 | 0.0005 | 0.0004 |
| 6.25 to 6.60 | 0.0431 | 0.0376 | 0.0030 | 0.0013 | 0.0000 | 0.0004 | 0.0005 | 0.0002 |
| 6.60 to 6.94 | 0.0544 | 0.0466 | 0.0023 | 0.0028 | 0.0000 | 0.0021 | 0.0003 | 0.0001 |
| 6.94 to 7.29 | 0.0853 | 0.0655 | 0.0115 | 0.0054 | 0.0001 | 0.0022 | 0.0004 | 0.0001 |
| 7.29 to 7.64 | 0.0435 | 0.0347 | 0.0060 | 0.0015 | 0.0001 | 0.0005 | 0.0006 | 0.0001 |
| 7.64 to 7.98 | 0.0608 | 0.0492 | 0.0073 | 0.0026 | 0.0001 | 0.0007 | 0.0007 | 0.0001 |
| 7.98 to 8.33 | 0.0679 | 0.0549 | 0.0096 | 0.0012 | 0.0001 | 0.0002 | 0.0018 | 0.0002 |
| 8.33 to 8.68 | 0.0469 | 0.0373 | 0.0077 | 0.0003 | 0.0001 | 0.0001 | 0.0012 | 0.0001 |
| 8.68 to 9.03 | 0.0167 | 0.0134 | 0.0018 | 0.0001 | 0.0000 | 0.0000 | 0.0014 | 0.0000 |
| 9.03 to 9.37 | 0.0167 | 0.0159 | 0.0002 | 0.0000 | 0.0000 | 0.0000 | 0.0005 | 0.0000 |
| 10.07 to 10.41 | 0.0167 | 0.0130 | 0.0000 | 0.0000 | 0.0000 | 0.0000 | 0.0037 | 0.0000 |

#### Heat capacity and entropy

With x = hν/kT, a mode adds k·x²eˣ/(eˣ − 1)² to the heat capacity, k[x/(eˣ − 1) − ln(1 − e⁻ˣ)] to the entropy, and hν/2 + kT ln(1 − e⁻ˣ) to the free energy. These are averaged over the mesh, and given per atom. The mean square frequency is 15.45 THz², which corresponds to a Debye temperature of (h/k)·√(5⟨ν²⟩/3) = 244 K.

| T (K) | Free energy (meV) | Energy (meV) | Entropy (k) | Cv (k) | Cv (J/(g K)) |
| --- | --- | --- | --- | --- | --- |
| 0 | 19.87 | 19.87 | 0.0000 | 0.0000 | 0.0000 |
| 30 | 19.26 | 21.02 | 0.6814 | 1.0847 | 0.1164 |
| 40 | 18.52 | 22.11 | 1.0426 | 1.4281 | 0.1533 |
| 50 | 17.47 | 23.46 | 1.3910 | 1.6925 | 0.1817 |
| 75 | 13.61 | 27.63 | 2.1691 | 2.1351 | 0.2292 |
| 100 | 8.21 | 32.53 | 2.8226 | 2.3998 | 0.2576 |
| 125 | 1.52 | 37.90 | 3.3774 | 2.5666 | 0.2755 |
| 150 | −6.29 | 43.55 | 3.8557 | 2.6759 | 0.2872 |
| 200 | −24.67 | 55.39 | 4.6449 | 2.8022 | 0.3008 |
| 250 | −46.09 | 67.62 | 5.2780 | 2.8681 | 0.3079 |
| 300 | −70.00 | 80.06 | 5.8046 | 2.9063 | 0.3120 |
| 350 | −96.00 | 92.64 | 6.2545 | 2.9301 | 0.3145 |
| 400 | −123.81 | 105.30 | 6.6469 | 2.9460 | 0.3162 |
| 450 | −153.22 | 118.02 | 6.9946 | 2.9570 | 0.3174 |
| 500 | −184.04 | 130.78 | 7.3065 | 2.9650 | 0.3183 |
| 600 | −249.40 | 156.38 | 7.8481 | 2.9755 | 0.3194 |
| 700 | −319.06 | 182.05 | 8.3073 | 2.9819 | 0.3201 |
| 800 | −392.40 | 207.76 | 8.7058 | 2.9861 | 0.3206 |
| 900 | −468.97 | 233.51 | 9.0577 | 2.9890 | 0.3209 |
| 1000 | −548.40 | 259.28 | 9.3727 | 2.9910 | 0.3211 |

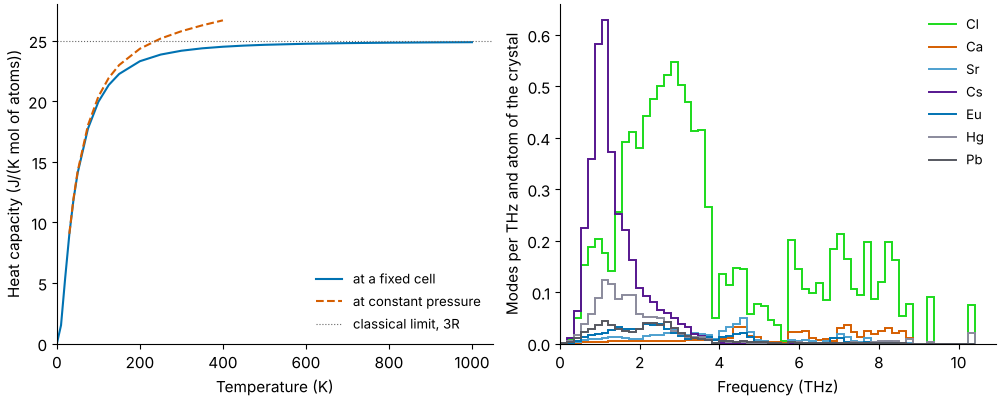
The lattice's heat capacity in ordering F2-161 (left), and the density of the phonons from which it comes, divided among the elements by their shares of each mode's kinetic energy (right). The curve at constant pressure ends before the strain from warming passes 1.7% in the mean or 3% in one direction.

#### Stiffness

The cell was strained by ±0.6% in each of the six Voigt directions, with shears as engineering strains, and its atoms were relaxed each time. x, y and z are the Cartesian axes in which the conventional cell's unit vectors are a = (1.000, −0.004, −0.003), b = (0.279, 0.960, 0.000), c = (0.180, 0.142, 0.973). Stresses are in GPa, and positive in tension.

| Strain | xx | yy | zz | yz | xz | xy | Energy (meV/atom) | Largest shift (Å) |
| --- | --- | --- | --- | --- | --- | --- | --- | --- |
| +xx | 0.182 | 0.102 | 0.101 | 0.003 | 0.001 | −0.002 | 0.112 | 0.027 |
| −xx | −0.191 | −0.108 | −0.105 | −0.004 | −0.001 | 0.003 | 0.116 | 0.026 |
| +yy | 0.103 | 0.176 | 0.117 | −0.007 | 0.006 | 0.005 | 0.107 | 0.040 |
| −yy | −0.108 | −0.184 | −0.121 | 0.004 | −0.006 | −0.005 | 0.112 | 0.035 |
| +zz | 0.100 | 0.114 | 0.226 | −0.021 | 0.006 | 0.003 | 0.139 | 0.037 |
| −zz | −0.107 | −0.123 | −0.233 | 0.020 | −0.008 | −0.004 | 0.139 | 0.044 |
| +yz | 0.002 | −0.006 | −0.021 | 0.046 | 0.002 | 0.003 | 0.028 | 0.044 |
| −yz | −0.004 | 0.005 | 0.021 | −0.048 | −0.003 | −0.003 | 0.031 | 0.039 |
| +xz | 0.000 | 0.006 | 0.007 | 0.002 | 0.049 | 0.015 | 0.032 | 0.016 |
| −xz | −0.002 | −0.006 | −0.007 | −0.003 | −0.050 | −0.015 | 0.032 | 0.017 |
| +xy | −0.003 | 0.005 | 0.003 | 0.003 | 0.015 | 0.075 | 0.047 | 0.018 |
| −xy | 0.002 | −0.005 | −0.005 | −0.003 | −0.015 | −0.074 | 0.046 | 0.018 |

Each column of the stiffness is the difference between two such stresses over 0.012. So C₁₁ = (0.182 − (−0.191))/0.012 = 31.1 GPa. Making the matrix symmetric and giving it the relaxed structure's symmetry changes no entry by more than 0.1 GPa.

| C (GPa) | xx | yy | zz | yz | xz | xy |
| --- | --- | --- | --- | --- | --- | --- |
| xx | 31.1 | 17.5 | 17.2 | 0.6 | 0.2 | −0.4 |
| yy | 17.5 | 30.1 | 19.8 | −0.9 | 1.0 | 0.8 |
| zz | 17.2 | 19.8 | 38.2 | −3.5 | 1.1 | 0.6 |
| yz | 0.6 | −0.9 | −3.5 | 7.9 | 0.4 | 0.5 |
| xz | 0.2 | 1.0 | 1.1 | 0.4 | 8.3 | 2.5 |
| xy | −0.4 | 0.8 | 0.6 | 0.5 | 2.5 | 12.4 |

Its least eigenvalue is 6.8 GPa, so it resists every strain. Its inverse is the compliance S, and one over the sum of S's upper left nine entries is the static bulk modulus under even pressure, 22.7 GPa.

#### Grüneisen parameters

The force constants were calculated again in each of the twelve strained cells. A mode with eigenvector e and angular frequency ω then has γᵢ = −⟨e|∂D/∂εᵢ|e⟩/(2ω²) = −∂ln ω/∂εᵢ, where D is the dynamical matrix, and its volume parameter is the mean of γ along x, y and z. The optical modes at Γ are these. Modes within 0.005 THz share their mean. No separate long-range electric term is added to the phonons, so the splitting of longitudinal from transverse optical modes is missing at Γ and rough near it.

| Mode | THz | Mostly | γ xx | γ yy | γ zz | γ volume |
| --- | --- | --- | --- | --- | --- | --- |
| 4 | 0.44 | Cs 44% | 2.68 | 8.55 | −8.89 | 0.78 |
| 5 | 0.49 | Cs 50% | 1.04 | 7.30 | −3.67 | 1.56 |
| 6 | 0.54 | Cs 52% | 1.68 | 4.22 | −3.33 | 0.86 |
| 7 | 0.59 | Cs 51% | 1.09 | 3.50 | −0.39 | 1.40 |
| 8 | 0.64 | Cs 45% | 1.48 | 1.56 | −1.29 | 0.58 |
| 9 | 0.68 | Cs 54% | −0.11 | 2.53 | 2.42 | 1.61 |
| 10 | 0.73 | Cs 53% | 2.88 | 6.30 | −1.65 | 2.51 |
| 11 | 0.74 | Cs 58% | 2.27 | 4.84 | 1.72 | 2.94 |
| 12 | 0.75 | Cs 55% | 1.78 | −0.24 | 0.34 | 0.63 |
| 13 | 0.80 | Cs 54% | −0.24 | 2.28 | 0.23 | 0.75 |
| 14 | 0.83 | Cs 56% | 2.55 | 0.00 | −1.92 | 0.21 |
| 15 | 0.86 | Cs 55% | 0.98 | 1.78 | 1.96 | 1.57 |
| 16 | 0.88 | Cs 56% | 2.64 | 1.53 | −0.73 | 1.14 |
| 17 | 0.89 | Cs 52% | 4.66 | 2.29 | 0.04 | 2.33 |
| 18 | 0.91 | Cs 62% | 5.40 | 1.57 | −0.27 | 2.23 |
| 19 | 0.92 | Cs 53% | 8.71 | 1.31 | −0.85 | 3.06 |
| 20 | 0.96 | Cs 62% | 2.11 | 0.25 | 1.12 | 1.16 |
| 21 | 0.97 | Cs 71% | 2.25 | 1.80 | 3.05 | 2.36 |
| 22 | 0.98 | Cs 69% | 4.34 | 2.39 | −0.08 | 2.22 |
| 23 | 1.01 | Cs 72% | 3.61 | 1.72 | 1.57 | 2.30 |
| 24 | 1.03 | Cs 67% | 4.76 | 1.99 | 0.79 | 2.51 |
| 25 | 1.04 | Cs 72% | 4.03 | 1.75 | 1.40 | 2.39 |
| 26 | 1.06 | Cs 73% | 4.96 | 1.63 | 1.04 | 2.54 |
| 27 | 1.08 | Cs 75% | 6.27 | 0.53 | 1.25 | 2.69 |
| 28 | 1.10 | Cs 79% | 5.66 | 1.13 | 1.45 | 2.75 |
| 29 | 1.12 | Cs 54% | 1.25 | 1.42 | 2.60 | 1.76 |
| 30 | 1.13 | Cs 73% | 3.46 | 1.61 | 1.67 | 2.25 |
| 31 | 1.16 | Cs 55% | 3.92 | 0.45 | 2.94 | 2.44 |
| 32 | 1.17 | Cs 65% | 3.48 | 2.16 | 1.95 | 2.53 |
| 33 | 1.18 | Cs 62% | 2.79 | 1.38 | 3.11 | 2.43 |
| 34 | 1.19 | Cs 51% | 1.78 | 1.64 | 2.21 | 1.87 |
| 35 | 1.22 | Cs 53% | 2.22 | 1.53 | 1.97 | 1.91 |
| 36 | 1.23 | Cs 60% | 2.21 | 1.10 | 2.06 | 1.79 |
| 37 | 1.25 | Cs 48% | 2.51 | 1.47 | 1.82 | 1.94 |
| 38 | 1.26 | Cs 52% | 1.94 | 2.75 | 1.69 | 2.13 |
| 39 | 1.29 | Cs 43% | 2.14 | 1.18 | 1.80 | 1.71 |
| 40 | 1.34 | Cs 44% | 4.37 | 2.26 | 1.95 | 2.86 |
| 41 | 1.38 | Cs 45% | 2.92 | 2.31 | 2.03 | 2.42 |
| 42 | 1.40 | Cs 39% | 2.93 | 2.19 | 1.78 | 2.30 |
| 43 | 1.43 | Cs 39% | 2.45 | 1.25 | 3.13 | 2.27 |
| 44 | 1.48 | Cl 45% | 3.68 | 2.23 | 1.86 | 2.59 |
| 45 | 1.49 | Cs 46% | 3.49 | 2.73 | 1.55 | 2.59 |
| 46 | 1.50 | Cs 55% | 3.49 | 2.73 | 1.55 | 2.59 |
| 47 | 1.52 | Cs 48% | 3.88 | 2.54 | 0.98 | 2.46 |
| 48 | 1.55 | Cl 52% | 3.41 | 2.66 | 1.57 | 2.55 |
| 49 | 1.57 | Cl 49% | 3.26 | 3.46 | 2.79 | 3.17 |
| 50 | 1.59 | Cl 56% | 3.72 | 2.70 | 0.91 | 2.44 |
| 51 | 1.62 | Cl 55% | 3.02 | 2.98 | 1.23 | 2.41 |
| 52 | 1.63 | Cl 53% | 2.88 | 2.45 | 0.72 | 2.02 |
| 53 | 1.67 | Cl 58% | 4.75 | 1.52 | 1.76 | 2.68 |
| 54 | 1.67 | Cl 50% | 3.75 | 2.36 | 1.32 | 2.47 |
| 55 | 1.69 | Cl 43% | 2.88 | 1.87 | 1.16 | 1.97 |
| 56 | 1.72 | Cl 47% | 3.37 | 1.66 | 0.47 | 1.84 |
| 57 | 1.74 | Cl 63% | 3.63 | 2.61 | 1.12 | 2.45 |
| 58 | 1.75 | Cl 54% | 3.10 | 2.83 | 1.55 | 2.49 |
| 59 | 1.77 | Cl 50% | 3.17 | 2.14 | 1.04 | 2.12 |
| 60 | 1.77 | Cl 57% | 3.63 | 1.73 | 0.23 | 1.86 |
| 61 | 1.80 | Cl 74% | 3.32 | 2.15 | 0.54 | 2.00 |
| 62 | 1.83 | Cl 62% | 3.31 | 2.01 | 1.64 | 2.32 |
| 63 | 1.84 | Cl 67% | 3.19 | 1.75 | 0.44 | 1.79 |
| 64 | 1.87 | Cl 57% | 2.81 | 1.46 | 1.08 | 1.78 |
| 65 | 1.91 | Cl 63% | 3.76 | 1.93 | 1.77 | 2.49 |
| 66 | 1.95 | Cl 60% | 3.04 | 1.91 | 0.51 | 1.82 |
| 67 | 1.97 | Cl 45% | 2.71 | 2.32 | 1.43 | 2.15 |
| 68 | 1.98 | Cl 64% | 2.96 | 2.88 | 1.21 | 2.35 |
| 69 | 1.99 | Cl 62% | 4.04 | 1.74 | 0.81 | 2.20 |
| 70 | 2.04 | Cl 73% | 2.97 | 1.00 | 0.74 | 1.57 |
| 71 | 2.07 | Cl 68% | 2.00 | 1.03 | 0.68 | 1.24 |
| 72 | 2.11 | Cl 69% | 2.36 | 0.42 | 0.94 | 1.24 |
| 73 | 2.13 | Cl 68% | 2.83 | 2.00 | 0.79 | 1.88 |
| 74 | 2.14 | Cl 59% | 2.34 | 0.98 | 1.58 | 1.63 |
| 75 | 2.17 | Cl 41% | 1.25 | 1.02 | 3.76 | 2.01 |
| 76 | 2.19 | Cl 54% | 2.23 | 1.82 | 0.80 | 1.62 |
| 77 | 2.21 | Cl 66% | 2.61 | 1.76 | 1.16 | 1.84 |
| 78 | 2.22 | Cl 68% | 2.54 | 1.71 | 1.52 | 1.92 |
| 79 | 2.25 | Cl 63% | 2.31 | 1.65 | 1.01 | 1.66 |
| 80 | 2.29 | Cl 53% | 2.13 | 1.63 | 1.50 | 1.75 |
| 81 | 2.30 | Cl 65% | 2.13 | 1.63 | 1.50 | 1.75 |
| 82 | 2.34 | Cl 55% | 2.67 | 2.12 | 1.66 | 2.15 |
| 83 | 2.35 | Cl 67% | 2.68 | 1.21 | 2.06 | 1.98 |
| 84 | 2.36 | Cl 57% | 1.55 | 1.41 | 1.65 | 1.54 |
| 85 | 2.39 | Cl 60% | 1.31 | 0.82 | 1.62 | 1.25 |
| 86 | 2.43 | Cl 57% | 1.39 | 1.00 | 2.20 | 1.53 |
| 87 | 2.44 | Cl 72% | 2.57 | 1.91 | 1.39 | 1.96 |
| 88 | 2.45 | Cl 56% | 1.82 | 2.04 | 0.86 | 1.57 |
| 89 | 2.47 | Cl 78% | 2.24 | 1.72 | 2.77 | 2.24 |
| 90 | 2.48 | Cl 72% | 2.10 | 1.78 | 1.86 | 1.91 |
| 91 | 2.54 | Cl 66% | 1.75 | 1.47 | 2.12 | 1.78 |
| 92 | 2.56 | Cl 71% | 2.30 | 1.83 | 2.02 | 2.05 |
| 93 | 2.58 | Cl 64% | 2.17 | 1.65 | 2.09 | 1.97 |
| 94 | 2.62 | Cl 77% | 1.89 | 1.25 | 1.83 | 1.66 |
| 95 | 2.65 | Cl 76% | 2.14 | 0.79 | 1.45 | 1.46 |
| 96 | 2.67 | Cl 72% | 1.86 | 1.66 | 2.17 | 1.90 |
| 97 | 2.68 | Cl 65% | 2.05 | 1.56 | 1.91 | 1.84 |
| 98 | 2.71 | Cl 69% | 1.53 | 1.29 | 1.12 | 1.31 |
| 99 | 2.77 | Cl 72% | 2.06 | 1.54 | 1.15 | 1.58 |
| 100 | 2.77 | Cl 81% | 2.06 | 1.54 | 1.15 | 1.58 |
| 101 | 2.79 | Cl 75% | 2.14 | 1.94 | 1.37 | 1.82 |
| 102 | 2.81 | Cl 74% | 1.79 | 1.49 | 1.64 | 1.64 |
| 103 | 2.84 | Cl 74% | 1.79 | 1.08 | 1.04 | 1.31 |
| 104 | 2.85 | Cl 81% | 1.95 | 1.65 | 1.30 | 1.63 |
| 105 | 2.88 | Cl 79% | 2.28 | 1.88 | 1.77 | 1.98 |
| 106 | 2.89 | Cl 85% | 1.88 | 1.84 | 1.24 | 1.66 |
| 107 | 2.89 | Cl 76% | 1.88 | 1.84 | 1.24 | 1.66 |
| 108 | 2.97 | Cl 73% | 2.34 | 2.16 | 2.05 | 2.18 |
| 109 | 2.99 | Cl 84% | 2.09 | 1.75 | 1.85 | 1.89 |
| 110 | 3.02 | Cl 75% | 2.57 | 1.91 | 0.97 | 1.82 |
| 111 | 3.05 | Cl 83% | 2.22 | 1.52 | 1.55 | 1.76 |
| 112 | 3.08 | Cl 81% | 2.53 | 2.35 | 1.23 | 2.03 |
| 113 | 3.09 | Cl 87% | 2.19 | 1.75 | 1.27 | 1.74 |
| 114 | 3.12 | Cl 83% | 1.89 | 1.46 | 0.99 | 1.45 |
| 115 | 3.17 | Cl 90% | 1.87 | 1.65 | 1.38 | 1.63 |
| 116 | 3.22 | Cl 85% | 2.09 | 1.92 | 1.22 | 1.74 |
| 117 | 3.23 | Cl 90% | 1.78 | 1.37 | 1.40 | 1.52 |
| 118 | 3.25 | Cl 90% | 1.77 | 1.47 | 1.80 | 1.68 |
| 119 | 3.27 | Cl 90% | 1.83 | 1.65 | 1.15 | 1.54 |
| 120 | 3.31 | Cl 87% | 2.15 | 1.28 | 1.83 | 1.75 |
| 121 | 3.35 | Cl 77% | 1.61 | 1.69 | 1.11 | 1.47 |
| 122 | 3.41 | Cl 89% | 1.65 | 1.65 | 1.45 | 1.58 |
| 123 | 3.41 | Cl 88% | 1.65 | 1.65 | 1.45 | 1.58 |
| 124 | 3.48 | Cl 87% | 1.74 | 1.35 | 1.72 | 1.60 |
| 125 | 3.50 | Cl 84% | 1.30 | 1.20 | 1.62 | 1.37 |
| 126 | 3.52 | Cl 85% | 1.85 | 1.39 | 1.54 | 1.59 |
| 127 | 3.55 | Cl 76% | 2.07 | 1.98 | 0.96 | 1.67 |
| 128 | 3.58 | Cl 91% | 1.53 | 1.23 | 1.61 | 1.46 |
| 129 | 3.62 | Cl 83% | 1.75 | 1.46 | 1.23 | 1.48 |
| 130 | 3.68 | Cl 70% | 1.83 | 1.66 | 0.70 | 1.40 |
| 131 | 3.72 | Cl 91% | 1.99 | 1.71 | 0.43 | 1.38 |
| 132 | 3.77 | Cl 79% | 1.42 | 1.02 | 1.48 | 1.30 |
| 133 | 3.80 | Cl 62% | 1.58 | 1.22 | 0.49 | 1.10 |
| 134 | 3.96 | Cl 81% | 1.29 | 0.98 | 1.20 | 1.16 |
| 135 | 3.99 | Cl 83% | 2.32 | 1.53 | 1.01 | 1.62 |
| 136 | 4.17 | Cl 58% | 1.22 | 1.38 | 1.51 | 1.37 |
| 137 | 4.21 | Cl 67% | 1.75 | 1.09 | 0.87 | 1.23 |
| 138 | 4.27 | Cl 53% | 1.32 | 1.12 | 1.09 | 1.18 |
| 139 | 4.35 | Cl 58% | 1.26 | 1.07 | 0.99 | 1.11 |
| 140 | 4.44 | Cl 56% | 1.29 | 1.54 | 1.51 | 1.45 |
| 141 | 4.50 | Cl 50% | 0.90 | 1.18 | 0.90 | 0.99 |
| 142 | 4.55 | Cl 65% | 1.00 | 1.24 | 1.57 | 1.27 |
| 143 | 4.61 | Cl 62% | 0.84 | 0.93 | 0.99 | 0.92 |
| 144 | 4.68 | Cl 50% | 1.40 | 0.81 | 0.24 | 0.82 |
| 145 | 4.97 | Cl 77% | 0.49 | 1.13 | 0.37 | 0.66 |
| 146 | 5.12 | Cl 75% | 0.66 | 0.86 | 1.98 | 1.17 |
| 147 | 5.27 | Cl 86% | 1.24 | 1.85 | 1.85 | 1.65 |
| 148 | 5.77 | Cl 75% | 0.18 | 0.31 | 1.67 | 0.72 |
| 149 | 5.83 | Cl 74% | 0.77 | 1.25 | 1.84 | 1.29 |
| 150 | 5.87 | Cl 88% | 0.74 | 1.33 | 2.33 | 1.46 |
| 151 | 5.95 | Cl 76% | −0.16 | 0.32 | 2.46 | 0.87 |
| 152 | 6.02 | Cl 89% | 0.60 | 1.34 | 3.03 | 1.66 |
| 153 | 6.19 | Cl 92% | 0.92 | 1.60 | 3.12 | 1.88 |
| 154 | 6.28 | Cl 65% | 0.99 | 1.11 | 1.90 | 1.33 |
| 155 | 6.39 | Cl 96% | 1.55 | 1.59 | 1.18 | 1.44 |
| 156 | 6.57 | Cl 94% | 1.78 | 1.70 | 1.54 | 1.67 |
| 157 | 6.61 | Cl 91% | 0.96 | 1.52 | 2.72 | 1.73 |
| 158 | 6.81 | Cl 91% | 1.45 | 1.68 | 0.92 | 1.35 |
| 159 | 6.93 | Cl 81% | 1.21 | 1.65 | 1.68 | 1.51 |
| 160 | 6.98 | Cl 82% | 1.29 | 1.48 | 1.52 | 1.43 |
| 161 | 7.01 | Cl 82% | 0.90 | 1.58 | 2.08 | 1.52 |
| 162 | 7.07 | Cl 79% | 0.89 | 1.21 | 2.06 | 1.39 |
| 163 | 7.08 | Cl 72% | 0.65 | 1.15 | 2.49 | 1.43 |
| 164 | 7.21 | Cl 74% | 0.85 | 1.07 | 2.09 | 1.34 |
| 165 | 7.39 | Cl 62% | 1.42 | 1.52 | 1.03 | 1.33 |
| 166 | 7.47 | Cl 73% | 0.79 | 0.98 | 0.93 | 0.90 |
| 167 | 7.65 | Cl 83% | 0.64 | 0.85 | 1.49 | 0.99 |
| 168 | 7.76 | Cl 91% | 0.85 | 1.02 | 1.31 | 1.06 |
| 169 | 7.84 | Cl 87% | 0.49 | 0.90 | 1.42 | 0.94 |
| 170 | 7.87 | Cl 89% | 0.45 | 0.51 | 0.27 | 0.41 |
| 171 | 7.98 | Cl 64% | 1.45 | 1.50 | 0.80 | 1.25 |
| 172 | 8.05 | Cl 73% | 0.72 | 0.89 | 0.73 | 0.78 |
| 173 | 8.17 | Cl 94% | 0.82 | 0.72 | 1.14 | 0.90 |
| 174 | 8.31 | Cl 71% | 1.24 | 0.98 | 0.58 | 0.93 |
| 175 | 8.34 | Cl 91% | 0.36 | 0.54 | 0.35 | 0.42 |
| 176 | 8.43 | Cl 88% | 0.71 | 0.69 | −0.47 | 0.31 |
| 177 | 8.61 | Cl 63% | 1.69 | 1.17 | 1.01 | 1.29 |
| 178 | 8.76 | Cl 83% | 0.83 | 0.63 | −0.50 | 0.32 |
| 179 | 9.28 | Cl 96% | 0.07 | −0.28 | −0.84 | −0.35 |
| 180 | 10.38 | Cl 78% | −0.56 | −1.24 | −1.81 | −1.21 |

Over the whole mesh, with the branches numbered by frequency at each wave vector:

| Branch | Range (THz) | Mean γ | Its standard deviation | Heat capacity at 300 K (k) | Mostly |
| --- | --- | --- | --- | --- | --- |
| 1 | 0.10 to 0.57 | 1.20 | 1.09 | 0.993 | Cs 41% |
| 2 | 0.11 to 0.60 | 1.35 | 0.77 | 0.999 | Cs 43% |
| 3 | 0.27 to 0.66 | 1.23 | 0.73 | 0.999 | Cs 46% |
| 4 | 0.40 to 0.69 | 1.34 | 0.62 | 0.999 | Cs 48% |
| 5 | 0.48 to 0.72 | 1.19 | 0.68 | 0.999 | Cs 49% |
| 6 | 0.52 to 0.74 | 1.44 | 0.60 | 0.999 | Cs 52% |
| 7 | 0.57 to 0.76 | 1.60 | 0.52 | 0.999 | Cs 52% |
| 8 | 0.63 to 0.79 | 1.63 | 0.47 | 0.999 | Cs 53% |
| 9 | 0.66 to 0.82 | 1.54 | 0.47 | 0.999 | Cs 53% |
| 10 | 0.69 to 0.84 | 1.60 | 0.42 | 0.999 | Cs 53% |
| 11 | 0.71 to 0.86 | 1.74 | 0.44 | 0.999 | Cs 54% |
| 12 | 0.74 to 0.89 | 1.77 | 0.38 | 0.999 | Cs 55% |
| 13 | 0.78 to 0.91 | 1.92 | 0.43 | 0.998 | Cs 56% |
| 14 | 0.80 to 0.92 | 1.96 | 0.51 | 0.998 | Cs 59% |
| 15 | 0.84 to 0.94 | 1.95 | 0.45 | 0.998 | Cs 60% |
| 16 | 0.85 to 0.96 | 1.97 | 0.38 | 0.998 | Cs 60% |
| 17 | 0.88 to 0.99 | 2.14 | 0.37 | 0.998 | Cs 62% |
| 18 | 0.90 to 1.00 | 2.23 | 0.35 | 0.998 | Cs 61% |
| 19 | 0.92 to 1.02 | 2.24 | 0.30 | 0.998 | Cs 63% |
| 20 | 0.94 to 1.03 | 2.21 | 0.31 | 0.998 | Cs 62% |
| 21 | 0.95 to 1.04 | 2.20 | 0.31 | 0.998 | Cs 63% |
| 22 | 0.97 to 1.06 | 2.24 | 0.25 | 0.998 | Cs 63% |
| 23 | 0.99 to 1.07 | 2.24 | 0.28 | 0.998 | Cs 63% |
| 24 | 1.01 to 1.08 | 2.25 | 0.28 | 0.998 | Cs 63% |
| 25 | 1.02 to 1.10 | 2.26 | 0.28 | 0.998 | Cs 64% |
| 26 | 1.04 to 1.11 | 2.29 | 0.24 | 0.998 | Cs 65% |
| 27 | 1.05 to 1.12 | 2.25 | 0.25 | 0.997 | Cs 64% |
| 28 | 1.07 to 1.13 | 2.25 | 0.25 | 0.997 | Cs 65% |
| 29 | 1.08 to 1.15 | 2.22 | 0.25 | 0.997 | Cs 64% |
| 30 | 1.10 to 1.17 | 2.17 | 0.25 | 0.997 | Cs 62% |
| 31 | 1.12 to 1.19 | 2.16 | 0.24 | 0.997 | Cs 61% |
| 32 | 1.14 to 1.21 | 2.06 | 0.21 | 0.997 | Cs 61% |
| 33 | 1.16 to 1.23 | 2.06 | 0.23 | 0.997 | Cs 61% |
| 34 | 1.18 to 1.24 | 2.04 | 0.23 | 0.997 | Cs 59% |
| 35 | 1.20 to 1.26 | 2.00 | 0.23 | 0.997 | Cs 58% |
| 36 | 1.21 to 1.29 | 1.94 | 0.21 | 0.997 | Cs 55% |
| 37 | 1.24 to 1.31 | 1.96 | 0.22 | 0.997 | Cs 52% |
| 38 | 1.26 to 1.33 | 1.99 | 0.21 | 0.996 | Cs 52% |
| 39 | 1.28 to 1.36 | 2.07 | 0.24 | 0.996 | Cs 52% |
| 40 | 1.30 to 1.40 | 2.12 | 0.24 | 0.996 | Cs 50% |
| 41 | 1.34 to 1.42 | 2.13 | 0.29 | 0.996 | Cs 49% |
| 42 | 1.36 to 1.44 | 2.14 | 0.29 | 0.996 | Cs 45% |
| 43 | 1.38 to 1.46 | 2.11 | 0.26 | 0.996 | Cs 42% |
| 44 | 1.42 to 1.50 | 2.17 | 0.28 | 0.995 | Cs 40% |
| 45 | 1.45 to 1.51 | 2.26 | 0.27 | 0.995 | Cl 38% |
| 46 | 1.47 to 1.54 | 2.27 | 0.25 | 0.995 | Cl 43% |
| 47 | 1.50 to 1.57 | 2.26 | 0.27 | 0.995 | Cl 44% |
| 48 | 1.52 to 1.59 | 2.29 | 0.20 | 0.995 | Cl 47% |
| 49 | 1.54 to 1.61 | 2.24 | 0.22 | 0.995 | Cl 45% |
| 50 | 1.56 to 1.63 | 2.27 | 0.20 | 0.995 | Cl 47% |
| 51 | 1.59 to 1.65 | 2.26 | 0.21 | 0.994 | Cl 50% |
| 52 | 1.61 to 1.67 | 2.31 | 0.21 | 0.994 | Cl 49% |
| 53 | 1.62 to 1.69 | 2.28 | 0.18 | 0.994 | Cl 51% |
| 54 | 1.64 to 1.72 | 2.34 | 0.19 | 0.994 | Cl 53% |
| 55 | 1.65 to 1.74 | 2.35 | 0.23 | 0.994 | Cl 53% |
| 56 | 1.68 to 1.76 | 2.34 | 0.21 | 0.994 | Cl 54% |
| 57 | 1.70 to 1.78 | 2.34 | 0.18 | 0.994 | Cl 55% |
| 58 | 1.72 to 1.81 | 2.28 | 0.18 | 0.993 | Cl 55% |
| 59 | 1.74 to 1.85 | 2.24 | 0.18 | 0.993 | Cl 55% |
| 60 | 1.76 to 1.86 | 2.20 | 0.19 | 0.993 | Cl 54% |
| 61 | 1.77 to 1.88 | 2.23 | 0.21 | 0.993 | Cl 55% |
| 62 | 1.81 to 1.90 | 2.19 | 0.21 | 0.993 | Cl 57% |
| 63 | 1.82 to 1.92 | 2.09 | 0.19 | 0.993 | Cl 58% |
| 64 | 1.85 to 1.94 | 2.04 | 0.19 | 0.992 | Cl 58% |
| 65 | 1.88 to 1.98 | 2.04 | 0.19 | 0.992 | Cl 60% |
| 66 | 1.91 to 1.99 | 1.94 | 0.19 | 0.992 | Cl 61% |
| 67 | 1.94 to 2.02 | 1.90 | 0.20 | 0.992 | Cl 62% |
| 68 | 1.97 to 2.05 | 1.86 | 0.20 | 0.991 | Cl 61% |
| 69 | 1.99 to 2.08 | 1.83 | 0.24 | 0.991 | Cl 64% |
| 70 | 2.02 to 2.10 | 1.84 | 0.24 | 0.991 | Cl 63% |
| 71 | 2.06 to 2.13 | 1.73 | 0.24 | 0.991 | Cl 63% |
| 72 | 2.07 to 2.15 | 1.70 | 0.20 | 0.991 | Cl 64% |
| 73 | 2.10 to 2.17 | 1.70 | 0.19 | 0.990 | Cl 66% |
| 74 | 2.12 to 2.19 | 1.80 | 0.20 | 0.990 | Cl 64% |
| 75 | 2.14 to 2.24 | 1.76 | 0.17 | 0.990 | Cl 65% |
| 76 | 2.16 to 2.27 | 1.81 | 0.22 | 0.990 | Cl 64% |
| 77 | 2.17 to 2.29 | 1.81 | 0.20 | 0.989 | Cl 66% |
| 78 | 2.19 to 2.31 | 1.83 | 0.21 | 0.989 | Cl 67% |
| 79 | 2.24 to 2.34 | 1.77 | 0.20 | 0.989 | Cl 66% |
| 80 | 2.26 to 2.36 | 1.79 | 0.21 | 0.989 | Cl 66% |
| 81 | 2.28 to 2.38 | 1.83 | 0.20 | 0.988 | Cl 67% |
| 82 | 2.31 to 2.41 | 1.85 | 0.17 | 0.988 | Cl 68% |
| 83 | 2.34 to 2.43 | 1.89 | 0.20 | 0.988 | Cl 69% |
| 84 | 2.35 to 2.45 | 1.83 | 0.21 | 0.988 | Cl 68% |
| 85 | 2.37 to 2.47 | 1.80 | 0.21 | 0.988 | Cl 68% |
| 86 | 2.40 to 2.49 | 1.80 | 0.18 | 0.987 | Cl 69% |
| 87 | 2.43 to 2.50 | 1.80 | 0.15 | 0.987 | Cl 69% |
| 88 | 2.45 to 2.52 | 1.76 | 0.17 | 0.987 | Cl 70% |
| 89 | 2.47 to 2.56 | 1.77 | 0.15 | 0.987 | Cl 70% |
| 90 | 2.49 to 2.57 | 1.72 | 0.16 | 0.986 | Cl 71% |
| 91 | 2.53 to 2.60 | 1.70 | 0.17 | 0.986 | Cl 71% |
| 92 | 2.56 to 2.62 | 1.75 | 0.17 | 0.986 | Cl 72% |
| 93 | 2.58 to 2.64 | 1.79 | 0.15 | 0.986 | Cl 71% |
| 94 | 2.61 to 2.65 | 1.75 | 0.17 | 0.985 | Cl 72% |
| 95 | 2.63 to 2.68 | 1.72 | 0.15 | 0.985 | Cl 74% |
| 96 | 2.65 to 2.70 | 1.71 | 0.18 | 0.985 | Cl 72% |
| 97 | 2.67 to 2.72 | 1.67 | 0.16 | 0.985 | Cl 71% |
| 98 | 2.70 to 2.75 | 1.71 | 0.17 | 0.984 | Cl 72% |
| 99 | 2.72 to 2.77 | 1.72 | 0.15 | 0.984 | Cl 74% |
| 100 | 2.75 to 2.80 | 1.72 | 0.15 | 0.984 | Cl 75% |
| 101 | 2.78 to 2.83 | 1.72 | 0.13 | 0.983 | Cl 76% |
| 102 | 2.80 to 2.85 | 1.74 | 0.13 | 0.983 | Cl 76% |
| 103 | 2.81 to 2.88 | 1.71 | 0.11 | 0.983 | Cl 76% |
| 104 | 2.84 to 2.90 | 1.69 | 0.14 | 0.983 | Cl 77% |
| 105 | 2.86 to 2.92 | 1.68 | 0.13 | 0.982 | Cl 79% |
| 106 | 2.88 to 2.95 | 1.71 | 0.14 | 0.982 | Cl 79% |
| 107 | 2.90 to 2.97 | 1.72 | 0.15 | 0.982 | Cl 80% |
| 108 | 2.93 to 3.00 | 1.73 | 0.15 | 0.981 | Cl 80% |
| 109 | 2.95 to 3.03 | 1.72 | 0.13 | 0.981 | Cl 81% |
| 110 | 2.97 to 3.06 | 1.78 | 0.12 | 0.981 | Cl 82% |
| 111 | 2.99 to 3.09 | 1.80 | 0.13 | 0.981 | Cl 82% |
| 112 | 3.01 to 3.11 | 1.76 | 0.15 | 0.980 | Cl 82% |
| 113 | 3.05 to 3.13 | 1.69 | 0.18 | 0.980 | Cl 82% |
| 114 | 3.08 to 3.16 | 1.68 | 0.14 | 0.979 | Cl 82% |
| 115 | 3.11 to 3.19 | 1.63 | 0.11 | 0.979 | Cl 83% |
| 116 | 3.14 to 3.23 | 1.62 | 0.12 | 0.979 | Cl 85% |
| 117 | 3.16 to 3.26 | 1.65 | 0.13 | 0.978 | Cl 84% |
| 118 | 3.18 to 3.28 | 1.64 | 0.12 | 0.978 | Cl 84% |
| 119 | 3.19 to 3.31 | 1.69 | 0.13 | 0.978 | Cl 84% |
| 120 | 3.22 to 3.35 | 1.67 | 0.15 | 0.977 | Cl 84% |
| 121 | 3.28 to 3.39 | 1.61 | 0.12 | 0.977 | Cl 83% |
| 122 | 3.32 to 3.43 | 1.60 | 0.10 | 0.976 | Cl 83% |
| 123 | 3.37 to 3.47 | 1.63 | 0.08 | 0.975 | Cl 85% |
| 124 | 3.40 to 3.50 | 1.63 | 0.09 | 0.975 | Cl 84% |
| 125 | 3.42 to 3.53 | 1.61 | 0.10 | 0.975 | Cl 84% |
| 126 | 3.47 to 3.56 | 1.58 | 0.10 | 0.974 | Cl 84% |
| 127 | 3.49 to 3.60 | 1.51 | 0.09 | 0.974 | Cl 83% |
| 128 | 3.53 to 3.62 | 1.46 | 0.09 | 0.973 | Cl 86% |
| 129 | 3.57 to 3.66 | 1.40 | 0.07 | 0.973 | Cl 85% |
| 130 | 3.61 to 3.70 | 1.38 | 0.07 | 0.972 | Cl 84% |
| 131 | 3.64 to 3.73 | 1.37 | 0.06 | 0.972 | Cl 88% |
| 132 | 3.69 to 3.78 | 1.32 | 0.05 | 0.971 | Cl 85% |
| 133 | 3.74 to 3.83 | 1.34 | 0.11 | 0.970 | Cl 72% |
| 134 | 3.93 to 4.04 | 1.18 | 0.12 | 0.967 | Cl 66% |
| 135 | 3.99 to 4.14 | 1.11 | 0.28 | 0.965 | Cl 72% |
| 136 | 4.11 to 4.20 | 1.33 | 0.25 | 0.964 | Cl 66% |
| 137 | 4.18 to 4.28 | 1.49 | 0.23 | 0.963 | Cl 67% |
| 138 | 4.24 to 4.39 | 1.02 | 0.09 | 0.961 | Cl 60% |
| 139 | 4.33 to 4.47 | 1.01 | 0.13 | 0.960 | Cl 61% |
| 140 | 4.39 to 4.53 | 1.23 | 0.23 | 0.958 | Cl 57% |
| 141 | 4.47 to 4.59 | 1.18 | 0.15 | 0.957 | Cl 56% |
| 142 | 4.54 to 4.67 | 1.09 | 0.13 | 0.956 | Cl 56% |
| 143 | 4.59 to 4.73 | 1.02 | 0.11 | 0.955 | Cl 55% |
| 144 | 4.67 to 4.84 | 0.99 | 0.10 | 0.953 | Cl 52% |
| 145 | 4.85 to 5.04 | 1.21 | 0.20 | 0.950 | Cl 74% |
| 146 | 5.02 to 5.21 | 1.32 | 0.07 | 0.946 | Cl 83% |
| 147 | 5.27 to 5.43 | 1.44 | 0.08 | 0.941 | Cl 85% |
| 148 | 5.70 to 5.82 | 1.17 | 0.19 | 0.932 | Cl 84% |
| 149 | 5.78 to 5.88 | 1.28 | 0.16 | 0.931 | Cl 84% |
| 150 | 5.86 to 5.98 | 1.25 | 0.23 | 0.929 | Cl 84% |
| 151 | 5.92 to 6.11 | 1.28 | 0.25 | 0.927 | Cl 84% |
| 152 | 5.99 to 6.14 | 1.32 | 0.14 | 0.925 | Cl 72% |
| 153 | 6.14 to 6.32 | 1.48 | 0.18 | 0.922 | Cl 79% |
| 154 | 6.23 to 6.40 | 1.66 | 0.12 | 0.919 | Cl 84% |
| 155 | 6.40 to 6.52 | 1.65 | 0.09 | 0.915 | Cl 92% |
| 156 | 6.52 to 6.76 | 1.64 | 0.04 | 0.912 | Cl 83% |
| 157 | 6.60 to 6.82 | 1.54 | 0.06 | 0.909 | Cl 88% |
| 158 | 6.81 to 6.92 | 1.37 | 0.02 | 0.906 | Cl 88% |
| 159 | 6.87 to 6.96 | 1.43 | 0.05 | 0.904 | Cl 84% |
| 160 | 6.95 to 7.04 | 1.39 | 0.03 | 0.902 | Cl 82% |
| 161 | 7.00 to 7.09 | 1.39 | 0.05 | 0.900 | Cl 76% |
| 162 | 7.05 to 7.17 | 1.38 | 0.04 | 0.899 | Cl 72% |
| 163 | 7.10 to 7.24 | 1.41 | 0.08 | 0.897 | Cl 75% |
| 164 | 7.21 to 7.34 | 1.16 | 0.17 | 0.895 | Cl 80% |
| 165 | 7.29 to 7.42 | 1.18 | 0.20 | 0.892 | Cl 76% |
| 166 | 7.40 to 7.60 | 1.20 | 0.14 | 0.888 | Cl 81% |
| 167 | 7.55 to 7.67 | 1.03 | 0.05 | 0.885 | Cl 83% |
| 168 | 7.64 to 7.76 | 0.98 | 0.09 | 0.882 | Cl 82% |
| 169 | 7.73 to 7.84 | 1.05 | 0.10 | 0.880 | Cl 84% |
| 170 | 7.80 to 7.94 | 0.92 | 0.16 | 0.878 | Cl 78% |
| 171 | 7.96 to 8.14 | 0.66 | 0.50 | 0.873 | Cl 78% |
| 172 | 8.02 to 8.21 | 0.88 | 0.33 | 0.870 | Cl 80% |
| 173 | 8.16 to 8.28 | 0.77 | 0.27 | 0.868 | Cl 85% |
| 174 | 8.25 to 8.33 | 0.82 | 0.30 | 0.865 | Cl 77% |
| 175 | 8.31 to 8.40 | 0.45 | 0.17 | 0.864 | Cl 87% |
| 176 | 8.39 to 8.49 | 0.59 | 0.14 | 0.861 | Cl 86% |
| 177 | 8.48 to 8.62 | 1.11 | 0.10 | 0.858 | Cl 67% |
| 178 | 8.69 to 8.82 | 0.27 | 0.14 | 0.852 | Cl 80% |
| 179 | 9.24 to 9.28 | −0.40 | 0.03 | 0.836 | Cl 95% |
| 180 | 10.38 to 10.41 | −1.20 | 0.01 | 0.798 | Cl 78% |

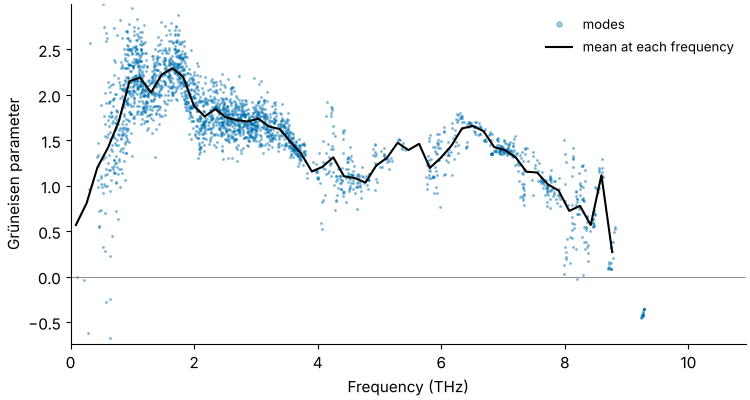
The volume Grüneisen parameters of 2,500 modes of ordering F2-161 picked at random from the mesh, of which 20 lie outside the plot. A positive one softens as the crystal swells. Modes with a negative one hold 1.1% of the heat capacity at 300 K.

#### Expansion to first order

Warming at a fixed cell builds up a thermal pressure, positive in compression, whose slope with temperature is Σ c·γᵢ/V over the modes, where c is a mode's heat capacity. Letting the cell yield turns that into α = S·Σ c·γ/V. At 300 K, Cv = 2.9063 k per atom and V = 32.076 Å³ per atom, so Cv/V = 1.2510 MPa/K.

| Direction | γ, weighted by heat capacity | Thermal pressure's slope (MPa/K) | α (10⁻⁶/K) |
| --- | --- | --- | --- |
| xx | 2.205 | 2.758 | 73.49 |
| yy | 1.638 | 2.049 | 30.46 |
| zz | 1.195 | 1.495 | −5.01 |
| yz | 0.325 | 0.407 | 48.29 |
| xz | −0.031 | −0.038 | −10.40 |
| xy | −0.044 | −0.055 | −3.75 |

The first three add up to a volume coefficient of 98.9×10⁻⁶/K, and the shears are engineering strains. The tensor's principal values are −17.4, 42.2, 74.2×10⁻⁶/K. Zero-point motion alone swells the static cell by 0.62% in volume. The heat capacity at constant pressure adds T·V·α·C·α, which is 0.1937 k per atom at 300 K.

| T (K) | γ = αBV/Cv | α along a (10⁻⁶/K) | along b | along c | α volume | Volume over the static one (%) | Cp (J/(K mol of atoms)) |
| --- | --- | --- | --- | --- | --- | --- | --- |
| 30 | 2.153 | 39.00 | 17.05 | −6.07 | 44.37 | 0.677 | 9.060 |
| 40 | 2.094 | 48.79 | 20.22 | −5.19 | 56.82 | 0.728 | 11.959 |
| 50 | 2.046 | 55.26 | 22.62 | −4.17 | 65.79 | 0.789 | 14.209 |
| 75 | 1.958 | 63.88 | 26.52 | −1.85 | 79.44 | 0.973 | 18.034 |
| 100 | 1.902 | 67.80 | 28.75 | −0.22 | 86.73 | 1.181 | 20.386 |
| 125 | 1.866 | 69.90 | 30.12 | 0.85 | 90.99 | 1.404 | 21.925 |
| 150 | 1.842 | 71.15 | 30.99 | 1.54 | 93.65 | 1.635 | 22.984 |
| 200 | 1.814 | 72.49 | 31.99 | 2.34 | 96.60 | 2.111 | 24.331 |
| 250 | 1.800 | 73.16 | 32.50 | 2.75 | 98.09 | 2.599 | 25.170 |
| 300 | 1.792 | 73.53 | 32.79 | 2.98 | 98.94 | 3.091 | 25.774 |
| 350 | 1.787 | 73.76 | 32.97 | 3.12 | 99.46 | 3.587 | 26.258 |
| 400 | 1.783 | 73.91 | 33.09 | 3.22 | 99.80 | 4.086 | 26.673 |

Under 30 K the mesh is too coarse for the few modes that count. By 450 K the strain from warming has passed 1.7% in the mean or 3% in one direction, and a theory of first order gives no value.

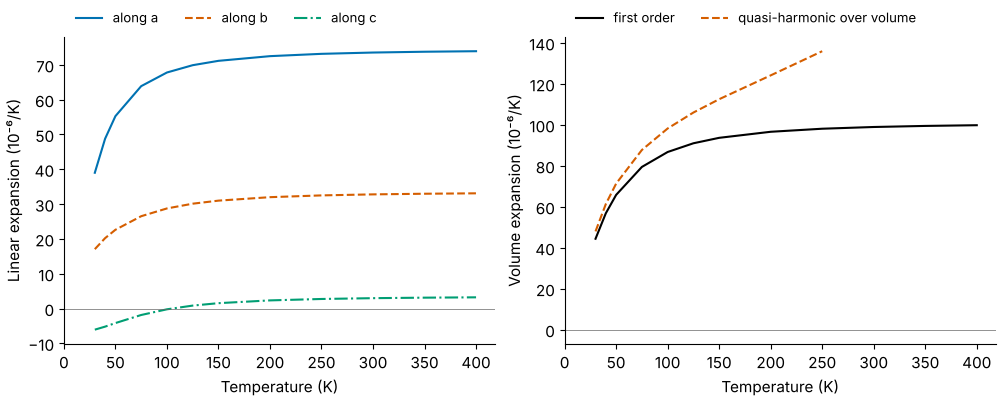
The coefficients of thermal expansion of ordering F2-161, along the conventional cell's axes to first order (left) and of its volume (right). The first-order curves end before the strain from warming passes 1.7% in the mean or 3% in one direction. The quasi-harmonic curve ends where its least free energy leaves the volumes in the fit, or at 1,000 K.

#### The quasi-harmonic approximation over volume

At each of these volumes the cell's shape and the atoms were relaxed in the static potential, and the phonons were calculated again. Energies are in meV per atom, the static one being measured from the static minimum.

| Change (%) | Volume (Å³/atom) | Static energy | Static pressure (GPa) | Lowest mode (THz) | Mean (THz) | Phonons' free energy at 0 K | 300 K | 600 K | 900 K | In the fit |
| --- | --- | --- | --- | --- | --- | --- | --- | --- | --- | --- |
| −3.5 | 30.953 | 3.03 | 0.899 | 0.10 | 3.368 | 20.89 | −65.37 | −240.32 | −455.39 | yes |
| −2.0 | 31.434 | 0.95 | 0.488 | 0.10 | 3.297 | 20.45 | −67.23 | −243.96 | −460.84 | yes |
| −1.0 | 31.755 | 0.23 | 0.235 | 0.10 | 3.249 | 20.16 | −68.62 | −246.69 | −464.92 | yes |
| 0.0 | 32.076 | 0.00 | 0.000 | 0.10 | 3.203 | 19.87 | −70.01 | −249.44 | −469.03 | yes |
| 1.0 | 32.396 | 0.22 | −0.218 | 0.10 | 3.158 | 19.59 | −71.47 | −252.30 | −473.31 | yes |
| 2.0 | 32.717 | 0.86 | −0.419 | 0.10 | 3.116 | 19.33 | −72.79 | −254.91 | −477.21 | yes |
| 3.5 | 33.198 | 2.53 | −0.688 | 0.09 | 3.056 | 18.96 | −74.99 | −259.26 | −483.71 | yes |
| 5.0 | 33.680 | 4.94 | −0.903 | 0.01i | 3.005 | 18.64 | −77.17 | −263.57 | −490.16 | no |
| 7.0 | 34.321 | 8.13 | −1.014 | 0.22i | 3.019 | 18.73 | −76.98 | −263.15 | −489.48 | no |
| 9.5 | 35.123 | 13.96 | −1.303 | 0.09i | 2.952 | 18.31 | −79.52 | −268.22 | −497.10 | no |

Modes that are imaginary or under 0.1 THz are left out of the sums, and take their entropy with them. So the fit uses the longest run of volumes round the static one in which a real lowest mode keeps a third of its frequency, the share that is left out changes by under 0.05%, the cell relaxed, and the results lie on smooth curves.

The static energy is fitted by a third-order Birch–Murnaghan curve, which gives the calculated pressures within 0.01 GPa, and the phonons' free energy by a parabola, which misses it at 300 K by at most 0.072 meV per atom. Their sum F is least at the equilibrium volume. There B = V·∂²F/∂V², α = (∂s/∂V)/B with s the entropy, and Cp = Cv + T·V·B·α².

| T (K) | Volume (Å³/atom) | B (GPa) | α volume (10⁻⁶/K) | The same to first order | Cp (J/(K mol of atoms)) |
| --- | --- | --- | --- | --- | --- |
| 0 | 32.2733 | 22.1 | 0.0 | 0.0 | 0.000 |
| 50 | 32.3328 | 21.5 | 71.3 | 65.8 | 14.309 |
| 75 | 32.3974 | 21.0 | 87.7 | 79.4 | 18.111 |
| 100 | 32.4731 | 20.5 | 98.2 | 86.7 | 20.453 |
| 125 | 32.5562 | 20.0 | 106.0 | 91.0 | 21.993 |
| 150 | 32.6455 | 19.5 | 112.5 | 93.6 | 23.068 |
| 200 | 32.8391 | 18.4 | 124.1 | 96.6 | 24.496 |
| 250 | 33.0536 | 17.3 | 135.9 | 98.1 | 25.498 |

By 300 K the least free energy has left the volumes in the fit, and no value is given.

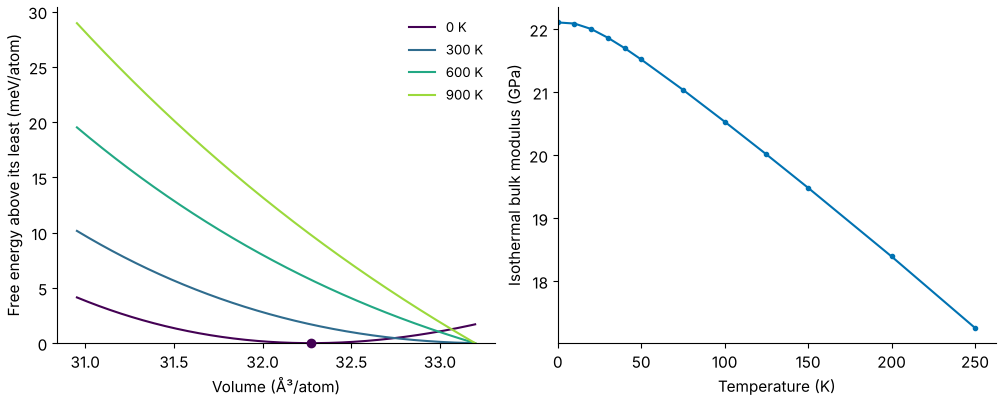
The fitted quasi-harmonic free energy of ordering F2-161 against volume, each curve measured from its own lowest value, with a dot on each minimum that lies inside the range (left). The bulk modulus is the curvature at the minimum (right).

#### Error bars

The first-order calculation was repeated with a supercell of 180 atoms, a mesh of 8×4×2 and strains of ±1.0%. Its lowest mode is 0.21i THz. At 300 K the two runs give the following.

| Run | α along a (10⁻⁶/K) | along b | along c | α volume | γ = αBV/Cv | Static B (GPa) | Cp (J/(K mol of atoms)) | Entropy (J/(K mol of atoms)) |
| --- | --- | --- | --- | --- | --- | --- | --- | --- |
| Main | 73.53 | 32.79 | 2.98 | 98.94 | 1.79 | 22.65 | 25.77 | 48.26 |
| Repeated | 71.97 | 33.03 | 5.05 | 100.16 | 1.82 | 22.66 | 25.73 | 48.24 |

The route over volume ends at 250 K, so the two theories' difference there is carried to 300 K in proportion to the temperature.

| Value | Source | Arithmetic | Change |
| --- | --- | --- | --- |
| Volume expansion, first order (10⁻⁶/K) | supercell, mesh and strain | 100.16 − 98.94 | 1.22 |
| Volume expansion, first order (10⁻⁶/K) | the two theories | (135.93 − 98.09) × 300/250 | 45.41 |
| Grüneisen parameter, αBV/Cv | supercell, mesh and strain | 1.82 − 1.79 | 0.03 |
| Grüneisen parameter, αBV/Cv | the two theories | 45.41 × 0.0181, which is BV/Cv in 10⁶ K | 0.82 |
| Cp (J/(K mol of atoms)) | supercell, mesh and strain | 25.73 − 25.77 | −0.04 |
| Cp (J/(K mol of atoms)) | the expansion's bar | 2 × 45.43/133.73 × 1.61, which is Cp − Cv; 133.73 is the sum of the principal expansions without their signs | 1.09 |
| Vibrational entropy (J/(K mol of atoms)) | supercell, mesh and strain | 48.24 − 48.26 | −0.02 |
| Static bulk modulus (GPa) | supercell, mesh and strain | 22.66 − 22.65 | 0.01 |

A value's bar is the root of the sum of the squares of its changes, and at least one in the last place that is printed.

### Ordering F2-1

The ordering (P1, 60 atoms) was taken from DFT and relaxed again in the learned potential, since phonons need a structure at rest in the forces that are used. Its volume went from 32.054 to 32.236 Å³ per atom, a change of 0.6%, and the furthest that an atom moved within the cell was 0.375 Å. The conventional cell is then a = 7.571, b = 13.293 and c = 20.668 Å, with α = 95.6°, β = 100.1° and γ = 107.0°.

The force constants come from moving each of the 60 atoms of the primitive cell by ±0.02 Å along three axes, in a supercell of 300 atoms whose shortest repeat is 22.7 Å. On a mesh of 12×6×4 wave vectors, which avoids Γ, the frequencies reach 10.15 THz and average 3.20 THz. The lowest is 0.06 THz, so none is imaginary.

The mesh's modes are spread as follows, per atom of the crystal. Each mode is divided among the elements by their shares of its kinetic energy.

| Frequency (THz) | All | Cl | Ca | Sr | Cs | Eu | Hg | Pb |
| --- | --- | --- | --- | --- | --- | --- | --- | --- |
| 0.00 to 0.34 | 0.0069 | 0.0021 | 0.0001 | 0.0002 | 0.0025 | 0.0004 | 0.0011 | 0.0006 |
| 0.34 to 0.68 | 0.0970 | 0.0363 | 0.0005 | 0.0012 | 0.0419 | 0.0033 | 0.0086 | 0.0052 |
| 0.68 to 1.02 | 0.2661 | 0.0675 | 0.0009 | 0.0026 | 0.1538 | 0.0058 | 0.0230 | 0.0124 |
| 1.02 to 1.35 | 0.3289 | 0.0674 | 0.0013 | 0.0034 | 0.1922 | 0.0098 | 0.0402 | 0.0146 |
| 1.35 to 1.69 | 0.2524 | 0.1075 | 0.0012 | 0.0046 | 0.0887 | 0.0076 | 0.0351 | 0.0078 |
| 1.69 to 2.03 | 0.2419 | 0.1466 | 0.0015 | 0.0050 | 0.0455 | 0.0079 | 0.0263 | 0.0090 |
| 2.03 to 2.37 | 0.2321 | 0.1477 | 0.0011 | 0.0062 | 0.0290 | 0.0116 | 0.0235 | 0.0130 |
| 2.37 to 2.71 | 0.2264 | 0.1636 | 0.0012 | 0.0065 | 0.0180 | 0.0118 | 0.0158 | 0.0095 |
| 2.71 to 3.05 | 0.2229 | 0.1796 | 0.0016 | 0.0076 | 0.0141 | 0.0073 | 0.0047 | 0.0081 |
| 3.05 to 3.38 | 0.1750 | 0.1447 | 0.0025 | 0.0071 | 0.0079 | 0.0048 | 0.0023 | 0.0056 |
| 3.38 to 3.72 | 0.1438 | 0.1174 | 0.0021 | 0.0088 | 0.0039 | 0.0050 | 0.0018 | 0.0048 |
| 3.72 to 4.06 | 0.0486 | 0.0326 | 0.0024 | 0.0066 | 0.0007 | 0.0038 | 0.0006 | 0.0019 |
| 4.06 to 4.40 | 0.0542 | 0.0329 | 0.0067 | 0.0038 | 0.0004 | 0.0075 | 0.0008 | 0.0021 |
| 4.40 to 4.74 | 0.0343 | 0.0216 | 0.0045 | 0.0046 | 0.0002 | 0.0021 | 0.0007 | 0.0005 |
| 4.74 to 5.08 | 0.0789 | 0.0530 | 0.0093 | 0.0113 | 0.0004 | 0.0025 | 0.0009 | 0.0017 |
| 5.08 to 5.42 | 0.0278 | 0.0228 | 0.0016 | 0.0012 | 0.0001 | 0.0008 | 0.0001 | 0.0011 |
| 5.42 to 5.75 | 0.0184 | 0.0146 | 0.0019 | 0.0009 | 0.0001 | 0.0003 | 0.0001 | 0.0006 |
| 5.75 to 6.09 | 0.0567 | 0.0428 | 0.0093 | 0.0027 | 0.0001 | 0.0011 | 0.0006 | 0.0002 |
| 6.09 to 6.43 | 0.0427 | 0.0385 | 0.0017 | 0.0011 | 0.0000 | 0.0009 | 0.0002 | 0.0002 |
| 6.43 to 6.77 | 0.0682 | 0.0584 | 0.0042 | 0.0030 | 0.0000 | 0.0022 | 0.0002 | 0.0002 |
| 6.77 to 7.11 | 0.0352 | 0.0289 | 0.0026 | 0.0021 | 0.0000 | 0.0014 | 0.0001 | 0.0001 |
| 7.11 to 7.45 | 0.0696 | 0.0575 | 0.0057 | 0.0044 | 0.0001 | 0.0013 | 0.0004 | 0.0002 |
| 7.45 to 7.79 | 0.0721 | 0.0584 | 0.0086 | 0.0036 | 0.0001 | 0.0006 | 0.0004 | 0.0003 |
| 7.79 to 8.12 | 0.0307 | 0.0242 | 0.0044 | 0.0004 | 0.0000 | 0.0000 | 0.0015 | 0.0000 |
| 8.12 to 8.46 | 0.0369 | 0.0285 | 0.0068 | 0.0005 | 0.0000 | 0.0001 | 0.0010 | 0.0000 |
| 8.46 to 8.80 | 0.0612 | 0.0469 | 0.0116 | 0.0005 | 0.0001 | 0.0001 | 0.0021 | 0.0000 |
| 8.80 to 9.14 | 0.0378 | 0.0307 | 0.0040 | 0.0001 | 0.0000 | 0.0000 | 0.0029 | 0.0000 |
| 9.14 to 9.48 | 0.0167 | 0.0142 | 0.0009 | 0.0000 | 0.0000 | 0.0000 | 0.0015 | 0.0000 |
| 9.82 to 10.15 | 0.0167 | 0.0131 | 0.0000 | 0.0000 | 0.0000 | 0.0000 | 0.0035 | 0.0000 |

#### Heat capacity and entropy

With x = hν/kT, a mode adds k·x²eˣ/(eˣ − 1)² to the heat capacity, k[x/(eˣ − 1) − ln(1 − e⁻ˣ)] to the entropy, and hν/2 + kT ln(1 − e⁻ˣ) to the free energy. These are averaged over the mesh, and given per atom. The mean square frequency is 15.76 THz², which corresponds to a Debye temperature of (h/k)·√(5⟨ν²⟩/3) = 246 K.

| T (K) | Free energy (meV) | Energy (meV) | Entropy (k) | Cv (k) | Cv (J/(g K)) |
| --- | --- | --- | --- | --- | --- |
| 0 | 19.87 | 19.87 | 0.0000 | 0.0000 | 0.0000 |
| 30 | 19.23 | 21.06 | 0.7074 | 1.1125 | 0.1194 |
| 40 | 18.46 | 22.17 | 1.0759 | 1.4504 | 0.1557 |
| 50 | 17.38 | 23.54 | 1.4285 | 1.7078 | 0.1833 |
| 75 | 13.44 | 27.72 | 2.2102 | 2.1381 | 0.2295 |
| 100 | 7.95 | 32.63 | 2.8638 | 2.3978 | 0.2574 |
| 125 | 1.17 | 37.99 | 3.4179 | 2.5631 | 0.2751 |
| 150 | −6.72 | 43.63 | 3.8955 | 2.6722 | 0.2869 |
| 200 | −25.27 | 55.45 | 4.6838 | 2.7992 | 0.3005 |
| 250 | −46.86 | 67.67 | 5.3163 | 2.8659 | 0.3076 |
| 300 | −70.93 | 80.11 | 5.8425 | 2.9045 | 0.3118 |
| 350 | −97.10 | 92.68 | 6.2922 | 2.9287 | 0.3144 |
| 400 | −125.07 | 105.33 | 6.6844 | 2.9449 | 0.3161 |
| 450 | −154.64 | 118.05 | 7.0319 | 2.9561 | 0.3173 |
| 500 | −185.62 | 130.80 | 7.3438 | 2.9642 | 0.3182 |
| 600 | −251.30 | 156.40 | 7.8853 | 2.9749 | 0.3194 |
| 700 | −321.28 | 182.06 | 8.3444 | 2.9814 | 0.3201 |
| 800 | −394.94 | 207.78 | 8.7428 | 2.9857 | 0.3205 |
| 900 | −471.83 | 233.52 | 9.0947 | 2.9886 | 0.3208 |
| 1000 | −551.58 | 259.28 | 9.4097 | 2.9907 | 0.3211 |

#### Stiffness

The cell was strained by ±0.6% in each of the six Voigt directions, with shears as engineering strains, and its atoms were relaxed each time. x, y and z are the Cartesian axes in which the conventional cell's unit vectors are a = (1.000, −0.004, 0.003), b = (−0.288, 0.958, −0.005), c = (−0.179, −0.151, 0.972). Stresses are in GPa, and positive in tension.

| Strain | xx | yy | zz | yz | xz | xy | Energy (meV/atom) | Largest shift (Å) |
| --- | --- | --- | --- | --- | --- | --- | --- | --- |
| +xx | 0.153 | 0.109 | 0.087 | 0.004 | −0.005 | 0.009 | 0.094 | 0.079 |
| −xx | −0.172 | −0.107 | −0.088 | 0.001 | 0.007 | −0.007 | 0.105 | 0.061 |
| +yy | 0.105 | 0.156 | 0.098 | −0.010 | −0.006 | 0.001 | 0.098 | 0.055 |
| −yy | −0.111 | −0.167 | −0.100 | 0.010 | 0.006 | −0.003 | 0.100 | 0.047 |
| +zz | 0.082 | 0.095 | 0.225 | 0.024 | 0.000 | 0.004 | 0.139 | 0.031 |
| −zz | −0.091 | −0.101 | −0.235 | −0.021 | −0.001 | −0.004 | 0.141 | 0.039 |
| +yz | −0.002 | −0.012 | 0.026 | 0.036 | 0.005 | −0.003 | 0.023 | 0.080 |
| −yz | −0.002 | 0.007 | −0.020 | −0.033 | −0.006 | 0.007 | 0.022 | 0.084 |
| +xz | −0.007 | −0.007 | 0.000 | 0.005 | 0.049 | −0.019 | 0.032 | 0.023 |
| −xz | 0.005 | 0.005 | 0.000 | −0.006 | −0.049 | 0.018 | 0.032 | 0.022 |
| +xy | 0.007 | 0.001 | 0.004 | −0.005 | −0.019 | 0.080 | 0.051 | 0.015 |
| −xy | −0.009 | −0.003 | −0.005 | 0.005 | 0.018 | −0.080 | 0.051 | 0.013 |

Each column of the stiffness is the difference between two such stresses over 0.012. So C₁₁ = (0.153 − (−0.172))/0.012 = 27.1 GPa. Making the matrix symmetric and giving it the relaxed structure's symmetry changes no entry by more than 0.1 GPa.

| C (GPa) | xx | yy | zz | yz | xz | xy |
| --- | --- | --- | --- | --- | --- | --- |
| xx | 27.1 | 18.0 | 14.5 | 0.1 | −1.0 | 1.3 |
| yy | 18.0 | 26.9 | 16.4 | −1.6 | −1.0 | 0.3 |
| zz | 14.5 | 16.4 | 38.4 | 3.8 | 0.0 | 0.7 |
| yz | 0.1 | −1.6 | 3.8 | 5.7 | 0.9 | −0.8 |
| xz | −1.0 | −1.0 | 0.0 | 0.9 | 8.1 | −3.1 |
| xy | 1.3 | 0.3 | 0.7 | −0.8 | −3.1 | 13.4 |

Its least eigenvalue is 4.3 GPa, so it resists every strain. Its inverse is the compliance S, and one over the sum of S's upper left nine entries is the static bulk modulus under even pressure, 20.7 GPa.

#### Grüneisen parameters

The force constants were calculated again in each of the twelve strained cells. A mode with eigenvector e and angular frequency ω then has γᵢ = −⟨e|∂D/∂εᵢ|e⟩/(2ω²) = −∂ln ω/∂εᵢ, where D is the dynamical matrix, and its volume parameter is the mean of γ along x, y and z. The optical modes at Γ are these. Modes within 0.005 THz share their mean. No separate long-range electric term is added to the phonons, so the splitting of longitudinal from transverse optical modes is missing at Γ and rough near it.

| Mode | THz | Mostly | γ xx | γ yy | γ zz | γ volume |
| --- | --- | --- | --- | --- | --- | --- |
| 4 | 0.43 | Cl 56% | −2.37 | 11.30 | −8.10 | 0.28 |
| 5 | 0.53 | Cs 46% | 0.55 | 6.76 | 3.65 | 3.65 |
| 6 | 0.55 | Cs 46% | 3.34 | 5.42 | −0.59 | 2.72 |
| 7 | 0.57 | Cs 47% | −0.34 | −0.09 | 2.03 | 0.53 |
| 8 | 0.61 | Cs 46% | 4.96 | 2.53 | −0.63 | 2.28 |
| 9 | 0.63 | Cs 45% | 0.52 | 2.51 | 0.40 | 1.14 |
| 10 | 0.67 | Cs 48% | 3.90 | 0.71 | 2.81 | 2.47 |
| 11 | 0.72 | Cs 45% | 2.77 | 4.04 | 1.40 | 2.74 |
| 12 | 0.77 | Cs 58% | 3.06 | 5.98 | −0.14 | 2.97 |
| 13 | 0.79 | Cs 52% | 0.05 | 4.17 | 1.10 | 1.77 |
| 14 | 0.83 | Cs 58% | −1.70 | 4.60 | 4.46 | 2.46 |
| 15 | 0.84 | Cs 58% | −0.61 | 3.86 | 2.82 | 2.02 |
| 16 | 0.87 | Cs 54% | 2.59 | 3.65 | 1.00 | 2.41 |
| 17 | 0.88 | Cs 63% | 0.71 | 3.88 | 0.77 | 1.79 |
| 18 | 0.89 | Cs 65% | 1.87 | 4.28 | 2.29 | 2.81 |
| 19 | 0.91 | Cs 68% | 3.03 | 2.44 | 4.36 | 3.28 |
| 20 | 0.95 | Cs 65% | 1.02 | 2.96 | 0.63 | 1.54 |
| 21 | 0.96 | Cs 65% | 2.25 | 5.54 | 1.70 | 3.16 |
| 22 | 0.98 | Cs 69% | 5.05 | 1.62 | 2.04 | 2.90 |
| 23 | 0.99 | Cs 60% | 3.94 | 1.38 | −0.37 | 1.65 |
| 24 | 1.02 | Cs 62% | 4.06 | 2.11 | 2.35 | 2.84 |
| 25 | 1.03 | Cs 68% | 1.43 | 4.90 | 2.25 | 2.86 |
| 26 | 1.05 | Cs 68% | 3.73 | 2.83 | 2.16 | 2.91 |
| 27 | 1.08 | Cs 69% | 4.19 | 0.99 | 2.37 | 2.52 |
| 28 | 1.09 | Cs 76% | 1.61 | 4.00 | 2.22 | 2.61 |
| 29 | 1.12 | Cs 49% | 2.31 | 1.65 | 1.78 | 1.91 |
| 30 | 1.14 | Cs 57% | 1.53 | 2.66 | 3.07 | 2.42 |
| 31 | 1.16 | Cs 69% | −0.19 | 4.99 | 1.61 | 2.14 |
| 32 | 1.17 | Cs 64% | 3.93 | 1.70 | 1.17 | 2.27 |
| 33 | 1.19 | Cs 70% | 2.26 | 2.39 | 1.73 | 2.13 |
| 34 | 1.19 | Cs 55% | 2.26 | 2.39 | 1.73 | 2.13 |
| 35 | 1.21 | Cs 52% | 2.14 | 2.69 | 1.94 | 2.26 |
| 36 | 1.22 | Cs 44% | 3.03 | 1.57 | 2.50 | 2.37 |
| 37 | 1.23 | Cs 59% | 0.70 | 2.90 | 1.94 | 1.85 |
| 38 | 1.23 | Cs 52% | 2.43 | 2.55 | 1.80 | 2.26 |
| 39 | 1.25 | Cs 40% | 2.81 | 1.79 | 0.92 | 1.84 |
| 40 | 1.28 | Cs 50% | 2.39 | 1.39 | 1.45 | 1.74 |
| 41 | 1.29 | Cs 60% | 3.95 | 2.43 | 0.92 | 2.43 |
| 42 | 1.35 | Cs 50% | 4.11 | 1.83 | 1.27 | 2.40 |
| 43 | 1.36 | Cs 42% | 3.36 | 1.34 | 1.01 | 1.90 |
| 44 | 1.40 | Cs 47% | 3.58 | 1.43 | 1.50 | 2.17 |
| 45 | 1.41 | Cs 53% | 4.44 | 2.49 | 1.89 | 2.94 |
| 46 | 1.42 | Cl 40% | 4.69 | 1.64 | 0.47 | 2.27 |
| 47 | 1.43 | Cs 43% | 3.15 | 3.08 | 2.62 | 2.95 |
| 48 | 1.46 | Cs 45% | 3.50 | 2.27 | 1.70 | 2.49 |
| 49 | 1.48 | Cl 37% | 2.68 | 2.47 | 1.68 | 2.28 |
| 50 | 1.50 | Cl 39% | 3.55 | 1.77 | 2.00 | 2.44 |
| 51 | 1.54 | Cl 52% | 2.65 | 1.78 | 2.11 | 2.18 |
| 52 | 1.56 | Cl 53% | 3.68 | 2.06 | 1.00 | 2.24 |
| 53 | 1.58 | Cl 50% | 3.91 | 1.78 | 1.75 | 2.48 |
| 54 | 1.60 | Cl 47% | 2.91 | 1.73 | 1.46 | 2.03 |
| 55 | 1.64 | Cl 59% | 3.13 | 1.65 | 0.94 | 1.91 |
| 56 | 1.66 | Cl 63% | 3.20 | 2.03 | 0.48 | 1.90 |
| 57 | 1.68 | Cs 39% | 2.73 | 2.39 | 1.58 | 2.24 |
| 58 | 1.70 | Cs 45% | 3.08 | 2.38 | 1.34 | 2.27 |
| 59 | 1.71 | Cl 61% | 2.44 | 1.90 | 2.07 | 2.14 |
| 60 | 1.74 | Cl 60% | 2.58 | 1.74 | 1.04 | 1.79 |
| 61 | 1.75 | Cl 67% | 2.58 | 1.74 | 1.04 | 1.79 |
| 62 | 1.76 | Cl 64% | 3.20 | 1.27 | 0.87 | 1.78 |
| 63 | 1.77 | Cl 57% | 2.63 | 2.15 | 0.99 | 1.93 |
| 64 | 1.82 | Cl 55% | 2.49 | 1.50 | 1.53 | 1.84 |
| 65 | 1.83 | Cl 53% | 2.16 | 2.14 | 0.63 | 1.65 |
| 66 | 1.88 | Cl 67% | 2.63 | 2.11 | 1.96 | 2.23 |
| 67 | 1.90 | Cl 67% | 1.50 | 1.93 | 0.73 | 1.39 |
| 68 | 1.91 | Cl 61% | 1.36 | 1.81 | 1.30 | 1.49 |
| 69 | 1.93 | Cl 61% | 2.86 | 1.72 | 1.13 | 1.90 |
| 70 | 1.95 | Cl 65% | 2.93 | 1.56 | 0.78 | 1.76 |
| 71 | 1.97 | Cl 69% | 2.32 | 1.81 | 0.54 | 1.56 |
| 72 | 2.00 | Cl 68% | 1.37 | 2.58 | 1.15 | 1.70 |
| 73 | 2.03 | Cl 78% | 2.33 | 1.25 | 1.10 | 1.56 |
| 74 | 2.05 | Cl 59% | 2.21 | 1.89 | 1.26 | 1.79 |
| 75 | 2.08 | Cl 61% | 1.97 | 0.73 | 1.01 | 1.24 |
| 76 | 2.10 | Cl 57% | 2.02 | 1.89 | 2.23 | 2.05 |
| 77 | 2.14 | Cl 55% | 1.69 | 1.65 | 1.35 | 1.56 |
| 78 | 2.14 | Cl 64% | 1.72 | 1.58 | 1.52 | 1.61 |
| 79 | 2.16 | Cl 72% | 0.74 | 2.09 | 1.66 | 1.50 |
| 80 | 2.18 | Cl 57% | 1.99 | 1.67 | 1.59 | 1.75 |
| 81 | 2.18 | Cl 39% | 1.99 | 1.67 | 1.59 | 1.75 |
| 82 | 2.22 | Cl 46% | 1.52 | 1.20 | 1.32 | 1.35 |
| 83 | 2.25 | Cl 51% | 1.08 | 1.30 | 1.56 | 1.31 |
| 84 | 2.30 | Cl 71% | 2.00 | 1.57 | 0.70 | 1.42 |
| 85 | 2.31 | Cl 59% | 2.00 | 1.57 | 0.70 | 1.42 |
| 86 | 2.35 | Cl 62% | 1.90 | 1.29 | 1.09 | 1.43 |
| 87 | 2.36 | Cl 60% | 2.49 | 1.54 | 1.35 | 1.79 |
| 88 | 2.41 | Cl 69% | 2.55 | 1.28 | 1.51 | 1.78 |
| 89 | 2.42 | Cl 69% | 1.63 | 1.43 | 1.24 | 1.43 |
| 90 | 2.43 | Cl 69% | 1.81 | 0.53 | 0.53 | 0.96 |
| 91 | 2.46 | Cl 68% | 1.21 | 0.70 | 1.09 | 1.00 |
| 92 | 2.48 | Cl 63% | 2.42 | 0.90 | 0.53 | 1.28 |
| 93 | 2.53 | Cl 60% | 1.49 | 0.87 | 1.02 | 1.13 |
| 94 | 2.53 | Cl 78% | 2.66 | 1.21 | 1.39 | 1.75 |
| 95 | 2.56 | Cl 76% | 2.12 | 1.61 | 1.40 | 1.71 |
| 96 | 2.57 | Cl 71% | 1.43 | 1.13 | 0.79 | 1.12 |
| 97 | 2.60 | Cl 76% | 1.64 | 1.39 | 0.72 | 1.25 |
| 98 | 2.65 | Cl 76% | 2.11 | 1.26 | 1.31 | 1.56 |
| 99 | 2.68 | Cl 79% | 1.82 | 1.34 | 1.78 | 1.64 |
| 100 | 2.71 | Cl 80% | 2.86 | 0.99 | 1.82 | 1.89 |
| 101 | 2.74 | Cl 81% | 2.01 | 1.05 | 1.55 | 1.54 |
| 102 | 2.74 | Cl 74% | 2.01 | 1.05 | 1.55 | 1.54 |
| 103 | 2.78 | Cl 79% | 1.26 | 0.84 | 1.90 | 1.34 |
| 104 | 2.81 | Cl 82% | 1.75 | 1.41 | 0.62 | 1.26 |
| 105 | 2.83 | Cl 87% | 2.09 | 1.46 | 1.91 | 1.82 |
| 106 | 2.89 | Cl 78% | 2.30 | 1.46 | 1.77 | 1.84 |
| 107 | 2.91 | Cl 85% | 1.17 | 1.97 | 1.49 | 1.54 |
| 108 | 2.95 | Cl 84% | 2.23 | 1.76 | 1.74 | 1.91 |
| 109 | 2.96 | Cl 69% | 1.48 | 1.31 | 0.93 | 1.24 |
| 110 | 2.98 | Cl 82% | 2.47 | 1.17 | 1.40 | 1.68 |
| 111 | 3.00 | Cl 90% | 1.79 | 0.80 | 1.77 | 1.45 |
| 112 | 3.01 | Cl 84% | 1.08 | 1.77 | 1.29 | 1.38 |
| 113 | 3.04 | Cl 87% | 1.48 | 1.68 | 1.05 | 1.40 |
| 114 | 3.09 | Cl 78% | 1.44 | 1.51 | 1.34 | 1.43 |
| 115 | 3.12 | Cl 77% | 1.91 | 1.40 | 1.50 | 1.60 |
| 116 | 3.17 | Cl 72% | 1.87 | 1.23 | 1.41 | 1.51 |
| 117 | 3.18 | Cl 94% | 1.38 | 0.87 | 1.37 | 1.21 |
| 118 | 3.21 | Cl 86% | 1.68 | 0.78 | 1.59 | 1.35 |
| 119 | 3.24 | Cl 86% | 1.69 | 1.76 | 1.17 | 1.54 |
| 120 | 3.28 | Cl 91% | 1.85 | 1.52 | 1.03 | 1.46 |
| 121 | 3.30 | Cl 80% | 1.57 | 2.01 | 1.16 | 1.58 |
| 122 | 3.36 | Cl 85% | 1.53 | 1.72 | 1.39 | 1.55 |
| 123 | 3.37 | Cl 87% | 1.73 | 1.15 | 1.81 | 1.57 |
| 124 | 3.39 | Cl 87% | 1.77 | 1.79 | 0.94 | 1.50 |
| 125 | 3.41 | Cl 78% | 2.41 | 1.00 | 1.88 | 1.76 |
| 126 | 3.45 | Cl 87% | 0.99 | 0.61 | 1.84 | 1.15 |
| 127 | 3.49 | Cl 83% | 1.72 | 0.77 | 1.06 | 1.19 |
| 128 | 3.53 | Cl 74% | 1.63 | 1.02 | 1.19 | 1.28 |
| 129 | 3.58 | Cl 71% | 1.34 | 1.34 | 1.01 | 1.23 |
| 130 | 3.63 | Cl 80% | 1.44 | 1.40 | 0.62 | 1.15 |
| 131 | 3.69 | Cl 68% | 1.41 | 1.69 | 0.99 | 1.36 |
| 132 | 3.74 | Cl 73% | 1.68 | 1.06 | 1.22 | 1.32 |
| 133 | 3.93 | Cl 62% | 0.82 | 0.70 | 1.35 | 0.96 |
| 134 | 3.99 | Cl 82% | 1.95 | 1.85 | 1.04 | 1.61 |
| 135 | 4.01 | Cl 78% | 1.69 | 1.75 | 1.21 | 1.55 |
| 136 | 4.11 | Cl 65% | 1.53 | 1.69 | 0.73 | 1.32 |
| 137 | 4.18 | Cl 56% | 1.39 | 1.65 | 0.48 | 1.17 |
| 138 | 4.30 | Cl 53% | 1.30 | 1.01 | 0.04 | 0.79 |
| 139 | 4.53 | Cl 67% | 0.31 | 0.55 | −0.26 | 0.20 |
| 140 | 4.58 | Cl 52% | 0.86 | 0.92 | 0.72 | 0.83 |
| 141 | 4.76 | Cl 69% | 1.42 | 1.55 | 0.88 | 1.28 |
| 142 | 4.77 | Cl 65% | 1.41 | 1.54 | 0.98 | 1.31 |
| 143 | 4.90 | Cl 65% | −0.08 | −0.05 | 1.31 | 0.40 |
| 144 | 5.01 | Cl 77% | −0.53 | −0.25 | 2.18 | 0.47 |
| 145 | 5.14 | Cl 69% | 0.04 | 0.34 | 2.29 | 0.89 |
| 146 | 5.38 | Cl 91% | 0.86 | 1.15 | 1.52 | 1.18 |
| 147 | 5.54 | Cl 83% | 0.28 | 0.74 | 2.28 | 1.10 |
| 148 | 5.70 | Cl 56% | 1.17 | 1.83 | 0.57 | 1.19 |
| 149 | 5.83 | Cl 78% | 0.69 | 0.75 | 0.49 | 0.65 |
| 150 | 5.94 | Cl 76% | 0.98 | 1.12 | 0.31 | 0.80 |
| 151 | 6.00 | Cl 81% | 0.92 | 0.93 | 1.28 | 1.04 |
| 152 | 6.25 | Cl 92% | 0.63 | 1.26 | 2.59 | 1.49 |
| 153 | 6.37 | Cl 93% | 0.62 | 0.82 | 1.94 | 1.13 |
| 154 | 6.44 | Cl 93% | 1.54 | 1.70 | 1.33 | 1.52 |
| 155 | 6.46 | Cl 96% | 1.12 | 1.25 | 0.97 | 1.11 |
| 156 | 6.60 | Cl 83% | 0.75 | 0.92 | 2.54 | 1.40 |
| 157 | 6.70 | Cl 90% | 1.31 | 1.40 | 1.08 | 1.26 |
| 158 | 6.73 | Cl 81% | 0.52 | 0.85 | 2.17 | 1.18 |
| 159 | 6.78 | Cl 84% | 1.27 | 1.65 | 1.09 | 1.34 |
| 160 | 6.80 | Cl 84% | 0.68 | 0.74 | 1.53 | 0.98 |
| 161 | 7.14 | Cl 75% | 1.23 | 1.78 | 1.02 | 1.34 |
| 162 | 7.29 | Cl 89% | 0.23 | 0.54 | 2.13 | 0.97 |
| 163 | 7.33 | Cl 75% | 0.77 | 0.96 | 1.62 | 1.11 |
| 164 | 7.39 | Cl 91% | 0.94 | 0.81 | 1.08 | 0.94 |
| 165 | 7.52 | Cl 53% | 1.58 | 1.96 | 1.07 | 1.53 |
| 166 | 7.58 | Cl 82% | 0.72 | 0.89 | 1.09 | 0.90 |
| 167 | 7.67 | Cl 92% | 0.75 | 0.76 | 1.29 | 0.93 |
| 168 | 7.78 | Cl 81% | 0.45 | 0.62 | 1.43 | 0.83 |
| 169 | 7.99 | Cl 85% | −0.68 | −0.30 | 0.49 | −0.17 |
| 170 | 8.03 | Cl 69% | 1.37 | 1.72 | 1.32 | 1.47 |
| 171 | 8.17 | Cl 85% | 0.22 | 0.29 | −0.35 | 0.06 |
| 172 | 8.26 | Cl 83% | −0.19 | 0.37 | 1.37 | 0.52 |
| 173 | 8.51 | Cl 82% | 0.20 | 0.40 | 0.34 | 0.31 |
| 174 | 8.58 | Cl 72% | 0.71 | 0.65 | 1.01 | 0.79 |
| 175 | 8.62 | Cl 74% | 0.73 | 0.64 | 1.10 | 0.82 |
| 176 | 8.89 | Cl 66% | 0.53 | 0.77 | 1.67 | 0.99 |
| 177 | 9.04 | Cl 82% | 0.41 | 0.29 | −0.31 | 0.13 |
| 178 | 9.08 | Cl 88% | 0.46 | 0.41 | 0.29 | 0.38 |
| 179 | 9.39 | Cl 86% | 0.19 | 0.15 | 0.00 | 0.11 |
| 180 | 10.12 | Cl 79% | −0.47 | −0.78 | −2.41 | −1.22 |

Over the whole mesh, with the branches numbered by frequency at each wave vector:

| Branch | Range (THz) | Mean γ | Its standard deviation | Heat capacity at 300 K (k) | Mostly |
| --- | --- | --- | --- | --- | --- |
| 1 | 0.06 to 0.52 | 2.54 | 1.39 | 0.986 | Cl 41% |
| 2 | 0.13 to 0.61 | 2.27 | 1.25 | 1.000 | Cs 40% |
| 3 | 0.25 to 0.65 | 1.87 | 0.81 | 0.999 | Cs 42% |
| 4 | 0.41 to 0.68 | 1.94 | 0.61 | 0.999 | Cs 45% |
| 5 | 0.49 to 0.71 | 1.95 | 0.63 | 0.999 | Cs 46% |
| 6 | 0.53 to 0.74 | 2.00 | 0.63 | 0.999 | Cs 48% |
| 7 | 0.56 to 0.77 | 2.15 | 0.59 | 0.999 | Cs 49% |
| 8 | 0.59 to 0.79 | 2.22 | 0.51 | 0.999 | Cs 49% |
| 9 | 0.62 to 0.82 | 2.23 | 0.50 | 0.999 | Cs 51% |
| 10 | 0.67 to 0.83 | 2.10 | 0.40 | 0.999 | Cs 53% |
| 11 | 0.71 to 0.86 | 2.26 | 0.40 | 0.999 | Cs 55% |
| 12 | 0.73 to 0.88 | 2.30 | 0.41 | 0.999 | Cs 57% |
| 13 | 0.76 to 0.90 | 2.41 | 0.39 | 0.999 | Cs 58% |
| 14 | 0.80 to 0.92 | 2.52 | 0.37 | 0.998 | Cs 59% |
| 15 | 0.81 to 0.93 | 2.35 | 0.34 | 0.998 | Cs 59% |
| 16 | 0.86 to 0.96 | 2.36 | 0.36 | 0.998 | Cs 60% |
| 17 | 0.87 to 0.97 | 2.35 | 0.33 | 0.998 | Cs 60% |
| 18 | 0.89 to 0.98 | 2.36 | 0.30 | 0.998 | Cs 61% |
| 19 | 0.91 to 1.00 | 2.35 | 0.33 | 0.998 | Cs 61% |
| 20 | 0.93 to 1.01 | 2.41 | 0.31 | 0.998 | Cs 62% |
| 21 | 0.95 to 1.03 | 2.37 | 0.30 | 0.998 | Cs 63% |
| 22 | 0.97 to 1.04 | 2.34 | 0.34 | 0.998 | Cs 62% |
| 23 | 0.98 to 1.06 | 2.26 | 0.29 | 0.998 | Cs 63% |
| 24 | 0.99 to 1.08 | 2.28 | 0.28 | 0.998 | Cs 62% |
| 25 | 1.01 to 1.09 | 2.26 | 0.25 | 0.998 | Cs 62% |
| 26 | 1.03 to 1.10 | 2.25 | 0.26 | 0.998 | Cs 62% |
| 27 | 1.04 to 1.11 | 2.21 | 0.24 | 0.998 | Cs 62% |
| 28 | 1.06 to 1.13 | 2.20 | 0.30 | 0.997 | Cs 62% |
| 29 | 1.08 to 1.15 | 2.27 | 0.23 | 0.997 | Cs 62% |
| 30 | 1.10 to 1.16 | 2.25 | 0.23 | 0.997 | Cs 62% |
| 31 | 1.12 to 1.17 | 2.20 | 0.20 | 0.997 | Cs 63% |
| 32 | 1.13 to 1.19 | 2.16 | 0.21 | 0.997 | Cs 62% |
| 33 | 1.15 to 1.21 | 2.12 | 0.19 | 0.997 | Cs 60% |
| 34 | 1.16 to 1.22 | 2.09 | 0.23 | 0.997 | Cs 58% |
| 35 | 1.18 to 1.24 | 2.03 | 0.23 | 0.997 | Cs 57% |
| 36 | 1.20 to 1.26 | 1.98 | 0.20 | 0.997 | Cs 56% |
| 37 | 1.22 to 1.28 | 2.04 | 0.22 | 0.997 | Cs 56% |
| 38 | 1.24 to 1.30 | 2.01 | 0.20 | 0.997 | Cs 54% |
| 39 | 1.26 to 1.33 | 2.00 | 0.20 | 0.996 | Cs 54% |
| 40 | 1.27 to 1.36 | 2.00 | 0.18 | 0.996 | Cs 51% |
| 41 | 1.29 to 1.37 | 2.02 | 0.18 | 0.996 | Cs 52% |
| 42 | 1.32 to 1.39 | 2.05 | 0.21 | 0.996 | Cs 50% |
| 43 | 1.34 to 1.40 | 2.05 | 0.20 | 0.996 | Cs 46% |
| 44 | 1.36 to 1.42 | 2.14 | 0.21 | 0.996 | Cs 42% |
| 45 | 1.38 to 1.44 | 2.20 | 0.20 | 0.996 | Cs 41% |
| 46 | 1.40 to 1.46 | 2.24 | 0.20 | 0.996 | Cs 39% |
| 47 | 1.42 to 1.49 | 2.28 | 0.21 | 0.996 | Cl 39% |
| 48 | 1.44 to 1.51 | 2.28 | 0.17 | 0.995 | Cl 41% |
| 49 | 1.47 to 1.53 | 2.30 | 0.21 | 0.995 | Cl 40% |
| 50 | 1.49 to 1.54 | 2.33 | 0.22 | 0.995 | Cl 42% |
| 51 | 1.50 to 1.57 | 2.31 | 0.19 | 0.995 | Cl 43% |
| 52 | 1.53 to 1.60 | 2.34 | 0.22 | 0.995 | Cl 45% |
| 53 | 1.55 to 1.62 | 2.32 | 0.18 | 0.995 | Cl 47% |
| 54 | 1.57 to 1.65 | 2.30 | 0.22 | 0.994 | Cl 48% |
| 55 | 1.60 to 1.67 | 2.30 | 0.21 | 0.994 | Cl 51% |
| 56 | 1.62 to 1.69 | 2.20 | 0.22 | 0.994 | Cl 53% |
| 57 | 1.65 to 1.72 | 2.16 | 0.20 | 0.994 | Cl 53% |
| 58 | 1.67 to 1.74 | 2.08 | 0.19 | 0.994 | Cl 56% |
| 59 | 1.69 to 1.77 | 2.01 | 0.19 | 0.994 | Cl 56% |
| 60 | 1.70 to 1.80 | 1.98 | 0.17 | 0.993 | Cl 58% |
| 61 | 1.73 to 1.82 | 1.91 | 0.18 | 0.993 | Cl 62% |
| 62 | 1.75 to 1.84 | 1.95 | 0.18 | 0.993 | Cl 61% |
| 63 | 1.77 to 1.87 | 1.88 | 0.18 | 0.993 | Cl 60% |
| 64 | 1.80 to 1.89 | 1.86 | 0.19 | 0.993 | Cl 60% |
| 65 | 1.83 to 1.93 | 1.81 | 0.19 | 0.993 | Cl 61% |
| 66 | 1.86 to 1.94 | 1.81 | 0.18 | 0.992 | Cl 62% |
| 67 | 1.88 to 1.97 | 1.78 | 0.18 | 0.992 | Cl 61% |
| 68 | 1.89 to 1.99 | 1.79 | 0.20 | 0.992 | Cl 62% |
| 69 | 1.92 to 2.02 | 1.75 | 0.19 | 0.992 | Cl 60% |
| 70 | 1.94 to 2.04 | 1.67 | 0.17 | 0.992 | Cl 63% |
| 71 | 1.96 to 2.05 | 1.67 | 0.18 | 0.991 | Cl 63% |
| 72 | 1.99 to 2.07 | 1.71 | 0.18 | 0.991 | Cl 62% |
| 73 | 2.00 to 2.09 | 1.70 | 0.19 | 0.991 | Cl 62% |
| 74 | 2.04 to 2.12 | 1.71 | 0.18 | 0.991 | Cl 60% |
| 75 | 2.06 to 2.14 | 1.68 | 0.21 | 0.991 | Cl 59% |
| 76 | 2.07 to 2.15 | 1.66 | 0.22 | 0.990 | Cl 59% |
| 77 | 2.10 to 2.18 | 1.69 | 0.21 | 0.990 | Cl 61% |
| 78 | 2.11 to 2.21 | 1.66 | 0.22 | 0.990 | Cl 62% |
| 79 | 2.14 to 2.23 | 1.61 | 0.19 | 0.990 | Cl 62% |
| 80 | 2.16 to 2.26 | 1.52 | 0.20 | 0.990 | Cl 64% |
| 81 | 2.19 to 2.29 | 1.50 | 0.19 | 0.989 | Cl 67% |
| 82 | 2.22 to 2.32 | 1.51 | 0.21 | 0.989 | Cl 67% |
| 83 | 2.24 to 2.34 | 1.54 | 0.21 | 0.989 | Cl 68% |
| 84 | 2.28 to 2.36 | 1.57 | 0.21 | 0.989 | Cl 69% |
| 85 | 2.31 to 2.39 | 1.51 | 0.25 | 0.988 | Cl 67% |
| 86 | 2.33 to 2.42 | 1.50 | 0.20 | 0.988 | Cl 66% |
| 87 | 2.35 to 2.44 | 1.48 | 0.15 | 0.988 | Cl 67% |
| 88 | 2.39 to 2.46 | 1.51 | 0.16 | 0.988 | Cl 68% |
| 89 | 2.41 to 2.47 | 1.47 | 0.15 | 0.987 | Cl 69% |
| 90 | 2.44 to 2.49 | 1.47 | 0.15 | 0.987 | Cl 70% |
| 91 | 2.46 to 2.52 | 1.44 | 0.16 | 0.987 | Cl 71% |
| 92 | 2.48 to 2.54 | 1.50 | 0.15 | 0.987 | Cl 70% |
| 93 | 2.50 to 2.56 | 1.49 | 0.16 | 0.986 | Cl 72% |
| 94 | 2.53 to 2.58 | 1.51 | 0.15 | 0.986 | Cl 73% |
| 95 | 2.55 to 2.60 | 1.46 | 0.14 | 0.986 | Cl 73% |
| 96 | 2.57 to 2.64 | 1.49 | 0.15 | 0.986 | Cl 75% |
| 97 | 2.60 to 2.67 | 1.49 | 0.14 | 0.985 | Cl 77% |
| 98 | 2.64 to 2.69 | 1.48 | 0.10 | 0.985 | Cl 79% |
| 99 | 2.67 to 2.72 | 1.46 | 0.15 | 0.985 | Cl 78% |
| 100 | 2.70 to 2.74 | 1.48 | 0.15 | 0.984 | Cl 77% |
| 101 | 2.71 to 2.77 | 1.46 | 0.15 | 0.984 | Cl 77% |
| 102 | 2.74 to 2.79 | 1.50 | 0.17 | 0.984 | Cl 78% |
| 103 | 2.77 to 2.82 | 1.50 | 0.14 | 0.984 | Cl 80% |
| 104 | 2.79 to 2.86 | 1.54 | 0.20 | 0.983 | Cl 81% |
| 105 | 2.81 to 2.88 | 1.55 | 0.16 | 0.983 | Cl 81% |
| 106 | 2.83 to 2.90 | 1.58 | 0.13 | 0.983 | Cl 82% |
| 107 | 2.86 to 2.93 | 1.55 | 0.11 | 0.982 | Cl 82% |
| 108 | 2.88 to 2.96 | 1.56 | 0.12 | 0.982 | Cl 81% |
| 109 | 2.90 to 2.99 | 1.51 | 0.13 | 0.982 | Cl 80% |
| 110 | 2.92 to 3.01 | 1.50 | 0.10 | 0.981 | Cl 81% |
| 111 | 2.95 to 3.03 | 1.54 | 0.11 | 0.981 | Cl 82% |
| 112 | 2.98 to 3.06 | 1.52 | 0.11 | 0.981 | Cl 83% |
| 113 | 2.99 to 3.09 | 1.49 | 0.10 | 0.980 | Cl 82% |
| 114 | 3.02 to 3.12 | 1.46 | 0.09 | 0.980 | Cl 82% |
| 115 | 3.06 to 3.14 | 1.49 | 0.10 | 0.980 | Cl 83% |
| 116 | 3.09 to 3.19 | 1.50 | 0.11 | 0.979 | Cl 83% |
| 117 | 3.13 to 3.21 | 1.46 | 0.11 | 0.979 | Cl 84% |
| 118 | 3.16 to 3.25 | 1.48 | 0.08 | 0.978 | Cl 84% |
| 119 | 3.18 to 3.28 | 1.44 | 0.10 | 0.978 | Cl 81% |
| 120 | 3.21 to 3.30 | 1.46 | 0.11 | 0.978 | Cl 82% |
| 121 | 3.25 to 3.33 | 1.45 | 0.13 | 0.977 | Cl 82% |
| 122 | 3.29 to 3.36 | 1.44 | 0.10 | 0.977 | Cl 83% |
| 123 | 3.35 to 3.40 | 1.44 | 0.11 | 0.976 | Cl 84% |
| 124 | 3.37 to 3.43 | 1.43 | 0.09 | 0.976 | Cl 84% |
| 125 | 3.41 to 3.46 | 1.46 | 0.13 | 0.975 | Cl 83% |
| 126 | 3.43 to 3.49 | 1.35 | 0.08 | 0.975 | Cl 83% |
| 127 | 3.47 to 3.53 | 1.27 | 0.08 | 0.974 | Cl 82% |
| 128 | 3.50 to 3.56 | 1.25 | 0.07 | 0.974 | Cl 84% |
| 129 | 3.54 to 3.59 | 1.20 | 0.10 | 0.973 | Cl 81% |
| 130 | 3.57 to 3.65 | 1.21 | 0.12 | 0.973 | Cl 81% |
| 131 | 3.62 to 3.71 | 1.23 | 0.18 | 0.972 | Cl 78% |
| 132 | 3.66 to 3.79 | 1.37 | 0.10 | 0.971 | Cl 73% |
| 133 | 3.77 to 3.95 | 1.13 | 0.13 | 0.969 | Cl 61% |
| 134 | 3.85 to 4.01 | 1.30 | 0.12 | 0.968 | Cl 68% |
| 135 | 4.00 to 4.11 | 1.43 | 0.13 | 0.966 | Cl 71% |
| 136 | 4.10 to 4.19 | 1.30 | 0.11 | 0.964 | Cl 65% |
| 137 | 4.18 to 4.31 | 0.98 | 0.07 | 0.962 | Cl 57% |
| 138 | 4.30 to 4.47 | 0.90 | 0.13 | 0.960 | Cl 56% |
| 139 | 4.50 to 4.57 | 0.05 | 0.17 | 0.957 | Cl 71% |
| 140 | 4.57 to 4.78 | 0.85 | 0.11 | 0.955 | Cl 57% |
| 141 | 4.74 to 4.88 | 1.00 | 0.16 | 0.952 | Cl 59% |
| 142 | 4.78 to 4.92 | 1.06 | 0.23 | 0.951 | Cl 70% |
| 143 | 4.86 to 4.97 | 0.91 | 0.21 | 0.950 | Cl 67% |
| 144 | 4.96 to 5.06 | 0.72 | 0.17 | 0.948 | Cl 71% |
| 145 | 5.02 to 5.14 | 0.88 | 0.11 | 0.947 | Cl 71% |
| 146 | 5.15 to 5.51 | 1.08 | 0.14 | 0.942 | Cl 86% |
| 147 | 5.27 to 5.71 | 1.09 | 0.13 | 0.939 | Cl 85% |
| 148 | 5.70 to 5.87 | 1.13 | 0.11 | 0.932 | Cl 72% |
| 149 | 5.80 to 5.90 | 1.09 | 0.15 | 0.930 | Cl 73% |
| 150 | 5.87 to 5.99 | 1.05 | 0.12 | 0.928 | Cl 71% |
| 151 | 6.01 to 6.12 | 1.05 | 0.10 | 0.925 | Cl 85% |
| 152 | 6.18 to 6.30 | 1.29 | 0.14 | 0.921 | Cl 89% |
| 153 | 6.30 to 6.43 | 1.35 | 0.12 | 0.917 | Cl 92% |
| 154 | 6.40 to 6.47 | 1.42 | 0.09 | 0.916 | Cl 91% |
| 155 | 6.44 to 6.57 | 1.36 | 0.09 | 0.914 | Cl 88% |
| 156 | 6.54 to 6.67 | 1.32 | 0.10 | 0.912 | Cl 83% |
| 157 | 6.66 to 6.75 | 1.22 | 0.08 | 0.909 | Cl 84% |
| 158 | 6.70 to 6.84 | 1.22 | 0.10 | 0.908 | Cl 82% |
| 159 | 6.78 to 7.08 | 1.23 | 0.05 | 0.904 | Cl 82% |
| 160 | 6.84 to 7.18 | 1.09 | 0.09 | 0.900 | Cl 81% |
| 161 | 7.13 to 7.30 | 1.19 | 0.10 | 0.896 | Cl 78% |
| 162 | 7.20 to 7.35 | 1.05 | 0.10 | 0.894 | Cl 85% |
| 163 | 7.30 to 7.45 | 0.96 | 0.10 | 0.892 | Cl 85% |
| 164 | 7.36 to 7.50 | 0.99 | 0.08 | 0.891 | Cl 86% |
| 165 | 7.48 to 7.59 | 1.16 | 0.20 | 0.887 | Cl 75% |
| 166 | 7.53 to 7.68 | 0.98 | 0.09 | 0.886 | Cl 82% |
| 167 | 7.63 to 7.72 | 0.95 | 0.11 | 0.883 | Cl 84% |
| 168 | 7.67 to 7.78 | 0.96 | 0.09 | 0.882 | Cl 82% |
| 169 | 7.92 to 8.00 | 0.00 | 0.24 | 0.875 | Cl 82% |
| 170 | 8.02 to 8.18 | 0.48 | 0.41 | 0.871 | Cl 78% |
| 171 | 8.09 to 8.31 | 0.71 | 0.25 | 0.868 | Cl 76% |
| 172 | 8.24 to 8.44 | 0.68 | 0.26 | 0.864 | Cl 76% |
| 173 | 8.46 to 8.54 | 0.60 | 0.17 | 0.859 | Cl 77% |
| 174 | 8.52 to 8.63 | 0.46 | 0.18 | 0.857 | Cl 77% |
| 175 | 8.60 to 8.73 | 0.74 | 0.27 | 0.854 | Cl 79% |
| 176 | 8.71 to 8.88 | 0.88 | 0.18 | 0.851 | Cl 72% |
| 177 | 8.89 to 9.05 | 0.33 | 0.11 | 0.845 | Cl 82% |
| 178 | 9.05 to 9.12 | 0.20 | 0.10 | 0.841 | Cl 84% |
| 179 | 9.38 to 9.43 | 0.09 | 0.01 | 0.831 | Cl 85% |
| 180 | 10.12 to 10.15 | −1.21 | 0.01 | 0.807 | Cl 79% |

#### Expansion to first order

Warming at a fixed cell builds up a thermal pressure, positive in compression, whose slope with temperature is Σ c·γᵢ/V over the modes, where c is a mode's heat capacity. Letting the cell yield turns that into α = S·Σ c·γ/V. At 300 K, Cv = 2.9045 k per atom and V = 32.236 Å³ per atom, so Cv/V = 1.2440 MPa/K.

| Direction | γ, weighted by heat capacity | Thermal pressure's slope (MPa/K) | α (10⁻⁶/K) |
| --- | --- | --- | --- |
| xx | 1.974 | 2.456 | 74.28 |
| yy | 1.611 | 2.004 | 25.08 |
| zz | 1.241 | 1.544 | 0.93 |
| yz | 0.024 | 0.030 | 7.64 |
| xz | −0.014 | −0.018 | 4.64 |
| xy | −0.054 | −0.068 | −11.61 |

The first three add up to a volume coefficient of 100.3×10⁻⁶/K, and the shears are engineering strains. The tensor's principal values are 0.2, 25.1, 75.0×10⁻⁶/K. Zero-point motion alone swells the static cell by 0.58% in volume. The heat capacity at constant pressure adds T·V·α·C·α, which is 0.1646 k per atom at 300 K.

| T (K) | γ = αBV/Cv | α along a (10⁻⁶/K) | along b | along c | α volume | Volume over the static one (%) | Cp (J/(K mol of atoms)) |
| --- | --- | --- | --- | --- | --- | --- | --- |
| 30 | 2.133 | 41.69 | 18.79 | −7.10 | 49.16 | 0.647 | 9.287 |
| 40 | 2.041 | 51.51 | 21.46 | −5.97 | 61.33 | 0.702 | 12.134 |
| 50 | 1.975 | 57.92 | 23.37 | −4.81 | 69.87 | 0.768 | 14.319 |
| 75 | 1.864 | 66.18 | 26.59 | −2.55 | 82.57 | 0.960 | 18.020 |
| 100 | 1.797 | 69.72 | 28.57 | −1.11 | 89.24 | 1.176 | 20.308 |
| 125 | 1.754 | 71.50 | 29.82 | −0.20 | 93.11 | 1.404 | 21.812 |
| 150 | 1.726 | 72.52 | 30.63 | 0.39 | 95.51 | 1.640 | 22.846 |
| 200 | 1.693 | 73.56 | 31.57 | 1.05 | 98.18 | 2.125 | 24.153 |
| 250 | 1.677 | 74.06 | 32.06 | 1.39 | 99.53 | 2.620 | 24.953 |
| 300 | 1.667 | 74.34 | 32.34 | 1.59 | 100.29 | 3.120 | 25.518 |
| 350 | 1.661 | 74.51 | 32.52 | 1.71 | 100.76 | 3.622 | 25.961 |
| 400 | 1.657 | 74.62 | 32.63 | 1.79 | 101.07 | 4.127 | 26.335 |

Under 30 K the mesh is too coarse for the few modes that count. By 450 K the strain from warming has passed 1.7% in the mean or 3% in one direction, and a theory of first order gives no value.

#### The quasi-harmonic approximation over volume

At each of these volumes the cell's shape and the atoms were relaxed in the static potential, and the phonons were calculated again. Energies are in meV per atom, the static one being measured from the static minimum.

| Change (%) | Volume (Å³/atom) | Static energy | Static pressure (GPa) | Lowest mode (THz) | Mean (THz) | Phonons' free energy at 0 K | 300 K | 600 K | 900 K | In the fit |
| --- | --- | --- | --- | --- | --- | --- | --- | --- | --- | --- |
| −3.5 | 31.108 | 2.78 | 0.822 | 0.07 | 3.345 | 20.75 | −66.50 | −242.58 | −458.79 | yes |
| −2.0 | 31.592 | 0.88 | 0.445 | 0.07 | 3.283 | 20.37 | −68.34 | −246.20 | −464.19 | yes |
| −1.0 | 31.914 | 0.21 | 0.215 | 0.06 | 3.243 | 20.12 | −69.60 | −248.67 | −467.89 | yes |
| 0.0 | 32.236 | 0.00 | 0.000 | 0.06 | 3.202 | 19.87 | −70.93 | −251.30 | −471.82 | yes |
| 1.0 | 32.559 | 0.20 | −0.199 | 0.06 | 3.163 | 19.62 | −72.31 | −254.03 | −475.90 | yes |
| 2.0 | 32.881 | 0.79 | −0.384 | 0.05 | 3.128 | 19.40 | −73.47 | −256.30 | −479.31 | yes |
| 3.5 | 33.365 | 2.33 | −0.630 | 0.03 | 3.080 | 19.10 | −75.32 | −259.98 | −484.81 | yes |
| 5.0 | 33.848 | 4.57 | −0.848 | 0.02 | 3.035 | 18.83 | −77.00 | −263.27 | −489.73 | yes |
| 7.0 | 34.493 | 8.52 | −1.116 | 0.31i | 2.975 | 18.46 | −78.88 | −266.82 | −494.89 | no |
| 9.5 | 35.299 | 14.62 | −1.335 | 0.33i | 2.928 | 18.17 | −79.33 | −267.12 | −494.82 | no |

Modes that are imaginary or under 0.1 THz are left out of the sums, and take their entropy with them. So the fit uses the longest run of volumes round the static one in which a real lowest mode keeps a third of its frequency, the share that is left out changes by under 0.05%, the cell relaxed, and the results lie on smooth curves.

The static energy is fitted by a third-order Birch–Murnaghan curve, which gives the calculated pressures within 0.01 GPa, and the phonons' free energy by a parabola, which misses it at 300 K by at most 0.097 meV per atom. Their sum F is least at the equilibrium volume. There B = V·∂²F/∂V², α = (∂s/∂V)/B with s the entropy, and Cp = Cv + T·V·B·α².

| T (K) | Volume (Å³/atom) | B (GPa) | α volume (10⁻⁶/K) | The same to first order | Cp (J/(K mol of atoms)) |
| --- | --- | --- | --- | --- | --- |
| 0 | 32.4178 | 20.4 | 0.0 | 0.0 | 0.000 |
| 50 | 32.4801 | 20.0 | 70.5 | 69.9 | 14.404 |
| 75 | 32.5431 | 19.7 | 83.7 | 82.6 | 18.078 |
| 100 | 32.6150 | 19.5 | 91.3 | 89.2 | 20.344 |
| 125 | 32.6911 | 19.2 | 96.1 | 93.1 | 21.827 |
| 150 | 32.7712 | 18.9 | 99.6 | 95.5 | 22.845 |
| 200 | 32.9397 | 18.4 | 104.5 | 98.2 | 24.129 |
| 250 | 33.1151 | 17.9 | 108.2 | 99.5 | 24.918 |
| 300 | 33.2973 | 17.3 | 111.5 | 100.3 | 25.484 |
| 350 | 33.4864 | 16.8 | 114.5 | 100.8 | 25.939 |
| 400 | 33.6809 | 16.3 | 117.5 | 101.1 | 26.336 |

By 450 K the least free energy has left the volumes in the fit, and no value is given.

#### Error bars

The first-order calculation was repeated with a supercell of 180 atoms, a mesh of 8×4×2 and strains of ±1.0%. Its lowest mode is 0.05i THz. At 300 K the two runs give the following.

| Run | α along a (10⁻⁶/K) | along b | along c | α volume | γ = αBV/Cv | Static B (GPa) | Cp (J/(K mol of atoms)) | Entropy (J/(K mol of atoms)) |
| --- | --- | --- | --- | --- | --- | --- | --- | --- |
| Main | 74.34 | 32.34 | 1.59 | 100.29 | 1.67 | 20.68 | 25.52 | 48.58 |
| Repeated | 84.82 | 17.78 | 2.61 | 96.31 | 1.60 | 20.65 | 25.48 | 48.62 |

The fit over volume was repeated without an outer volume.

| Fit | B (GPa) | α volume (10⁻⁶/K) |
| --- | --- | --- |
| All volumes | 17.32 | 111.46 |
| Without the smallest | 18.20 | 104.23 |
| Without the largest | 16.70 | 120.81 |

| Value | Source | Arithmetic | Change |
| --- | --- | --- | --- |
| Volume expansion, first order (10⁻⁶/K) | supercell, mesh and strain | 96.31 − 100.29 | −3.98 |
| Volume expansion, first order (10⁻⁶/K) | the two theories | 111.46 − 100.29 | 11.17 |
| Volume expansion, quasi-harmonic over volume (10⁻⁶/K) | the two theories | 100.29 − 111.46 | −11.17 |
| Volume expansion, quasi-harmonic over volume (10⁻⁶/K) | the fit's range | 120.81 − 111.46 | 9.35 |
| Grüneisen parameter, αBV/Cv | supercell, mesh and strain | 1.60 − 1.67 | −0.07 |
| Grüneisen parameter, αBV/Cv | the two theories | 11.17 × 0.0166, which is BV/Cv in 10⁶ K | 0.19 |
| Cp (J/(K mol of atoms)) | supercell, mesh and strain | 25.48 − 25.52 | −0.04 |
| Cp (J/(K mol of atoms)) | the expansion's bar | 2 × 11.86/100.29 × 1.37, which is Cp − Cv | 0.32 |
| Vibrational entropy (J/(K mol of atoms)) | supercell, mesh and strain | 48.62 − 48.58 | 0.04 |
| Static bulk modulus (GPa) | supercell, mesh and strain | 20.65 − 20.68 | −0.03 |
| Bulk modulus, quasi-harmonic over volume (GPa) | the fit's range | 18.20 − 17.32 | 0.88 |

A value's bar is the root of the sum of the squares of its changes, and at least one in the last place that is printed.

### Ordering F2-392

The ordering (P1, 60 atoms) was taken from DFT and relaxed again in the learned potential, since phonons need a structure at rest in the forces that are used. Its volume went from 32.213 to 32.105 Å³ per atom, a change of −0.3%, and the furthest that an atom moved within the cell was 0.346 Å. The conventional cell is then a = 7.503, b = 13.292 and c = 20.644 Å, with α = 94.7°, β = 100.8° and γ = 105.8°.

The force constants come from moving each of the 60 atoms of the primitive cell by ±0.02 Å along three axes, in a supercell of 300 atoms whose shortest repeat is 22.6 Å. On a mesh of 12×6×4 wave vectors, which avoids Γ, the frequencies reach 10.24 THz and average 3.21 THz. The lowest is 0.10 THz, so none is imaginary.

The mesh's modes are spread as follows, per atom of the crystal. Each mode is divided among the elements by their shares of its kinetic energy.

| Frequency (THz) | All | Cl | Sr | Eu | Ca | Cs | Hg | Pb |
| --- | --- | --- | --- | --- | --- | --- | --- | --- |
| 0.00 to 0.34 | 0.0075 | 0.0025 | 0.0002 | 0.0004 | 0.0001 | 0.0028 | 0.0010 | 0.0005 |
| 0.34 to 0.68 | 0.1024 | 0.0353 | 0.0015 | 0.0033 | 0.0006 | 0.0465 | 0.0105 | 0.0049 |
| 0.68 to 1.02 | 0.2615 | 0.0663 | 0.0029 | 0.0051 | 0.0010 | 0.1444 | 0.0297 | 0.0121 |
| 1.02 to 1.37 | 0.3170 | 0.0646 | 0.0040 | 0.0076 | 0.0012 | 0.1885 | 0.0355 | 0.0157 |
| 1.37 to 1.71 | 0.2522 | 0.1093 | 0.0046 | 0.0073 | 0.0015 | 0.0869 | 0.0339 | 0.0087 |
| 1.71 to 2.05 | 0.2292 | 0.1285 | 0.0049 | 0.0085 | 0.0018 | 0.0476 | 0.0248 | 0.0131 |
| 2.05 to 2.39 | 0.2333 | 0.1477 | 0.0059 | 0.0127 | 0.0013 | 0.0315 | 0.0198 | 0.0144 |
| 2.39 to 2.73 | 0.2306 | 0.1665 | 0.0070 | 0.0106 | 0.0014 | 0.0208 | 0.0155 | 0.0087 |
| 2.73 to 3.07 | 0.2286 | 0.1823 | 0.0065 | 0.0109 | 0.0020 | 0.0149 | 0.0074 | 0.0046 |
| 3.07 to 3.41 | 0.1816 | 0.1518 | 0.0076 | 0.0064 | 0.0017 | 0.0092 | 0.0028 | 0.0020 |
| 3.41 to 3.76 | 0.1427 | 0.1207 | 0.0063 | 0.0039 | 0.0018 | 0.0043 | 0.0026 | 0.0031 |
| 3.76 to 4.10 | 0.0801 | 0.0554 | 0.0085 | 0.0083 | 0.0012 | 0.0009 | 0.0012 | 0.0047 |
| 4.10 to 4.44 | 0.0229 | 0.0167 | 0.0017 | 0.0017 | 0.0012 | 0.0002 | 0.0003 | 0.0010 |
| 4.44 to 4.78 | 0.0677 | 0.0454 | 0.0095 | 0.0014 | 0.0069 | 0.0005 | 0.0007 | 0.0034 |
| 4.78 to 5.12 | 0.0385 | 0.0247 | 0.0022 | 0.0009 | 0.0094 | 0.0002 | 0.0007 | 0.0004 |
| 5.12 to 5.46 | 0.0491 | 0.0309 | 0.0037 | 0.0017 | 0.0115 | 0.0002 | 0.0007 | 0.0004 |
| 5.46 to 5.80 | 0.0663 | 0.0470 | 0.0061 | 0.0026 | 0.0094 | 0.0002 | 0.0008 | 0.0004 |
| 5.80 to 6.15 | 0.0287 | 0.0235 | 0.0024 | 0.0007 | 0.0018 | 0.0000 | 0.0001 | 0.0002 |
| 6.15 to 6.49 | 0.0617 | 0.0528 | 0.0021 | 0.0011 | 0.0047 | 0.0001 | 0.0003 | 0.0007 |
| 6.49 to 6.83 | 0.0434 | 0.0383 | 0.0022 | 0.0010 | 0.0012 | 0.0000 | 0.0004 | 0.0002 |
| 6.83 to 7.17 | 0.0441 | 0.0374 | 0.0031 | 0.0012 | 0.0019 | 0.0000 | 0.0004 | 0.0001 |
| 7.17 to 7.51 | 0.0564 | 0.0469 | 0.0037 | 0.0009 | 0.0040 | 0.0001 | 0.0006 | 0.0002 |
| 7.51 to 7.85 | 0.0594 | 0.0495 | 0.0013 | 0.0011 | 0.0067 | 0.0001 | 0.0004 | 0.0002 |
| 7.85 to 8.19 | 0.0582 | 0.0461 | 0.0015 | 0.0006 | 0.0093 | 0.0001 | 0.0005 | 0.0001 |
| 8.19 to 8.54 | 0.0369 | 0.0322 | 0.0002 | 0.0001 | 0.0040 | 0.0000 | 0.0003 | 0.0001 |
| 8.54 to 8.88 | 0.0435 | 0.0316 | 0.0002 | 0.0001 | 0.0094 | 0.0001 | 0.0021 | 0.0000 |
| 8.88 to 9.22 | 0.0231 | 0.0179 | 0.0001 | 0.0000 | 0.0029 | 0.0000 | 0.0021 | 0.0000 |
| 9.22 to 9.56 | 0.0167 | 0.0153 | 0.0001 | 0.0000 | 0.0000 | 0.0000 | 0.0012 | 0.0000 |
| 9.90 to 10.24 | 0.0167 | 0.0131 | 0.0000 | 0.0000 | 0.0000 | 0.0000 | 0.0036 | 0.0000 |

#### Heat capacity and entropy

With x = hν/kT, a mode adds k·x²eˣ/(eˣ − 1)² to the heat capacity, k[x/(eˣ − 1) − ln(1 − e⁻ˣ)] to the entropy, and hν/2 + kT ln(1 − e⁻ˣ) to the free energy. These are averaged over the mesh, and given per atom. The mean square frequency is 15.59 THz², which corresponds to a Debye temperature of (h/k)·√(5⟨ν²⟩/3) = 245 K.

| T (K) | Free energy (meV) | Energy (meV) | Entropy (k) | Cv (k) | Cv (J/(g K)) |
| --- | --- | --- | --- | --- | --- |
| 0 | 19.88 | 19.88 | 0.0000 | 0.0000 | 0.0000 |
| 30 | 19.26 | 21.06 | 0.6968 | 1.0945 | 0.1175 |
| 40 | 18.50 | 22.15 | 1.0604 | 1.4344 | 0.1540 |
| 50 | 17.43 | 23.51 | 1.4098 | 1.6960 | 0.1821 |
| 75 | 13.53 | 27.68 | 2.1885 | 2.1348 | 0.2292 |
| 100 | 8.09 | 32.58 | 2.8418 | 2.3983 | 0.2575 |
| 125 | 1.36 | 37.94 | 3.3962 | 2.5648 | 0.2753 |
| 150 | −6.49 | 43.59 | 3.8741 | 2.6742 | 0.2871 |
| 200 | −24.95 | 55.42 | 4.6629 | 2.8010 | 0.3007 |
| 250 | −46.45 | 67.64 | 5.2958 | 2.8673 | 0.3078 |
| 300 | −70.43 | 80.09 | 5.8222 | 2.9056 | 0.3119 |
| 350 | −96.51 | 92.66 | 6.2721 | 2.9297 | 0.3145 |
| 400 | −124.40 | 105.32 | 6.6644 | 2.9456 | 0.3162 |
| 450 | −153.87 | 118.04 | 7.0120 | 2.9568 | 0.3174 |
| 500 | −184.77 | 130.80 | 7.3240 | 2.9648 | 0.3183 |
| 600 | −250.29 | 156.40 | 7.8656 | 2.9754 | 0.3194 |
| 700 | −320.09 | 182.07 | 8.3247 | 2.9819 | 0.3201 |
| 800 | −393.59 | 207.78 | 8.7232 | 2.9861 | 0.3206 |
| 900 | −470.30 | 233.53 | 9.0751 | 2.9890 | 0.3209 |
| 1000 | −549.89 | 259.29 | 9.3901 | 2.9911 | 0.3211 |

#### Stiffness

The cell was strained by ±0.6% in each of the six Voigt directions, with shears as engineering strains, and its atoms were relaxed each time. x, y and z are the Cartesian axes in which the conventional cell's unit vectors are a = (1.000, 0.005, −0.003), b = (−0.277, 0.961, 0.004), c = (−0.184, −0.143, 0.973). Stresses are in GPa, and positive in tension.

| Strain | xx | yy | zz | yz | xz | xy | Energy (meV/atom) | Largest shift (Å) |
| --- | --- | --- | --- | --- | --- | --- | --- | --- |
| +xx | 0.180 | 0.103 | 0.097 | −0.007 | 0.003 | −0.006 | 0.111 | 0.045 |
| −xx | −0.189 | −0.110 | −0.099 | 0.009 | −0.003 | 0.004 | 0.115 | 0.042 |
| +yy | 0.104 | 0.177 | 0.103 | −0.004 | 0.005 | −0.001 | 0.109 | 0.044 |
| −yy | −0.109 | −0.187 | −0.109 | 0.003 | −0.004 | 0.001 | 0.114 | 0.043 |
| +zz | 0.095 | 0.102 | 0.216 | 0.030 | 0.005 | 0.003 | 0.133 | 0.036 |
| −zz | −0.102 | −0.111 | −0.219 | −0.028 | −0.007 | −0.008 | 0.132 | 0.078 |
| +yz | −0.009 | −0.005 | 0.031 | 0.060 | 0.002 | 0.002 | 0.038 | 0.023 |
| −yz | 0.006 | 0.002 | −0.028 | −0.056 | −0.004 | −0.005 | 0.037 | 0.052 |
| +xz | 0.003 | 0.005 | 0.005 | 0.002 | 0.052 | −0.015 | 0.033 | 0.016 |
| −xz | −0.004 | −0.005 | −0.005 | −0.003 | −0.052 | 0.014 | 0.034 | 0.017 |
| +xy | −0.006 | −0.002 | 0.005 | 0.003 | −0.015 | 0.072 | 0.045 | 0.043 |
| −xy | 0.004 | −0.001 | −0.003 | −0.003 | 0.014 | −0.073 | 0.046 | 0.036 |

Each column of the stiffness is the difference between two such stresses over 0.012. So C₁₁ = (0.180 − (−0.189))/0.012 = 30.8 GPa. Making the matrix symmetric and giving it the relaxed structure's symmetry changes no entry by more than 0.1 GPa.

| C (GPa) | xx | yy | zz | yz | xz | xy |
| --- | --- | --- | --- | --- | --- | --- |
| xx | 30.8 | 17.8 | 16.4 | −1.2 | 0.6 | −0.8 |
| yy | 17.8 | 30.4 | 17.7 | −0.6 | 0.8 | −0.1 |
| zz | 16.4 | 17.7 | 36.3 | 4.8 | 0.9 | 0.8 |
| yz | −1.2 | −0.6 | 4.8 | 9.7 | 0.5 | 0.5 |
| xz | 0.6 | 0.8 | 0.9 | 0.5 | 8.6 | −2.4 |
| xy | −0.8 | −0.1 | 0.8 | 0.5 | −2.4 | 12.0 |

Its least eigenvalue is 7.1 GPa, so it resists every strain. Its inverse is the compliance S, and one over the sum of S's upper left nine entries is the static bulk modulus under even pressure, 22.1 GPa.

#### Grüneisen parameters

The force constants were calculated again in each of the twelve strained cells. A mode with eigenvector e and angular frequency ω then has γᵢ = −⟨e|∂D/∂εᵢ|e⟩/(2ω²) = −∂ln ω/∂εᵢ, where D is the dynamical matrix, and its volume parameter is the mean of γ along x, y and z. The optical modes at Γ are these. Modes within 0.005 THz share their mean. No separate long-range electric term is added to the phonons, so the splitting of longitudinal from transverse optical modes is missing at Γ and rough near it.

| Mode | THz | Mostly | γ xx | γ yy | γ zz | γ volume |
| --- | --- | --- | --- | --- | --- | --- |
| 4 | 0.40 | Cl 53% | 6.38 | 19.20 | −15.22 | 3.45 |
| 5 | 0.52 | Cs 51% | 2.91 | −4.44 | 4.40 | 0.96 |
| 6 | 0.59 | Cs 43% | −0.76 | 2.75 | 1.23 | 1.07 |
| 7 | 0.60 | Cs 51% | 2.71 | 5.26 | −1.86 | 2.04 |
| 8 | 0.63 | Cs 50% | 1.46 | 0.82 | 0.19 | 0.82 |
| 9 | 0.64 | Cs 47% | 0.40 | 2.45 | 1.09 | 1.31 |
| 10 | 0.68 | Cs 54% | 1.66 | 5.26 | 1.10 | 2.67 |
| 11 | 0.73 | Cs 58% | 3.15 | 0.42 | 4.49 | 2.69 |
| 12 | 0.75 | Cs 53% | 2.85 | 1.54 | −1.15 | 1.08 |
| 13 | 0.80 | Cs 55% | 3.89 | 4.88 | 1.14 | 3.31 |
| 14 | 0.82 | Cs 44% | 1.73 | 1.15 | 1.13 | 1.34 |
| 15 | 0.83 | Cs 51% | 0.94 | 2.02 | 2.41 | 1.79 |
| 16 | 0.85 | Cs 55% | 3.31 | 3.43 | −0.39 | 2.12 |
| 17 | 0.89 | Cs 56% | 0.88 | 2.40 | 1.91 | 1.73 |
| 18 | 0.90 | Cs 59% | 0.79 | 2.50 | 3.19 | 2.16 |
| 19 | 0.93 | Cs 47% | 7.18 | 0.03 | 3.21 | 3.47 |
| 20 | 0.94 | Cs 55% | 5.06 | 3.57 | 0.93 | 3.18 |
| 21 | 0.96 | Cs 61% | 2.58 | 0.72 | −1.40 | 0.63 |
| 22 | 1.00 | Cs 57% | 2.69 | 2.18 | 2.21 | 2.36 |
| 23 | 1.01 | Cs 53% | 6.38 | 0.93 | −0.09 | 2.40 |
| 24 | 1.04 | Cs 70% | 3.06 | 2.58 | 1.58 | 2.41 |
| 25 | 1.04 | Cs 65% | 2.52 | 1.76 | 1.58 | 1.95 |
| 26 | 1.06 | Cs 72% | 2.52 | 1.49 | 2.88 | 2.30 |
| 27 | 1.06 | Cs 65% | 2.52 | 1.49 | 2.88 | 2.30 |
| 28 | 1.09 | Cs 61% | 4.84 | 0.66 | −0.13 | 1.79 |
| 29 | 1.11 | Cs 66% | 3.10 | 0.79 | 0.47 | 1.45 |
| 30 | 1.12 | Cs 74% | 3.98 | 0.11 | 1.73 | 1.94 |
| 31 | 1.13 | Cs 75% | 3.42 | 2.13 | 2.21 | 2.59 |
| 32 | 1.16 | Cs 73% | 4.83 | 1.07 | 1.63 | 2.51 |
| 33 | 1.16 | Cs 72% | 4.83 | 1.07 | 1.63 | 2.51 |
| 34 | 1.19 | Cs 67% | 2.84 | 1.34 | 1.37 | 1.85 |
| 35 | 1.20 | Cs 65% | 3.16 | 0.35 | 3.21 | 2.24 |
| 36 | 1.23 | Cs 51% | 1.89 | 2.44 | 2.06 | 2.13 |
| 37 | 1.24 | Cs 62% | 3.43 | 1.17 | 1.57 | 2.06 |
| 38 | 1.27 | Cs 38% | 2.53 | 1.35 | 1.63 | 1.83 |
| 39 | 1.30 | Cs 47% | 2.96 | 2.66 | 1.82 | 2.48 |
| 40 | 1.33 | Cs 50% | 3.21 | 2.81 | 2.75 | 2.92 |
| 41 | 1.35 | Cs 50% | 3.29 | 1.82 | 0.93 | 2.01 |
| 42 | 1.37 | Cs 34% | 3.23 | 2.21 | 1.18 | 2.21 |
| 43 | 1.41 | Cs 41% | 2.91 | 2.06 | 3.50 | 2.82 |
| 44 | 1.43 | Cl 49% | 4.96 | 2.64 | 1.63 | 3.08 |
| 45 | 1.44 | Cs 49% | 4.36 | 2.00 | −0.05 | 2.10 |
| 46 | 1.47 | Cs 50% | 3.62 | 1.70 | 2.05 | 2.46 |
| 47 | 1.48 | Cl 46% | 2.59 | 3.57 | 1.69 | 2.62 |
| 48 | 1.51 | Cs 44% | 3.71 | 2.34 | 1.26 | 2.44 |
| 49 | 1.52 | Cl 44% | 2.75 | 2.45 | 0.17 | 1.79 |
| 50 | 1.55 | Cl 44% | 4.78 | 2.68 | 1.16 | 2.87 |
| 51 | 1.57 | Cl 63% | 3.56 | 3.20 | −0.09 | 2.22 |
| 52 | 1.58 | Cl 54% | 4.28 | 2.59 | 1.52 | 2.79 |
| 53 | 1.60 | Cl 52% | 3.30 | 2.09 | 0.91 | 2.10 |
| 54 | 1.62 | Cl 56% | 3.89 | 2.86 | 1.37 | 2.71 |
| 55 | 1.66 | Cl 46% | 3.61 | 2.07 | 1.15 | 2.28 |
| 56 | 1.68 | Cl 44% | 3.15 | 1.76 | 0.37 | 1.76 |
| 57 | 1.69 | Cl 71% | 3.15 | 1.76 | 0.37 | 1.76 |
| 58 | 1.69 | Cl 54% | 4.14 | 2.17 | 1.66 | 2.66 |
| 59 | 1.75 | Cl 64% | 3.99 | 2.24 | 0.01 | 2.08 |
| 60 | 1.76 | Cl 47% | 4.07 | 2.48 | 1.35 | 2.63 |
| 61 | 1.78 | Cl 43% | 3.50 | 2.57 | 0.63 | 2.23 |
| 62 | 1.80 | Cl 57% | 3.88 | 2.45 | −0.73 | 1.87 |
| 63 | 1.85 | Cl 57% | 3.90 | 2.60 | 1.17 | 2.56 |
| 64 | 1.86 | Cl 72% | 3.58 | 2.39 | −0.34 | 1.88 |
| 65 | 1.88 | Cl 58% | 3.05 | 1.38 | 2.56 | 2.33 |
| 66 | 1.89 | Cl 53% | 2.51 | 2.76 | 1.68 | 2.32 |
| 67 | 1.95 | Cl 54% | 2.37 | 1.43 | 1.02 | 1.61 |
| 68 | 1.97 | Cl 62% | 3.56 | 2.11 | 0.64 | 2.10 |
| 69 | 2.00 | Cl 62% | 2.29 | 2.18 | 1.37 | 1.95 |
| 70 | 2.01 | Cl 66% | 2.00 | 2.30 | 1.85 | 2.05 |
| 71 | 2.04 | Cl 52% | 2.91 | 1.40 | 0.76 | 1.69 |
| 72 | 2.04 | Cl 58% | 2.91 | 1.40 | 0.76 | 1.69 |
| 73 | 2.09 | Cl 50% | 2.70 | 1.71 | 1.75 | 2.05 |
| 74 | 2.12 | Cl 49% | 2.31 | 2.10 | 1.93 | 2.12 |
| 75 | 2.13 | Cl 59% | 2.36 | 1.00 | 0.79 | 1.38 |
| 76 | 2.15 | Cl 50% | 1.86 | 0.79 | 1.72 | 1.45 |
| 77 | 2.17 | Cl 68% | 2.87 | 2.25 | 0.82 | 1.98 |
| 78 | 2.20 | Cl 52% | 2.65 | 1.66 | 1.26 | 1.85 |
| 79 | 2.21 | Cl 67% | 2.13 | 1.56 | 1.13 | 1.61 |
| 80 | 2.23 | Cl 62% | 1.89 | 0.94 | 1.40 | 1.41 |
| 81 | 2.24 | Cl 55% | 2.30 | 1.17 | 0.36 | 1.28 |
| 82 | 2.28 | Cl 70% | 2.70 | 1.45 | 0.82 | 1.66 |
| 83 | 2.31 | Cl 64% | 2.13 | 1.50 | 1.59 | 1.74 |
| 84 | 2.32 | Cl 67% | 2.73 | 1.65 | 0.55 | 1.65 |
| 85 | 2.33 | Cl 61% | 2.05 | 1.34 | 1.32 | 1.57 |
| 86 | 2.40 | Cl 63% | 1.66 | 1.08 | 1.52 | 1.42 |
| 87 | 2.42 | Cl 71% | 2.24 | 1.89 | 1.71 | 1.95 |
| 88 | 2.44 | Cl 62% | 2.46 | 2.27 | 1.61 | 2.11 |
| 89 | 2.47 | Cl 73% | 2.34 | 1.68 | 0.72 | 1.58 |
| 90 | 2.48 | Cl 74% | 2.42 | 1.57 | 1.41 | 1.80 |
| 91 | 2.50 | Cl 69% | 1.93 | 1.12 | 0.59 | 1.21 |
| 92 | 2.53 | Cl 67% | 1.98 | 1.57 | 0.99 | 1.51 |
| 93 | 2.60 | Cl 72% | 1.27 | 0.88 | 0.68 | 0.94 |
| 94 | 2.63 | Cl 76% | 2.56 | 1.91 | 0.63 | 1.70 |
| 95 | 2.63 | Cl 74% | 2.15 | 1.60 | 1.00 | 1.58 |
| 96 | 2.66 | Cl 73% | 2.52 | 2.20 | 0.55 | 1.76 |
| 97 | 2.68 | Cl 74% | 1.55 | 1.37 | 1.53 | 1.48 |
| 98 | 2.73 | Cl 73% | 1.85 | 1.50 | 1.31 | 1.55 |
| 99 | 2.74 | Cl 75% | 1.90 | 1.54 | 1.08 | 1.51 |
| 100 | 2.76 | Cl 79% | 2.00 | 1.71 | 1.44 | 1.72 |
| 101 | 2.79 | Cl 80% | 2.32 | 2.10 | 1.11 | 1.84 |
| 102 | 2.82 | Cl 75% | 2.02 | 1.24 | 0.89 | 1.38 |
| 103 | 2.83 | Cl 59% | 1.87 | 1.67 | 0.72 | 1.42 |
| 104 | 2.87 | Cl 73% | 1.93 | 1.33 | 1.16 | 1.47 |
| 105 | 2.89 | Cl 69% | 2.18 | 0.98 | 0.88 | 1.35 |
| 106 | 2.91 | Cl 73% | 1.74 | 1.53 | 1.70 | 1.66 |
| 107 | 2.92 | Cl 79% | 1.81 | 1.72 | 1.70 | 1.74 |
| 108 | 2.98 | Cl 82% | 2.10 | 1.59 | 1.05 | 1.58 |
| 109 | 2.99 | Cl 85% | 2.48 | 2.03 | 0.80 | 1.77 |
| 110 | 3.01 | Cl 79% | 2.31 | 1.90 | 0.96 | 1.72 |
| 111 | 3.02 | Cl 80% | 2.03 | 1.17 | 0.68 | 1.29 |
| 112 | 3.04 | Cl 78% | 2.54 | 2.52 | 1.67 | 2.25 |
| 113 | 3.06 | Cl 91% | 2.11 | 1.70 | 1.78 | 1.86 |
| 114 | 3.09 | Cl 86% | 2.19 | 1.77 | 1.78 | 1.91 |
| 115 | 3.12 | Cl 83% | 2.23 | 2.01 | 1.67 | 1.97 |
| 116 | 3.14 | Cl 85% | 1.73 | 1.83 | 1.06 | 1.54 |
| 117 | 3.17 | Cl 79% | 2.18 | 1.60 | 1.03 | 1.60 |
| 118 | 3.26 | Cl 91% | 2.09 | 1.82 | 1.38 | 1.76 |
| 119 | 3.27 | Cl 90% | 2.09 | 1.82 | 1.38 | 1.76 |
| 120 | 3.30 | Cl 89% | 1.39 | 1.31 | 1.64 | 1.45 |
| 121 | 3.34 | Cl 90% | 1.93 | 1.77 | 1.53 | 1.74 |
| 122 | 3.39 | Cl 93% | 1.81 | 1.62 | 1.69 | 1.71 |
| 123 | 3.41 | Cl 82% | 1.95 | 1.71 | 1.26 | 1.64 |
| 124 | 3.46 | Cl 88% | 2.11 | 1.54 | 0.64 | 1.43 |
| 125 | 3.52 | Cl 79% | 2.40 | 1.72 | 1.31 | 1.81 |
| 126 | 3.55 | Cl 81% | 1.94 | 1.40 | 0.75 | 1.36 |
| 127 | 3.59 | Cl 76% | 1.28 | 1.07 | 1.18 | 1.18 |
| 128 | 3.60 | Cl 86% | 1.68 | 1.44 | 0.92 | 1.35 |
| 129 | 3.66 | Cl 83% | 2.02 | 1.85 | 1.69 | 1.85 |
| 130 | 3.67 | Cl 85% | 1.64 | 1.32 | 1.65 | 1.53 |
| 131 | 3.77 | Cl 80% | 2.13 | 1.72 | 1.15 | 1.67 |
| 132 | 3.83 | Cl 88% | 2.38 | 1.78 | 0.41 | 1.53 |
| 133 | 3.85 | Cl 77% | 2.57 | 1.65 | 0.82 | 1.68 |
| 134 | 3.95 | Cl 71% | 2.07 | 1.17 | 1.54 | 1.60 |
| 135 | 3.99 | Cl 54% | 0.93 | 0.89 | 1.79 | 1.20 |
| 136 | 4.08 | Cl 80% | 2.82 | 1.57 | 1.22 | 1.87 |
| 137 | 4.22 | Cl 81% | 1.06 | 1.32 | 1.88 | 1.42 |
| 138 | 4.30 | Cl 48% | 1.50 | 1.36 | −0.02 | 0.94 |
| 139 | 4.51 | Cl 76% | 0.81 | 1.16 | 2.02 | 1.33 |
| 140 | 4.57 | Cl 57% | 1.57 | 1.00 | 0.57 | 1.04 |
| 141 | 4.68 | Cl 68% | 0.47 | 0.51 | 1.38 | 0.78 |
| 142 | 4.82 | Cl 76% | 1.16 | 0.70 | 1.63 | 1.16 |
| 143 | 4.87 | Cl 75% | −0.47 | −0.25 | 2.61 | 0.63 |
| 144 | 5.10 | Cl 45% | 1.00 | 1.19 | 0.90 | 1.03 |
| 145 | 5.24 | Cl 61% | 0.65 | 0.56 | 0.29 | 0.50 |
| 146 | 5.33 | Cl 62% | 1.00 | 1.14 | 1.01 | 1.05 |
| 147 | 5.43 | Cl 51% | 1.18 | 1.49 | 1.13 | 1.27 |
| 148 | 5.44 | Cl 83% | 1.14 | 1.33 | 0.81 | 1.09 |
| 149 | 5.53 | Cl 78% | 1.22 | 1.67 | 1.23 | 1.37 |
| 150 | 5.58 | Cl 46% | 1.19 | 1.46 | 0.96 | 1.20 |
| 151 | 5.70 | Cl 89% | −0.31 | 0.48 | 4.11 | 1.43 |
| 152 | 5.95 | Cl 89% | 0.82 | 1.15 | 2.65 | 1.54 |
| 153 | 6.13 | Cl 88% | 0.28 | 0.48 | 1.16 | 0.64 |
| 154 | 6.29 | Cl 78% | 0.78 | 1.05 | 2.38 | 1.41 |
| 155 | 6.40 | Cl 89% | 1.08 | 1.28 | 1.26 | 1.21 |
| 156 | 6.43 | Cl 92% | 0.86 | 0.99 | 0.80 | 0.88 |
| 157 | 6.48 | Cl 90% | 0.78 | 1.39 | 2.31 | 1.49 |
| 158 | 6.67 | Cl 92% | 1.81 | 1.91 | 0.97 | 1.57 |
| 159 | 6.71 | Cl 90% | 1.72 | 1.87 | 1.13 | 1.58 |
| 160 | 6.79 | Cl 83% | 0.62 | 1.30 | 3.20 | 1.71 |
| 161 | 7.07 | Cl 80% | 1.45 | 1.73 | 1.01 | 1.39 |
| 162 | 7.13 | Cl 86% | 0.41 | 1.02 | 2.45 | 1.29 |
| 163 | 7.31 | Cl 86% | 1.14 | 0.98 | 2.06 | 1.39 |
| 164 | 7.39 | Cl 83% | 0.64 | 0.98 | 2.16 | 1.26 |
| 165 | 7.48 | Cl 84% | 0.83 | 0.91 | 1.13 | 0.96 |
| 166 | 7.70 | Cl 66% | 1.17 | 2.06 | 1.72 | 1.65 |
| 167 | 7.75 | Cl 77% | 0.60 | 0.84 | 1.94 | 1.13 |
| 168 | 7.77 | Cl 92% | 0.85 | 0.81 | 1.62 | 1.09 |
| 169 | 7.91 | Cl 86% | 1.23 | 1.10 | 0.98 | 1.11 |
| 170 | 7.93 | Cl 78% | 0.78 | 0.97 | 1.61 | 1.12 |
| 171 | 8.08 | Cl 89% | 0.09 | 0.18 | −0.10 | 0.06 |
| 172 | 8.13 | Cl 59% | 1.01 | 1.45 | 1.14 | 1.20 |
| 173 | 8.22 | Cl 89% | 0.76 | 0.83 | 1.27 | 0.95 |
| 174 | 8.31 | Cl 96% | 0.31 | 0.29 | −0.11 | 0.16 |
| 175 | 8.63 | Cl 67% | 1.35 | 1.22 | 0.99 | 1.19 |
| 176 | 8.74 | Cl 86% | 0.74 | 0.20 | −1.28 | −0.11 |
| 177 | 8.87 | Cl 61% | 1.37 | 1.09 | 0.87 | 1.11 |
| 178 | 8.97 | Cl 85% | 0.01 | −0.08 | −0.59 | −0.22 |
| 179 | 9.32 | Cl 93% | 0.32 | 0.01 | −0.65 | −0.11 |
| 180 | 10.20 | Cl 79% | −0.05 | −0.75 | −1.85 | −0.89 |

Over the whole mesh, with the branches numbered by frequency at each wave vector:

| Branch | Range (THz) | Mean γ | Its standard deviation | Heat capacity at 300 K (k) | Mostly |
| --- | --- | --- | --- | --- | --- |
| 1 | 0.10 to 0.50 | 5.92 | 3.40 | 1.000 | Cl 44% |
| 2 | 0.14 to 0.57 | 2.63 | 1.64 | 1.000 | Cs 43% |
| 3 | 0.25 to 0.61 | 2.27 | 1.34 | 0.999 | Cs 44% |
| 4 | 0.40 to 0.65 | 2.24 | 1.01 | 0.999 | Cs 45% |
| 5 | 0.45 to 0.69 | 1.76 | 0.84 | 0.999 | Cs 47% |
| 6 | 0.52 to 0.74 | 1.95 | 0.70 | 0.999 | Cs 46% |
| 7 | 0.59 to 0.76 | 2.12 | 0.55 | 0.999 | Cs 47% |
| 8 | 0.61 to 0.79 | 2.01 | 0.65 | 0.999 | Cs 49% |
| 9 | 0.64 to 0.82 | 2.14 | 0.68 | 0.999 | Cs 50% |
| 10 | 0.68 to 0.83 | 2.05 | 0.61 | 0.999 | Cs 51% |
| 11 | 0.70 to 0.85 | 1.96 | 0.59 | 0.999 | Cs 51% |
| 12 | 0.72 to 0.88 | 1.99 | 0.55 | 0.999 | Cs 53% |
| 13 | 0.77 to 0.90 | 2.19 | 0.48 | 0.999 | Cs 54% |
| 14 | 0.79 to 0.91 | 2.10 | 0.49 | 0.998 | Cs 54% |
| 15 | 0.81 to 0.93 | 2.02 | 0.41 | 0.998 | Cs 56% |
| 16 | 0.84 to 0.95 | 2.17 | 0.44 | 0.998 | Cs 57% |
| 17 | 0.86 to 0.97 | 2.19 | 0.46 | 0.998 | Cs 58% |
| 18 | 0.89 to 0.98 | 2.20 | 0.40 | 0.998 | Cs 60% |
| 19 | 0.92 to 1.00 | 2.22 | 0.37 | 0.998 | Cs 58% |
| 20 | 0.92 to 1.02 | 2.29 | 0.35 | 0.998 | Cs 60% |
| 21 | 0.95 to 1.04 | 2.24 | 0.34 | 0.998 | Cs 62% |
| 22 | 0.97 to 1.05 | 2.23 | 0.31 | 0.998 | Cs 62% |
| 23 | 1.00 to 1.06 | 2.26 | 0.32 | 0.998 | Cs 62% |
| 24 | 1.01 to 1.08 | 2.22 | 0.33 | 0.998 | Cs 62% |
| 25 | 1.03 to 1.10 | 2.27 | 0.33 | 0.998 | Cs 62% |
| 26 | 1.04 to 1.11 | 2.21 | 0.28 | 0.998 | Cs 63% |
| 27 | 1.05 to 1.12 | 2.17 | 0.30 | 0.997 | Cs 63% |
| 28 | 1.07 to 1.14 | 2.14 | 0.25 | 0.997 | Cs 64% |
| 29 | 1.08 to 1.15 | 2.08 | 0.27 | 0.997 | Cs 65% |
| 30 | 1.10 to 1.16 | 2.09 | 0.31 | 0.997 | Cs 64% |
| 31 | 1.12 to 1.19 | 2.05 | 0.24 | 0.997 | Cs 63% |
| 32 | 1.14 to 1.21 | 2.00 | 0.28 | 0.997 | Cs 62% |
| 33 | 1.16 to 1.23 | 2.01 | 0.26 | 0.997 | Cs 62% |
| 34 | 1.17 to 1.25 | 2.09 | 0.23 | 0.997 | Cs 62% |
| 35 | 1.19 to 1.27 | 2.08 | 0.22 | 0.997 | Cs 61% |
| 36 | 1.20 to 1.28 | 2.05 | 0.23 | 0.997 | Cs 59% |
| 37 | 1.23 to 1.30 | 2.05 | 0.24 | 0.997 | Cs 57% |
| 38 | 1.25 to 1.33 | 2.09 | 0.29 | 0.997 | Cs 55% |
| 39 | 1.27 to 1.35 | 2.13 | 0.30 | 0.996 | Cs 52% |
| 40 | 1.29 to 1.37 | 2.07 | 0.30 | 0.996 | Cs 50% |
| 41 | 1.30 to 1.39 | 2.16 | 0.37 | 0.996 | Cs 46% |
| 42 | 1.33 to 1.41 | 2.12 | 0.30 | 0.996 | Cs 45% |
| 43 | 1.36 to 1.43 | 2.19 | 0.29 | 0.996 | Cs 42% |
| 44 | 1.39 to 1.45 | 2.32 | 0.32 | 0.996 | Cs 39% |
| 45 | 1.41 to 1.48 | 2.27 | 0.29 | 0.996 | Cs 39% |
| 46 | 1.43 to 1.51 | 2.27 | 0.29 | 0.995 | Cl 38% |
| 47 | 1.45 to 1.53 | 2.25 | 0.30 | 0.995 | Cl 39% |
| 48 | 1.47 to 1.55 | 2.27 | 0.30 | 0.995 | Cl 42% |
| 49 | 1.50 to 1.57 | 2.23 | 0.30 | 0.995 | Cl 43% |
| 50 | 1.53 to 1.59 | 2.30 | 0.26 | 0.995 | Cl 46% |
| 51 | 1.56 to 1.62 | 2.35 | 0.25 | 0.995 | Cl 48% |
| 52 | 1.57 to 1.64 | 2.36 | 0.21 | 0.995 | Cl 49% |
| 53 | 1.60 to 1.66 | 2.36 | 0.24 | 0.994 | Cl 49% |
| 54 | 1.61 to 1.68 | 2.31 | 0.21 | 0.994 | Cl 50% |
| 55 | 1.63 to 1.70 | 2.22 | 0.23 | 0.994 | Cl 51% |
| 56 | 1.65 to 1.73 | 2.17 | 0.24 | 0.994 | Cl 51% |
| 57 | 1.67 to 1.75 | 2.13 | 0.24 | 0.994 | Cl 51% |
| 58 | 1.69 to 1.77 | 2.16 | 0.24 | 0.994 | Cl 51% |
| 59 | 1.71 to 1.79 | 2.16 | 0.29 | 0.993 | Cl 52% |
| 60 | 1.74 to 1.82 | 2.19 | 0.21 | 0.993 | Cl 54% |
| 61 | 1.75 to 1.85 | 2.19 | 0.20 | 0.993 | Cl 55% |
| 62 | 1.77 to 1.88 | 2.12 | 0.19 | 0.993 | Cl 56% |
| 63 | 1.81 to 1.90 | 2.12 | 0.19 | 0.993 | Cl 58% |
| 64 | 1.83 to 1.92 | 2.10 | 0.22 | 0.993 | Cl 59% |
| 65 | 1.85 to 1.93 | 2.00 | 0.18 | 0.992 | Cl 57% |
| 66 | 1.87 to 1.96 | 2.02 | 0.17 | 0.992 | Cl 57% |
| 67 | 1.90 to 1.99 | 1.96 | 0.18 | 0.992 | Cl 56% |
| 68 | 1.94 to 2.03 | 1.93 | 0.17 | 0.992 | Cl 57% |
| 69 | 1.96 to 2.05 | 1.92 | 0.19 | 0.991 | Cl 57% |
| 70 | 1.99 to 2.08 | 1.85 | 0.16 | 0.991 | Cl 59% |
| 71 | 2.02 to 2.10 | 1.83 | 0.19 | 0.991 | Cl 60% |
| 72 | 2.04 to 2.13 | 1.85 | 0.16 | 0.991 | Cl 62% |
| 73 | 2.05 to 2.15 | 1.87 | 0.18 | 0.991 | Cl 60% |
| 74 | 2.09 to 2.17 | 1.84 | 0.17 | 0.990 | Cl 61% |
| 75 | 2.10 to 2.20 | 1.80 | 0.18 | 0.990 | Cl 60% |
| 76 | 2.13 to 2.21 | 1.73 | 0.19 | 0.990 | Cl 61% |
| 77 | 2.15 to 2.25 | 1.68 | 0.15 | 0.990 | Cl 63% |
| 78 | 2.18 to 2.26 | 1.65 | 0.14 | 0.990 | Cl 64% |
| 79 | 2.19 to 2.29 | 1.72 | 0.16 | 0.989 | Cl 64% |
| 80 | 2.21 to 2.31 | 1.69 | 0.17 | 0.989 | Cl 65% |
| 81 | 2.24 to 2.34 | 1.69 | 0.16 | 0.989 | Cl 65% |
| 82 | 2.28 to 2.37 | 1.69 | 0.18 | 0.989 | Cl 67% |
| 83 | 2.30 to 2.40 | 1.73 | 0.21 | 0.988 | Cl 67% |
| 84 | 2.32 to 2.43 | 1.68 | 0.21 | 0.988 | Cl 68% |
| 85 | 2.34 to 2.45 | 1.72 | 0.19 | 0.988 | Cl 69% |
| 86 | 2.39 to 2.47 | 1.69 | 0.14 | 0.988 | Cl 69% |
| 87 | 2.41 to 2.49 | 1.69 | 0.15 | 0.987 | Cl 69% |
| 88 | 2.44 to 2.50 | 1.64 | 0.17 | 0.987 | Cl 70% |
| 89 | 2.46 to 2.52 | 1.61 | 0.18 | 0.987 | Cl 70% |
| 90 | 2.48 to 2.55 | 1.62 | 0.18 | 0.987 | Cl 71% |
| 91 | 2.50 to 2.57 | 1.65 | 0.17 | 0.986 | Cl 71% |
| 92 | 2.53 to 2.60 | 1.67 | 0.16 | 0.986 | Cl 72% |
| 93 | 2.56 to 2.62 | 1.64 | 0.18 | 0.986 | Cl 72% |
| 94 | 2.60 to 2.65 | 1.60 | 0.19 | 0.985 | Cl 75% |
| 95 | 2.61 to 2.68 | 1.67 | 0.16 | 0.985 | Cl 74% |
| 96 | 2.64 to 2.72 | 1.62 | 0.14 | 0.985 | Cl 76% |
| 97 | 2.66 to 2.74 | 1.62 | 0.13 | 0.985 | Cl 76% |
| 98 | 2.70 to 2.76 | 1.58 | 0.13 | 0.984 | Cl 76% |
| 99 | 2.71 to 2.79 | 1.57 | 0.14 | 0.984 | Cl 76% |
| 100 | 2.74 to 2.81 | 1.57 | 0.15 | 0.984 | Cl 78% |
| 101 | 2.75 to 2.83 | 1.53 | 0.16 | 0.984 | Cl 79% |
| 102 | 2.77 to 2.85 | 1.50 | 0.11 | 0.983 | Cl 79% |
| 103 | 2.80 to 2.87 | 1.60 | 0.14 | 0.983 | Cl 79% |
| 104 | 2.82 to 2.89 | 1.63 | 0.12 | 0.983 | Cl 80% |
| 105 | 2.84 to 2.92 | 1.63 | 0.14 | 0.983 | Cl 80% |
| 106 | 2.87 to 2.95 | 1.62 | 0.13 | 0.982 | Cl 80% |
| 107 | 2.91 to 2.97 | 1.65 | 0.13 | 0.982 | Cl 80% |
| 108 | 2.93 to 3.00 | 1.72 | 0.15 | 0.982 | Cl 80% |
| 109 | 2.95 to 3.03 | 1.71 | 0.14 | 0.981 | Cl 82% |
| 110 | 2.99 to 3.05 | 1.74 | 0.17 | 0.981 | Cl 81% |
| 111 | 3.01 to 3.08 | 1.71 | 0.15 | 0.981 | Cl 81% |
| 112 | 3.04 to 3.10 | 1.78 | 0.16 | 0.980 | Cl 82% |
| 113 | 3.06 to 3.12 | 1.79 | 0.16 | 0.980 | Cl 82% |
| 114 | 3.09 to 3.16 | 1.75 | 0.18 | 0.979 | Cl 81% |
| 115 | 3.11 to 3.19 | 1.68 | 0.15 | 0.979 | Cl 81% |
| 116 | 3.13 to 3.22 | 1.63 | 0.13 | 0.979 | Cl 81% |
| 117 | 3.17 to 3.24 | 1.61 | 0.14 | 0.978 | Cl 83% |
| 118 | 3.22 to 3.28 | 1.67 | 0.11 | 0.978 | Cl 85% |
| 119 | 3.25 to 3.32 | 1.66 | 0.11 | 0.977 | Cl 85% |
| 120 | 3.28 to 3.34 | 1.63 | 0.13 | 0.977 | Cl 86% |
| 121 | 3.32 to 3.38 | 1.68 | 0.10 | 0.976 | Cl 86% |
| 122 | 3.35 to 3.41 | 1.63 | 0.10 | 0.976 | Cl 86% |
| 123 | 3.39 to 3.44 | 1.57 | 0.12 | 0.976 | Cl 85% |
| 124 | 3.41 to 3.48 | 1.57 | 0.11 | 0.975 | Cl 85% |
| 125 | 3.45 to 3.52 | 1.60 | 0.12 | 0.975 | Cl 83% |
| 126 | 3.47 to 3.56 | 1.62 | 0.11 | 0.974 | Cl 83% |
| 127 | 3.49 to 3.62 | 1.46 | 0.16 | 0.973 | Cl 83% |
| 128 | 3.54 to 3.66 | 1.47 | 0.15 | 0.973 | Cl 85% |
| 129 | 3.56 to 3.71 | 1.52 | 0.16 | 0.972 | Cl 84% |
| 130 | 3.63 to 3.75 | 1.42 | 0.16 | 0.972 | Cl 86% |
| 131 | 3.67 to 3.79 | 1.40 | 0.17 | 0.971 | Cl 84% |
| 132 | 3.72 to 3.86 | 1.33 | 0.23 | 0.970 | Cl 83% |
| 133 | 3.84 to 3.92 | 1.40 | 0.14 | 0.968 | Cl 64% |
| 134 | 3.89 to 4.00 | 1.41 | 0.13 | 0.967 | Cl 64% |
| 135 | 3.95 to 4.04 | 1.53 | 0.12 | 0.967 | Cl 70% |
| 136 | 3.98 to 4.09 | 1.62 | 0.11 | 0.966 | Cl 71% |
| 137 | 4.10 to 4.24 | 1.38 | 0.06 | 0.964 | Cl 77% |
| 138 | 4.32 to 4.54 | 1.00 | 0.09 | 0.959 | Cl 67% |
| 139 | 4.47 to 4.63 | 1.20 | 0.12 | 0.957 | Cl 70% |
| 140 | 4.57 to 4.66 | 1.13 | 0.10 | 0.956 | Cl 60% |
| 141 | 4.62 to 4.80 | 1.05 | 0.19 | 0.954 | Cl 67% |
| 142 | 4.72 to 4.88 | 1.04 | 0.14 | 0.953 | Cl 66% |
| 143 | 4.83 to 5.04 | 0.65 | 0.26 | 0.949 | Cl 69% |
| 144 | 5.00 to 5.19 | 0.85 | 0.19 | 0.946 | Cl 58% |
| 145 | 5.13 to 5.27 | 0.83 | 0.23 | 0.944 | Cl 57% |
| 146 | 5.32 to 5.46 | 1.16 | 0.12 | 0.940 | Cl 67% |
| 147 | 5.38 to 5.51 | 1.18 | 0.08 | 0.939 | Cl 69% |
| 148 | 5.44 to 5.62 | 1.24 | 0.10 | 0.937 | Cl 72% |
| 149 | 5.54 to 5.68 | 1.28 | 0.08 | 0.936 | Cl 73% |
| 150 | 5.58 to 5.74 | 1.30 | 0.08 | 0.934 | Cl 66% |
| 151 | 5.63 to 5.86 | 1.45 | 0.09 | 0.932 | Cl 71% |
| 152 | 5.93 to 6.10 | 1.57 | 0.10 | 0.927 | Cl 85% |
| 153 | 6.09 to 6.23 | 0.93 | 0.11 | 0.923 | Cl 86% |
| 154 | 6.21 to 6.38 | 1.31 | 0.15 | 0.920 | Cl 79% |
| 155 | 6.30 to 6.43 | 1.32 | 0.13 | 0.918 | Cl 88% |
| 156 | 6.40 to 6.48 | 1.42 | 0.19 | 0.916 | Cl 90% |
| 157 | 6.47 to 6.67 | 1.29 | 0.12 | 0.913 | Cl 88% |
| 158 | 6.67 to 6.79 | 1.61 | 0.05 | 0.909 | Cl 88% |
| 159 | 6.71 to 6.92 | 1.48 | 0.05 | 0.906 | Cl 88% |
| 160 | 6.78 to 7.04 | 1.51 | 0.11 | 0.904 | Cl 87% |
| 161 | 6.98 to 7.18 | 1.23 | 0.06 | 0.899 | Cl 83% |
| 162 | 7.08 to 7.30 | 1.38 | 0.06 | 0.897 | Cl 83% |
| 163 | 7.24 to 7.40 | 1.30 | 0.07 | 0.893 | Cl 84% |
| 164 | 7.36 to 7.49 | 1.14 | 0.12 | 0.890 | Cl 83% |
| 165 | 7.43 to 7.60 | 1.10 | 0.15 | 0.888 | Cl 84% |
| 166 | 7.56 to 7.71 | 1.20 | 0.13 | 0.884 | Cl 85% |
| 167 | 7.66 to 7.78 | 1.22 | 0.08 | 0.882 | Cl 84% |
| 168 | 7.73 to 7.82 | 1.19 | 0.06 | 0.880 | Cl 82% |
| 169 | 7.81 to 7.93 | 1.11 | 0.05 | 0.878 | Cl 78% |
| 170 | 7.85 to 8.00 | 1.08 | 0.05 | 0.876 | Cl 79% |
| 171 | 8.05 to 8.11 | 0.86 | 0.45 | 0.871 | Cl 83% |
| 172 | 8.12 to 8.24 | 0.71 | 0.50 | 0.869 | Cl 79% |
| 173 | 8.19 to 8.42 | 0.65 | 0.39 | 0.865 | Cl 84% |
| 174 | 8.32 to 8.47 | 0.47 | 0.34 | 0.862 | Cl 89% |
| 175 | 8.56 to 8.66 | 0.71 | 0.65 | 0.856 | Cl 74% |
| 176 | 8.63 to 8.76 | 0.26 | 0.53 | 0.853 | Cl 79% |
| 177 | 8.76 to 8.92 | 0.83 | 0.44 | 0.848 | Cl 64% |
| 178 | 8.90 to 8.99 | −0.07 | 0.42 | 0.846 | Cl 81% |
| 179 | 9.31 to 9.36 | −0.14 | 0.01 | 0.833 | Cl 92% |
| 180 | 10.20 to 10.24 | −0.88 | 0.00 | 0.804 | Cl 79% |

#### Expansion to first order

Warming at a fixed cell builds up a thermal pressure, positive in compression, whose slope with temperature is Σ c·γᵢ/V over the modes, where c is a mode's heat capacity. Letting the cell yield turns that into α = S·Σ c·γ/V. At 300 K, Cv = 2.9056 k per atom and V = 32.105 Å³ per atom, so Cv/V = 1.2496 MPa/K.

| Direction | γ, weighted by heat capacity | Thermal pressure's slope (MPa/K) | α (10⁻⁶/K) |
| --- | --- | --- | --- |
| xx | 2.313 | 2.890 | 84.92 |
| yy | 1.682 | 2.102 | 25.87 |
| zz | 1.174 | 1.467 | −10.55 |
| yz | −0.128 | −0.160 | 1.24 |
| xz | −0.020 | −0.025 | −8.29 |
| xy | −0.002 | −0.002 | 4.87 |

The first three add up to a volume coefficient of 100.2×10⁻⁶/K, and the shears are engineering strains. The tensor's principal values are −10.7, 25.8, 85.2×10⁻⁶/K. Zero-point motion alone swells the static cell by 0.62% in volume. The heat capacity at constant pressure adds T·V·α·C·α, which is 0.1983 k per atom at 300 K.

| T (K) | γ = αBV/Cv | α along a (10⁻⁶/K) | along b | along c | α volume | Volume over the static one (%) | Cp (J/(K mol of atoms)) |
| --- | --- | --- | --- | --- | --- | --- | --- |
| 30 | 2.186 | 47.78 | 14.60 | −10.50 | 46.48 | 0.677 | 9.143 |
| 40 | 2.107 | 58.58 | 17.42 | −10.86 | 58.71 | 0.730 | 12.015 |
| 50 | 2.049 | 65.66 | 19.61 | −10.63 | 67.52 | 0.794 | 14.243 |
| 75 | 1.952 | 74.94 | 23.22 | −9.26 | 80.95 | 0.981 | 18.041 |
| 100 | 1.892 | 79.09 | 25.31 | −7.97 | 88.14 | 1.193 | 20.386 |
| 125 | 1.854 | 81.27 | 26.60 | −7.06 | 92.36 | 1.419 | 21.927 |
| 150 | 1.829 | 82.55 | 27.43 | −6.45 | 94.99 | 1.654 | 22.990 |
| 200 | 1.800 | 83.92 | 28.37 | −5.73 | 97.92 | 2.137 | 24.347 |
| 250 | 1.785 | 84.59 | 28.86 | −5.36 | 99.40 | 2.631 | 25.195 |
| 300 | 1.776 | 84.96 | 29.14 | −5.15 | 100.24 | 3.130 | 25.808 |
| 350 | 1.771 | 85.20 | 29.31 | −5.01 | 100.76 | 3.633 | 26.299 |

Under 30 K the mesh is too coarse for the few modes that count. By 400 K the strain from warming has passed 1.7% in the mean or 3% in one direction, and a theory of first order gives no value.

#### The quasi-harmonic approximation over volume

At each of these volumes the cell's shape and the atoms were relaxed in the static potential, and the phonons were calculated again. Energies are in meV per atom, the static one being measured from the static minimum.

| Change (%) | Volume (Å³/atom) | Static energy | Static pressure (GPa) | Lowest mode (THz) | Mean (THz) | Phonons' free energy at 0 K | 300 K | 600 K | 900 K | In the fit |
| --- | --- | --- | --- | --- | --- | --- | --- | --- | --- | --- |
| −3.5 | 30.981 | 2.97 | 0.883 | 0.09 | 3.365 | 20.88 | −65.85 | −241.28 | −456.83 | yes |
| −2.0 | 31.463 | 0.93 | 0.477 | 0.10 | 3.294 | 20.44 | −67.81 | −245.13 | −462.59 | yes |
| −1.0 | 31.784 | 0.23 | 0.230 | 0.10 | 3.249 | 20.16 | −69.09 | −247.65 | −466.37 | yes |
| 0.0 | 32.105 | 0.00 | 0.000 | 0.10 | 3.205 | 19.88 | −70.43 | −250.28 | −470.29 | yes |
| 1.0 | 32.426 | 0.22 | −0.213 | 0.10 | 3.162 | 19.62 | −71.77 | −252.91 | −474.23 | yes |
| 2.0 | 32.747 | 0.84 | −0.411 | 0.09 | 3.120 | 19.36 | −73.19 | −255.72 | −478.43 | yes |
| 3.5 | 33.228 | 2.49 | −0.677 | 0.14i | 3.061 | 18.99 | −75.10 | −259.37 | −483.77 | no |
| 5.0 | 33.710 | 4.78 | −0.857 | 0.21i | 3.025 | 18.77 | −76.49 | −262.19 | −488.06 | no |
| 7.0 | 34.352 | 8.73 | −1.109 | 0.36i | 2.964 | 18.39 | −78.47 | −265.86 | −493.34 | no |
| 9.5 | 35.155 | 14.97 | −1.371 | 0.41i | 2.900 | 18.00 | −80.67 | −270.09 | −499.56 | no |

Modes that are imaginary or under 0.1 THz are left out of the sums, and take their entropy with them. So the fit uses the longest run of volumes round the static one in which a real lowest mode keeps a third of its frequency, the share that is left out changes by under 0.05%, the cell relaxed, and the results lie on smooth curves.

The static energy is fitted by a third-order Birch–Murnaghan curve, which gives the calculated pressures within 0.01 GPa, and the phonons' free energy by a parabola, which misses it at 300 K by at most 0.028 meV per atom. Their sum F is least at the equilibrium volume. There B = V·∂²F/∂V², α = (∂s/∂V)/B with s the entropy, and Cp = Cv + T·V·B·α².

| T (K) | Volume (Å³/atom) | B (GPa) | α volume (10⁻⁶/K) | The same to first order | Cp (J/(K mol of atoms)) |
| --- | --- | --- | --- | --- | --- |
| 0 | 32.3013 | 21.7 | 0.0 | 0.0 | 0.000 |
| 50 | 32.3614 | 21.1 | 70.8 | 67.5 | 14.329 |
| 75 | 32.4254 | 20.7 | 86.7 | 81.0 | 18.095 |
| 100 | 32.5004 | 20.2 | 96.8 | 88.1 | 20.420 |
| 125 | 32.5821 | 19.7 | 104.3 | 92.4 | 21.950 |
| 150 | 32.6699 | 19.2 | 110.4 | 95.0 | 23.015 |

By 200 K the least free energy has left the volumes in the fit, and no value is given.

#### Error bars

The first-order calculation was repeated with a supercell of 180 atoms, a mesh of 8×4×2 and strains of ±1.0%. Its lowest mode is 0.17i THz. At 300 K the two runs give the following.

| Run | α along a (10⁻⁶/K) | along b | along c | α volume | γ = αBV/Cv | Static B (GPa) | Cp (J/(K mol of atoms)) | Entropy (J/(K mol of atoms)) |
| --- | --- | --- | --- | --- | --- | --- | --- | --- |
| Main | 84.96 | 29.14 | −5.15 | 100.24 | 1.78 | 22.14 | 25.81 | 48.41 |
| Repeated | 77.55 | 20.86 | 13.13 | 102.36 | 1.81 | 22.14 | 25.70 | 48.40 |

The route over volume ends at 150 K, so the two theories' difference there is carried to 300 K in proportion to the temperature.

| Value | Source | Arithmetic | Change |
| --- | --- | --- | --- |
| Volume expansion, first order (10⁻⁶/K) | supercell, mesh and strain | 102.36 − 100.24 | 2.12 |
| Volume expansion, first order (10⁻⁶/K) | the two theories | (110.39 − 94.99) × 300/150 | 30.80 |
| Grüneisen parameter, αBV/Cv | supercell, mesh and strain | 1.81 − 1.78 | 0.03 |
| Grüneisen parameter, αBV/Cv | the two theories | 30.80 × 0.0177, which is BV/Cv in 10⁶ K | 0.55 |
| Cp (J/(K mol of atoms)) | supercell, mesh and strain | 25.70 − 25.81 | −0.11 |
| Cp (J/(K mol of atoms)) | the expansion's bar | 2 × 30.87/121.73 × 1.65, which is Cp − Cv; 121.73 is the sum of the principal expansions without their signs | 0.84 |
| Vibrational entropy (J/(K mol of atoms)) | supercell, mesh and strain | 48.40 − 48.41 | −0.01 |
| Static bulk modulus (GPa) | supercell, mesh and strain | 22.14 − 22.14 | 0.00 |

A value's bar is the root of the sum of the squares of its changes, and at least one in the last place that is printed.

### The polymorph's values

| At 300 K | Value | Error bar | The bar covers | Spread among orderings |
| --- | --- | --- | --- | --- |
| Volume expansion, first order (10⁻⁶/K) | 99.6 | ±30.3 | supercell, mesh and strain; the two theories | 0.7 |
| Grüneisen parameter, αBV/Cv | 1.74 | ±0.54 | supercell, mesh and strain; the two theories | 0.06 |
| Cp (J/(K mol of atoms)) | 25.68 | ±0.76 | supercell, mesh and strain; the expansion's bar | 0.13 |
| Vibrational entropy (J/(K mol of atoms)) | 48.41 | ±0.03 | supercell, mesh and strain | 0.15 |
| Static bulk modulus (GPa) | 21.8 | ±0.1 | supercell, mesh and strain | 0.9 |
| Cp (J/(g K)) | 0.332 | ±0.010 | supercell, mesh and strain; the expansion's bar | 0.002 |
| Debye temperature of the hot limit, from the mean square frequency (K) | 245 | not calculated | nothing | 1 |

The linear expansion of ordering F2-161 at 300 K, to first order and in 10⁻⁶/K, is:

| Run | Along a | Along b | Along c | Least principal value | Middle | Greatest |
| --- | --- | --- | --- | --- | --- | --- |
| Main | 73.5 | 32.8 | 3.0 | −17.4 | 42.2 | 74.2 |
| Repeated with other settings | 72.0 | 33.0 | 5.0 | −12.8 | 40.4 | 72.6 |

As a test, six supercells were drawn from the harmonic phonons' own distribution of displacements, with zero-point motion. This is the rms force that the harmonic constants miss in them, as a share of the whole, at the first of 100, 300 and 600 K where it passes 40%. A large share need not shift an element's mean frequency much.

| T (K) | All atoms of ordering F2-161 | Cl | Ca | Sr | Cs | Eu | Hg | Pb |
| --- | --- | --- | --- | --- | --- | --- | --- | --- |
| 100 | 27% | 26% | 21% | 21% | 44% | 22% | 24% | 23% |
| 300 | 51% | 50% | 33% | 30% | 70% | 36% | 49% | 39% |

| T (K) | All atoms of ordering F2-1 | Cl | Ca | Sr | Cs | Eu | Hg | Pb |
| --- | --- | --- | --- | --- | --- | --- | --- | --- |
| 100 | 29% | 29% | 18% | 22% | 47% | 24% | 27% | 33% |
| 300 | 56% | 56% | 31% | 32% | 76% | 35% | 42% | 36% |

| T (K) | All atoms of ordering F2-392 | Cl | Sr | Eu | Ca | Cs | Hg | Pb |
| --- | --- | --- | --- | --- | --- | --- | --- | --- |
| 100 | 29% | 29% | 18% | 23% | 21% | 46% | 32% | 23% |
| 300 | 61% | 60% | 31% | 36% | 33% | 79% | 54% | 32% |

Each error bar is the weighted mean of the orderings' own. No bar covers anharmonicity beyond the quasi-harmonic level or the functional's error. For these phonons DFT's structure of ordering F2-161 was relaxed afresh in the learned potential, which changed it by −0.8% in volume and up to 0.36 Å in an atom's place. The phonons are those of the result, which can differ from the search's structure too. The potential has no spins, so magnetic order, its heat capacity and its coupling to the lattice are left out. For these phonons DFT's structure of ordering F2-1 was relaxed afresh in the learned potential, which changed it by 0.6% in volume and up to 0.37 Å in an atom's place. The phonons are those of the result, which can differ from the search's structure too. For these phonons DFT's structure of ordering F2-392 was relaxed afresh in the learned potential, which changed it by −0.3% in volume and up to 0.35 Å in an atom's place. The phonons are those of the result, which can differ from the search's structure too. In ordering F2-161 51% of the rms force at 300 K isn't harmonic, so its values at that temperature and above are rough. For Cs in ordering F2-161 44% of the rms force isn't harmonic at 100 K, so that element's motion is rough from there. In ordering F2-1 56% of the rms force at 300 K isn't harmonic, so its values at that temperature and above are rough. For Cs in ordering F2-1 47% of the rms force isn't harmonic at 100 K, so that element's motion is rough from there. In ordering F2-392 61% of the rms force at 300 K isn't harmonic, so its values at that temperature and above are rough. For Cs in ordering F2-392 46% of the rms force isn't harmonic at 100 K, so that element's motion is rough from there. No separate long-range electric term is added to the phonons, so the splitting of longitudinal from transverse optical modes is missing at Γ and rough near it. Values above room temperature assume that the phase survives. The electrons' heat capacity is left out.

## Thermal conductivity of the lattice of polymorph F2

The phonons here are calculated in the learned interatomic potential that was used for the structure search.

Phonons carry heat in two ways. Each mode travels as a particle until it is scattered, which gives κ = Σ c·v·v·τ/V from its heat capacity c, group velocity v and lifetime τ. Where branches lie closer together than their widths, heat also passes between them like a wave. That second part, the coherence, comes from the terms of the Green–Kubo formula that join two different branches at one wave vector, each weighted by a Lorentzian of their difference in frequency with the sum of their widths. It is negligible in simple crystals, but its share grows with temperature, and it can dominate in large or soft cells. Both need the modes' widths, and so the cubic part of the energy.

Polymorph F2 is an ensemble of orderings. The values are for ordering F2-161 (P1, 60 atoms), ordering F2-1 (P1, 60 atoms) and ordering F2-392 (P1, 60 atoms), which stand for 47%, 39% and 13% of its weight at 300 K, each for itself and for any uncalculated orderings that are assigned to it. Its values are their averages with those weights, scaled to add up to one, at every temperature, and a spread is their weighted standard deviation. Each is a periodic ordering, so disorder within a crystal isn't included.

### Ordering F2-161

The structure (60 atoms in the primitive cell) is at rest in the potential, and its harmonic constants come from a supercell of 300 atoms.

#### How anharmonic it is

Six supercells were drawn at each temperature from the harmonic phonons' own distribution of displacements, with zero-point motion and without modes under 0.3 THz. The measure is the rms of the force that the harmonic constants miss, over the rms of the whole force. Perturbation theory is taken here to be rough where that passes 0.4.

| T (K) | All atoms | Cl | Ca | Sr | Cs | Eu | Hg | Pb |
| --- | --- | --- | --- | --- | --- | --- | --- | --- |
| 100 | 0.267 | 0.259 | 0.212 | 0.210 | 0.442 | 0.216 | 0.241 | 0.234 |
| 300 | 0.513 | 0.505 | 0.326 | 0.301 | 0.697 | 0.360 | 0.493 | 0.388 |
| 600 | 0.813 | 0.809 | 0.361 | 0.427 | 0.907 | 0.439 | 0.631 | 0.525 |

#### Third-order force constants

Each atom of the primitive cell was moved by ±0.03 Å along each axis, together with each atom within 6.74 Å of it, in a supercell of 180 atoms. That took 91,584 supercells. From the force F on a third atom, Φ = −[F(+,+) − F(+,−) − F(−,+) + F(−,−)]/(4h²), where h is the step. The constants were kept for the 52,062 ordered sets of three atoms, the first in the primitive cell, that all lie within that range of one another. They should not depend on the order of the three, and averaging over the orders changed them by 2.03%. They should also sum to zero over any one atom, since moving the whole crystal costs nothing. The cut-off breaks that rule slightly, and restoring it changed them by 1.30%.

#### Widths

A mode decays into two others, or merges with one, at a rate given by the golden rule, and its width is that rate over 2π. The sum runs over a mesh of 56 wave vectors, of which 30 are distinct, with tetrahedra for the conservation of energy. Natural isotopes add a width that doesn't depend on temperature. Widths here are full widths in THz, and a lifetime is τ = 1/(2π × width). These are the optical modes at Γ. The rule fails for a mode that is wider than its frequency, and overstates the isotopes' width in a flat branch. No separate long-range electric term is added to the phonons, so the splitting of longitudinal from transverse optical modes is missing at Γ and rough near it.

| Mode | THz | Width at 100 K | 300 K | 600 K | From isotopes | Lifetime at 300 K (ps) |
| --- | --- | --- | --- | --- | --- | --- |
| 4 | 0.44 | 0.1148 | 0.3544 | overdamped | 0.0000 | 0.449 |
| 5 | 0.49 | 0.0837 | 0.2600 | overdamped | 0.0000 | 0.612 |
| 6 | 0.54 | 0.0571 | 0.1774 | 0.3560 | 0.0000 | 0.897 |
| 7 | 0.59 | 0.0356 | 0.1114 | 0.2237 | 0.0000 | 1.43 |
| 8 | 0.64 | 0.0314 | 0.0985 | 0.1979 | 0.0000 | 1.62 |
| 9 | 0.68 | 0.0514 | 0.1607 | 0.3227 | 0.0000 | 0.990 |
| 10 | 0.73 | 0.0789 | 0.2462 | 0.4944 | 0.0000 | 0.646 |
| 11 | 0.74 | 0.0989 | 0.3071 | 0.6162 | 0.0000 | 0.518 |
| 12 | 0.75 | 0.0683 | 0.2133 | 0.4283 | 0.0000 | 0.746 |
| 13 | 0.80 | 0.0627 | 0.1961 | 0.3939 | 0.0000 | 0.811 |
| 14 | 0.83 | 0.0626 | 0.1957 | 0.3930 | 0.0000 | 0.813 |
| 15 | 0.86 | 0.0652 | 0.2044 | 0.4106 | 0.0000 | 0.779 |
| 16 | 0.88 | 0.0646 | 0.2016 | 0.4049 | 0.0000 | 0.789 |
| 17 | 0.89 | 0.0894 | 0.2782 | 0.5584 | 0.0000 | 0.572 |
| 18 | 0.91 | 0.0913 | 0.2849 | 0.5721 | 0.0000 | 0.559 |
| 19 | 0.92 | 0.1270 | 0.3962 | 0.7954 | 0.0001 | 0.402 |
| 20 | 0.96 | 0.0517 | 0.1627 | 0.3269 | 0.0000 | 0.978 |
| 21 | 0.97 | 0.0795 | 0.2485 | 0.4992 | 0.0000 | 0.640 |
| 22 | 0.98 | 0.1092 | 0.3384 | 0.6790 | 0.0000 | 0.470 |
| 23 | 1.01 | 0.1035 | 0.3212 | 0.6445 | 0.0000 | 0.495 |
| 24 | 1.03 | 0.1081 | 0.3352 | 0.6726 | 0.0000 | 0.475 |
| 25 | 1.04 | 0.1166 | 0.3607 | 0.7237 | 0.0000 | 0.441 |
| 26 | 1.06 | 0.0992 | 0.3065 | 0.6147 | 0.0000 | 0.519 |
| 27 | 1.08 | 0.0966 | 0.2988 | 0.5994 | 0.0000 | 0.533 |
| 28 | 1.10 | 0.0958 | 0.2971 | 0.5961 | 0.0000 | 0.536 |
| 29 | 1.12 | 0.0984 | 0.3037 | 0.6091 | 0.0001 | 0.524 |
| 30 | 1.13 | 0.0940 | 0.2909 | 0.5836 | 0.0000 | 0.547 |
| 31 | 1.16 | 0.0903 | 0.2798 | 0.5615 | 0.0001 | 0.569 |
| 32 | 1.17 | 0.1135 | 0.3507 | 0.7035 | 0.0001 | 0.454 |
| 33 | 1.18 | 0.0912 | 0.2835 | 0.5690 | 0.0001 | 0.561 |
| 34 | 1.19 | 0.0996 | 0.3076 | 0.6171 | 0.0001 | 0.517 |
| 35 | 1.22 | 0.0773 | 0.2408 | 0.4835 | 0.0001 | 0.661 |
| 36 | 1.23 | 0.0841 | 0.2598 | 0.5211 | 0.0001 | 0.613 |
| 37 | 1.25 | 0.0883 | 0.2725 | 0.5466 | 0.0001 | 0.584 |
| 38 | 1.26 | 0.0836 | 0.2586 | 0.5189 | 0.0001 | 0.615 |
| 39 | 1.29 | 0.0623 | 0.1942 | 0.3900 | 0.0001 | 0.819 |
| 40 | 1.34 | 0.1225 | 0.3772 | 0.7563 | 0.0001 | 0.422 |
| 41 | 1.38 | 0.0891 | 0.2749 | 0.5514 | 0.0001 | 0.579 |
| 42 | 1.40 | 0.1195 | 0.3693 | 0.7408 | 0.0001 | 0.431 |
| 43 | 1.43 | 0.0953 | 0.2945 | 0.5910 | 0.0002 | 0.540 |
| 44 | 1.48 | 0.1451 | 0.4455 | 0.8931 | 0.0004 | 0.357 |
| 45 | 1.49 | 0.1296 | 0.3997 | 0.8017 | 0.0004 | 0.398 |
| 46 | 1.50 | 0.1163 | 0.3608 | 0.7240 | 0.0003 | 0.441 |
| 47 | 1.52 | 0.1522 | 0.4661 | 0.9341 | 0.0008 | 0.341 |
| 48 | 1.55 | 0.1572 | 0.4822 | 0.9667 | 0.0005 | 0.330 |
| 49 | 1.57 | 0.2007 | 0.6109 | 1.2237 | 0.0007 | 0.260 |
| 50 | 1.59 | 0.1792 | 0.5468 | 1.0954 | 0.0007 | 0.291 |
| 51 | 1.62 | 0.1795 | 0.5496 | 1.1014 | 0.0008 | 0.289 |
| 52 | 1.63 | 0.2021 | 0.6161 | 1.2342 | 0.0009 | 0.258 |
| 53 | 1.67 | 0.1976 | 0.6029 | 1.2080 | 0.0010 | 0.264 |
| 54 | 1.67 | 0.1663 | 0.5076 | 1.0171 | 0.0008 | 0.313 |
| 55 | 1.69 | 0.1716 | 0.5249 | 1.0520 | 0.0008 | 0.303 |
| 56 | 1.72 | 0.1619 | 0.4943 | 0.9904 | 0.0011 | 0.321 |
| 57 | 1.74 | 0.2157 | 0.6551 | 1.3119 | 0.0018 | 0.242 |
| 58 | 1.75 | 0.2206 | 0.6683 | 1.3380 | 0.0010 | 0.238 |
| 59 | 1.77 | 0.2116 | 0.6410 | 1.2834 | 0.0011 | 0.248 |
| 60 | 1.77 | 0.1805 | 0.5483 | 1.0982 | 0.0012 | 0.290 |
| 61 | 1.80 | 0.2242 | 0.6785 | 1.3583 | 0.0014 | 0.234 |
| 62 | 1.83 | 0.2099 | 0.6388 | 1.2795 | 0.0011 | 0.249 |
| 63 | 1.84 | 0.1713 | 0.5205 | 1.0426 | 0.0012 | 0.305 |
| 64 | 1.87 | 0.1663 | 0.5067 | 1.0153 | 0.0013 | 0.313 |
| 65 | 1.91 | 0.1718 | 0.5249 | 1.0519 | 0.0020 | 0.302 |
| 66 | 1.95 | 0.1539 | 0.4700 | 0.9419 | 0.0013 | 0.338 |
| 67 | 1.97 | 0.1441 | 0.4436 | 0.8898 | 0.0010 | 0.358 |
| 68 | 1.98 | 0.1710 | 0.5234 | 1.0491 | 0.0011 | 0.303 |
| 69 | 1.99 | 0.1537 | 0.4670 | 0.9353 | 0.0013 | 0.340 |
| 70 | 2.04 | 0.1518 | 0.4624 | 0.9264 | 0.0015 | 0.343 |
| 71 | 2.07 | 0.1398 | 0.4269 | 0.8556 | 0.0029 | 0.370 |
| 72 | 2.11 | 0.1534 | 0.4675 | 0.9367 | 0.0022 | 0.339 |
| 73 | 2.13 | 0.1541 | 0.4700 | 0.9418 | 0.0018 | 0.337 |
| 74 | 2.14 | 0.1508 | 0.4614 | 0.9248 | 0.0016 | 0.344 |
| 75 | 2.17 | 0.1354 | 0.4183 | 0.8396 | 0.0009 | 0.380 |
| 76 | 2.19 | 0.1317 | 0.4021 | 0.8059 | 0.0011 | 0.395 |
| 77 | 2.21 | 0.1508 | 0.4613 | 0.9246 | 0.0020 | 0.344 |
| 78 | 2.22 | 0.1548 | 0.4717 | 0.9450 | 0.0015 | 0.336 |
| 79 | 2.25 | 0.1392 | 0.4254 | 0.8526 | 0.0014 | 0.373 |
| 80 | 2.29 | 0.1380 | 0.4234 | 0.8492 | 0.0009 | 0.375 |
| 81 | 2.30 | 0.1491 | 0.4545 | 0.9107 | 0.0018 | 0.349 |
| 82 | 2.34 | 0.1421 | 0.4436 | 0.8916 | 0.0015 | 0.358 |
| 83 | 2.35 | 0.1825 | 0.5557 | 1.1135 | 0.0030 | 0.285 |
| 84 | 2.36 | 0.1645 | 0.5027 | 1.0077 | 0.0018 | 0.315 |
| 85 | 2.39 | 0.1436 | 0.4390 | 0.8800 | 0.0018 | 0.361 |
| 86 | 2.43 | 0.1587 | 0.4893 | 0.9823 | 0.0016 | 0.324 |
| 87 | 2.44 | 0.1597 | 0.4873 | 0.9767 | 0.0012 | 0.326 |
| 88 | 2.45 | 0.1261 | 0.3863 | 0.7745 | 0.0020 | 0.410 |
| 89 | 2.47 | 0.1802 | 0.5435 | 1.0881 | 0.0026 | 0.291 |
| 90 | 2.48 | 0.1830 | 0.5562 | 1.1146 | 0.0023 | 0.285 |
| 91 | 2.54 | 0.1408 | 0.4273 | 0.8560 | 0.0017 | 0.371 |
| 92 | 2.56 | 0.1667 | 0.5041 | 1.0093 | 0.0034 | 0.314 |
| 93 | 2.58 | 0.1721 | 0.5219 | 1.0452 | 0.0016 | 0.304 |
| 94 | 2.62 | 0.1782 | 0.5394 | 1.0802 | 0.0019 | 0.294 |
| 95 | 2.65 | 0.1733 | 0.5230 | 1.0471 | 0.0048 | 0.302 |
| 96 | 2.67 | 0.1656 | 0.4991 | 0.9990 | 0.0023 | 0.317 |
| 97 | 2.68 | 0.1776 | 0.5356 | 1.0722 | 0.0021 | 0.296 |
| 98 | 2.71 | 0.1611 | 0.4861 | 0.9732 | 0.0043 | 0.325 |
| 99 | 2.77 | 0.1863 | 0.5637 | 1.1289 | 0.0025 | 0.281 |
| 100 | 2.77 | 0.1550 | 0.4676 | 0.9360 | 0.0044 | 0.337 |
| 101 | 2.79 | 0.1788 | 0.5367 | 1.0739 | 0.0041 | 0.294 |
| 102 | 2.81 | 0.1621 | 0.4897 | 0.9805 | 0.0027 | 0.323 |
| 103 | 2.84 | 0.1690 | 0.5075 | 1.0154 | 0.0036 | 0.311 |
| 104 | 2.85 | 0.1569 | 0.4719 | 0.9444 | 0.0041 | 0.334 |
| 105 | 2.88 | 0.1624 | 0.4865 | 0.9732 | 0.0037 | 0.325 |
| 106 | 2.89 | 0.1712 | 0.5144 | 1.0293 | 0.0051 | 0.306 |
| 107 | 2.89 | 0.1648 | 0.4936 | 0.9875 | 0.0035 | 0.320 |
| 108 | 2.97 | 0.1720 | 0.5139 | 1.0280 | 0.0039 | 0.307 |
| 109 | 2.99 | 0.1680 | 0.5026 | 1.0053 | 0.0044 | 0.314 |
| 110 | 3.02 | 0.1686 | 0.5102 | 1.0219 | 0.0024 | 0.310 |
| 111 | 3.05 | 0.1809 | 0.5439 | 1.0885 | 0.0025 | 0.291 |
| 112 | 3.08 | 0.1646 | 0.4906 | 0.9808 | 0.0055 | 0.321 |
| 113 | 3.09 | 0.1554 | 0.4650 | 0.9302 | 0.0032 | 0.340 |
| 114 | 3.12 | 0.1385 | 0.4140 | 0.8282 | 0.0023 | 0.382 |
| 115 | 3.17 | 0.1769 | 0.5235 | 1.0458 | 0.0043 | 0.302 |
| 116 | 3.22 | 0.1527 | 0.4573 | 0.9149 | 0.0034 | 0.345 |
| 117 | 3.23 | 0.1561 | 0.4615 | 0.9220 | 0.0081 | 0.339 |
| 118 | 3.25 | 0.1632 | 0.4818 | 0.9624 | 0.0066 | 0.326 |
| 119 | 3.27 | 0.1759 | 0.5213 | 1.0419 | 0.0026 | 0.304 |
| 120 | 3.31 | 0.1803 | 0.5368 | 1.0734 | 0.0026 | 0.295 |
| 121 | 3.35 | 0.1625 | 0.4882 | 0.9773 | 0.0022 | 0.325 |
| 122 | 3.41 | 0.1871 | 0.5602 | 1.1208 | 0.0093 | 0.279 |
| 123 | 3.41 | 0.1579 | 0.4675 | 0.9342 | 0.0065 | 0.336 |
| 124 | 3.48 | 0.1621 | 0.4815 | 0.9625 | 0.0097 | 0.324 |
| 125 | 3.50 | 0.2045 | 0.6046 | 1.2080 | 0.0033 | 0.262 |
| 126 | 3.52 | 0.1933 | 0.5800 | 1.1607 | 0.0082 | 0.271 |
| 127 | 3.55 | 0.1998 | 0.5930 | 1.1852 | 0.0044 | 0.266 |
| 128 | 3.58 | 0.2173 | 0.6369 | 1.2712 | 0.0052 | 0.248 |
| 129 | 3.62 | 0.1982 | 0.5832 | 1.1646 | 0.0066 | 0.270 |
| 130 | 3.68 | 0.2029 | 0.6037 | 1.2073 | 0.0051 | 0.261 |
| 131 | 3.72 | 0.1554 | 0.4596 | 0.9182 | 0.0082 | 0.340 |
| 132 | 3.77 | 0.2158 | 0.6309 | 1.2591 | 0.0024 | 0.251 |
| 133 | 3.80 | 0.1658 | 0.4929 | 0.9855 | 0.0030 | 0.321 |
| 134 | 3.96 | 0.2692 | 0.8162 | 1.6359 | 0.0019 | 0.195 |
| 135 | 3.99 | 0.1791 | 0.5263 | 1.0508 | 0.0144 | 0.294 |
| 136 | 4.17 | 0.1820 | 0.5479 | 1.0974 | 0.0023 | 0.289 |
| 137 | 4.21 | 0.1678 | 0.4908 | 0.9797 | 0.0027 | 0.323 |
| 138 | 4.27 | 0.1866 | 0.5503 | 1.0995 | 0.0009 | 0.289 |
| 139 | 4.35 | 0.1662 | 0.4948 | 0.9899 | 0.0060 | 0.318 |
| 140 | 4.44 | 0.1752 | 0.5240 | 1.0488 | 0.0028 | 0.302 |
| 141 | 4.50 | 0.1312 | 0.3856 | 0.7703 | 0.0088 | 0.404 |
| 142 | 4.55 | 0.1801 | 0.5324 | 1.0641 | 0.0058 | 0.296 |
| 143 | 4.61 | 0.1896 | 0.5717 | 1.1453 | 0.0036 | 0.277 |
| 144 | 4.68 | 0.1029 | 0.3011 | 0.6012 | 0.0107 | 0.510 |
| 145 | 4.97 | 0.2368 | 0.7231 | 1.4513 | 0.0092 | 0.217 |
| 146 | 5.12 | 0.1920 | 0.5774 | 1.1567 | 0.0090 | 0.271 |
| 147 | 5.27 | 0.1497 | 0.4639 | 0.9327 | 0.0000 | 0.343 |
| 148 | 5.77 | 0.1598 | 0.4762 | 0.9532 | 0.0191 | 0.321 |
| 149 | 5.83 | 0.1482 | 0.4474 | 0.8971 | 0.0238 | 0.338 |
| 150 | 5.87 | 0.1979 | 0.6005 | 1.2046 | 0.0242 | 0.255 |
| 151 | 5.95 | 0.1664 | 0.4829 | 0.9638 | 0.0300 | 0.310 |
| 152 | 6.02 | 0.1305 | 0.3922 | 0.7855 | 0.0108 | 0.395 |
| 153 | 6.19 | 0.2021 | 0.5909 | 1.1801 | 0.0119 | 0.264 |
| 154 | 6.28 | 0.1303 | 0.3835 | 0.7663 | 0.0201 | 0.394 |
| 155 | 6.39 | 0.1124 | 0.3419 | 0.6859 | 0.0006 | 0.465 |
| 156 | 6.57 | 0.2183 | 0.6140 | 1.2209 | 0.0035 | 0.258 |
| 157 | 6.61 | 0.1697 | 0.4869 | 0.9701 | 0.0078 | 0.322 |
| 158 | 6.81 | 0.0444 | 0.1284 | 0.2560 | 0.0456 | 0.915 |
| 159 | 6.93 | 0.0830 | 0.2383 | 0.4747 | 0.0903 | 0.484 |
| 160 | 6.98 | 0.0942 | 0.2666 | 0.5303 | 0.1238 | 0.408 |
| 161 | 7.01 | 0.1107 | 0.3135 | 0.6237 | 0.0360 | 0.455 |
| 162 | 7.07 | 0.1010 | 0.2922 | 0.5826 | 0.1121 | 0.394 |
| 163 | 7.08 | 0.1189 | 0.3434 | 0.6846 | 0.0329 | 0.423 |
| 164 | 7.21 | 0.1596 | 0.4459 | 0.8855 | 0.0218 | 0.340 |
| 165 | 7.39 | 0.1594 | 0.4540 | 0.9037 | 0.0135 | 0.340 |
| 166 | 7.47 | 0.2153 | 0.5967 | 1.1842 | 0.0110 | 0.262 |
| 167 | 7.65 | 0.1268 | 0.3458 | 0.6846 | 0.0443 | 0.408 |
| 168 | 7.76 | 0.1427 | 0.3840 | 0.7591 | 0.0297 | 0.385 |
| 169 | 7.84 | 0.1252 | 0.3422 | 0.6777 | 0.0211 | 0.438 |
| 170 | 7.87 | 0.1696 | 0.4661 | 0.9239 | 0.0342 | 0.318 |
| 171 | 7.98 | 0.1192 | 0.3400 | 0.6766 | 0.0000 | 0.468 |
| 172 | 8.05 | 0.1796 | 0.4902 | 0.9706 | 0.0240 | 0.309 |
| 173 | 8.17 | 0.1895 | 0.4801 | 0.9421 | 0.0278 | 0.313 |
| 174 | 8.31 | 0.1189 | 0.3148 | 0.6210 | 0.0877 | 0.395 |
| 175 | 8.34 | 0.1990 | 0.5224 | 1.0298 | 0.0329 | 0.287 |
| 176 | 8.43 | 0.1905 | 0.4926 | 0.9690 | 0.0621 | 0.287 |
| 177 | 8.61 | 0.1250 | 0.3305 | 0.6516 | 0.0101 | 0.467 |
| 178 | 8.76 | 0.1771 | 0.4575 | 0.9000 | 0.0956 | 0.288 |
| 179 | 9.28 | 0.1178 | 0.3171 | 0.6265 | 0.0000 | 0.502 |
| 180 | 10.38 | 0.0487 | 0.1219 | 0.2385 | 0.0088 | 1.22 |

Over the whole mesh at 300 K, with the branches numbered by frequency and the means weighted by heat capacity:

| Branch | Mean THz | Heat capacity (kJ/(m³ K)) | Mean speed (km/s) | Mean width (THz) | Particle conductivity (mW/(m K)) |
| --- | --- | --- | --- | --- | --- |
| 1 | 0.43 | 7.0 | 0.681 | 0.2174 | 3.7 |
| 2 | 0.49 | 7.0 | 0.557 | 0.2403 | 3.4 |
| 3 | 0.54 | 7.0 | 0.472 | 0.2247 | 0.7 |
| 4 | 0.58 | 7.2 | 0.466 | 0.2057 | 0.7 |
| 5 | 0.62 | 7.2 | 0.411 | 0.2024 | 0.5 |
| 6 | 0.65 | 7.2 | 0.313 | 0.2133 | 0.3 |
| 7 | 0.69 | 7.2 | 0.319 | 0.1983 | 0.3 |
| 8 | 0.72 | 7.2 | 0.266 | 0.2072 | 0.2 |
| 9 | 0.74 | 7.2 | 0.249 | 0.2140 | 0.1 |
| 10 | 0.77 | 7.2 | 0.282 | 0.2042 | 0.2 |
| 11 | 0.79 | 7.2 | 0.284 | 0.2105 | 0.2 |
| 12 | 0.82 | 7.2 | 0.252 | 0.2218 | 0.1 |
| 13 | 0.84 | 7.2 | 0.248 | 0.2344 | 0.1 |
| 14 | 0.86 | 7.2 | 0.217 | 0.2339 | 0.1 |
| 15 | 0.88 | 7.2 | 0.228 | 0.2478 | 0.1 |
| 16 | 0.90 | 7.2 | 0.198 | 0.2463 | 0.1 |
| 17 | 0.93 | 7.2 | 0.185 | 0.2656 | 0.1 |
| 18 | 0.95 | 7.2 | 0.196 | 0.2672 | 0.1 |
| 19 | 0.96 | 7.2 | 0.206 | 0.2588 | 0.1 |
| 20 | 0.98 | 7.2 | 0.183 | 0.2710 | 0.1 |
| 21 | 0.99 | 7.2 | 0.145 | 0.2784 | 0.0 |
| 22 | 1.01 | 7.2 | 0.162 | 0.2800 | 0.1 |
| 23 | 1.03 | 7.2 | 0.165 | 0.2909 | 0.0 |
| 24 | 1.04 | 7.2 | 0.152 | 0.2928 | 0.0 |
| 25 | 1.06 | 7.2 | 0.170 | 0.2936 | 0.0 |
| 26 | 1.08 | 7.2 | 0.129 | 0.2986 | 0.0 |
| 27 | 1.09 | 7.2 | 0.156 | 0.2989 | 0.0 |
| 28 | 1.11 | 7.2 | 0.161 | 0.2908 | 0.0 |
| 29 | 1.12 | 7.2 | 0.144 | 0.2942 | 0.0 |
| 30 | 1.14 | 7.2 | 0.179 | 0.2970 | 0.1 |
| 31 | 1.16 | 7.2 | 0.168 | 0.2971 | 0.0 |
| 32 | 1.17 | 7.2 | 0.160 | 0.3069 | 0.0 |
| 33 | 1.19 | 7.2 | 0.194 | 0.2855 | 0.1 |
| 34 | 1.21 | 7.2 | 0.195 | 0.2841 | 0.1 |
| 35 | 1.23 | 7.2 | 0.163 | 0.2784 | 0.0 |
| 36 | 1.24 | 7.2 | 0.182 | 0.2902 | 0.1 |
| 37 | 1.27 | 7.1 | 0.212 | 0.2801 | 0.1 |
| 38 | 1.29 | 7.1 | 0.215 | 0.2728 | 0.1 |
| 39 | 1.32 | 7.1 | 0.286 | 0.2718 | 0.2 |
| 40 | 1.34 | 7.1 | 0.232 | 0.2950 | 0.1 |
| 41 | 1.37 | 7.1 | 0.235 | 0.3235 | 0.1 |
| 42 | 1.40 | 7.1 | 0.266 | 0.3192 | 0.1 |
| 43 | 1.42 | 7.1 | 0.252 | 0.3319 | 0.1 |
| 44 | 1.45 | 7.1 | 0.208 | 0.3973 | 0.1 |
| 45 | 1.48 | 7.1 | 0.213 | 0.4166 | 0.1 |
| 46 | 1.50 | 7.1 | 0.176 | 0.4614 | 0.0 |
| 47 | 1.52 | 7.1 | 0.196 | 0.4644 | 0.0 |
| 48 | 1.55 | 7.1 | 0.194 | 0.5095 | 0.0 |
| 49 | 1.57 | 7.1 | 0.178 | 0.5063 | 0.0 |
| 50 | 1.59 | 7.1 | 0.199 | 0.5064 | 0.0 |
| 51 | 1.62 | 7.1 | 0.170 | 0.5653 | 0.0 |
| 52 | 1.63 | 7.1 | 0.204 | 0.5382 | 0.0 |
| 53 | 1.66 | 7.1 | 0.181 | 0.5622 | 0.0 |
| 54 | 1.68 | 7.1 | 0.211 | 0.5672 | 0.0 |
| 55 | 1.70 | 7.1 | 0.198 | 0.5760 | 0.0 |
| 56 | 1.72 | 7.1 | 0.169 | 0.5843 | 0.0 |
| 57 | 1.74 | 7.1 | 0.190 | 0.5890 | 0.0 |
| 58 | 1.76 | 7.1 | 0.195 | 0.5840 | 0.0 |
| 59 | 1.79 | 7.1 | 0.186 | 0.5857 | 0.0 |
| 60 | 1.81 | 7.1 | 0.214 | 0.5662 | 0.0 |
| 61 | 1.83 | 7.1 | 0.207 | 0.5554 | 0.0 |
| 62 | 1.85 | 7.1 | 0.184 | 0.5750 | 0.0 |
| 63 | 1.88 | 7.1 | 0.172 | 0.5863 | 0.0 |
| 64 | 1.90 | 7.1 | 0.180 | 0.5785 | 0.0 |
| 65 | 1.92 | 7.1 | 0.186 | 0.5678 | 0.0 |
| 66 | 1.95 | 7.1 | 0.160 | 0.5723 | 0.0 |
| 67 | 1.97 | 7.1 | 0.184 | 0.5664 | 0.0 |
| 68 | 2.01 | 7.1 | 0.227 | 0.5733 | 0.0 |
| 69 | 2.03 | 7.1 | 0.225 | 0.5665 | 0.0 |
| 70 | 2.06 | 7.1 | 0.262 | 0.5497 | 0.1 |
| 71 | 2.09 | 7.1 | 0.199 | 0.5572 | 0.0 |
| 72 | 2.11 | 7.1 | 0.188 | 0.5482 | 0.0 |
| 73 | 2.13 | 7.1 | 0.163 | 0.5601 | 0.0 |
| 74 | 2.16 | 7.1 | 0.197 | 0.5518 | 0.0 |
| 75 | 2.18 | 7.1 | 0.195 | 0.5412 | 0.0 |
| 76 | 2.21 | 7.1 | 0.209 | 0.5078 | 0.0 |
| 77 | 2.23 | 7.1 | 0.197 | 0.5215 | 0.0 |
| 78 | 2.26 | 7.1 | 0.234 | 0.5156 | 0.1 |
| 79 | 2.28 | 7.1 | 0.205 | 0.5072 | 0.0 |
| 80 | 2.30 | 7.1 | 0.207 | 0.5042 | 0.0 |
| 81 | 2.33 | 7.1 | 0.220 | 0.4984 | 0.0 |
| 82 | 2.36 | 7.1 | 0.182 | 0.5106 | 0.0 |
| 83 | 2.38 | 7.1 | 0.217 | 0.5109 | 0.0 |
| 84 | 2.40 | 7.1 | 0.187 | 0.5023 | 0.0 |
| 85 | 2.42 | 7.1 | 0.201 | 0.4988 | 0.0 |
| 86 | 2.44 | 7.1 | 0.199 | 0.5027 | 0.0 |
| 87 | 2.47 | 7.1 | 0.191 | 0.5052 | 0.0 |
| 88 | 2.49 | 7.1 | 0.161 | 0.4928 | 0.0 |
| 89 | 2.52 | 7.1 | 0.179 | 0.5013 | 0.0 |
| 90 | 2.54 | 7.1 | 0.227 | 0.5069 | 0.1 |
| 91 | 2.56 | 7.1 | 0.176 | 0.5053 | 0.0 |
| 92 | 2.59 | 7.1 | 0.163 | 0.5162 | 0.0 |
| 93 | 2.61 | 7.1 | 0.148 | 0.5059 | 0.0 |
| 94 | 2.63 | 7.1 | 0.161 | 0.5060 | 0.0 |
| 95 | 2.66 | 7.1 | 0.163 | 0.5119 | 0.0 |
| 96 | 2.68 | 7.1 | 0.142 | 0.5028 | 0.0 |
| 97 | 2.70 | 7.1 | 0.145 | 0.5151 | 0.0 |
| 98 | 2.72 | 7.1 | 0.172 | 0.5004 | 0.0 |
| 99 | 2.75 | 7.1 | 0.149 | 0.5194 | 0.0 |
| 100 | 2.77 | 7.1 | 0.161 | 0.5265 | 0.0 |
| 101 | 2.80 | 7.1 | 0.113 | 0.5036 | 0.0 |
| 102 | 2.82 | 7.1 | 0.134 | 0.5123 | 0.0 |
| 103 | 2.84 | 7.1 | 0.171 | 0.5028 | 0.0 |
| 104 | 2.87 | 7.0 | 0.159 | 0.5044 | 0.0 |
| 105 | 2.89 | 7.0 | 0.149 | 0.5075 | 0.0 |
| 106 | 2.91 | 7.0 | 0.149 | 0.5122 | 0.0 |
| 107 | 2.94 | 7.0 | 0.184 | 0.5086 | 0.0 |
| 108 | 2.96 | 7.0 | 0.174 | 0.5106 | 0.0 |
| 109 | 2.98 | 7.0 | 0.171 | 0.5140 | 0.0 |
| 110 | 3.01 | 7.0 | 0.157 | 0.5167 | 0.0 |
| 111 | 3.04 | 7.0 | 0.219 | 0.5166 | 0.0 |
| 112 | 3.06 | 7.0 | 0.178 | 0.5092 | 0.0 |
| 113 | 3.10 | 7.0 | 0.162 | 0.4939 | 0.0 |
| 114 | 3.12 | 7.0 | 0.170 | 0.4955 | 0.0 |
| 115 | 3.16 | 7.0 | 0.174 | 0.4892 | 0.0 |
| 116 | 3.19 | 7.0 | 0.196 | 0.4995 | 0.0 |
| 117 | 3.21 | 7.0 | 0.181 | 0.5015 | 0.0 |
| 118 | 3.24 | 7.0 | 0.160 | 0.5029 | 0.0 |
| 119 | 3.27 | 7.0 | 0.199 | 0.5068 | 0.0 |
| 120 | 3.30 | 7.0 | 0.209 | 0.5025 | 0.0 |
| 121 | 3.34 | 7.0 | 0.188 | 0.5091 | 0.0 |
| 122 | 3.38 | 7.0 | 0.255 | 0.5371 | 0.1 |
| 123 | 3.42 | 7.0 | 0.182 | 0.5519 | 0.0 |
| 124 | 3.45 | 7.0 | 0.197 | 0.5361 | 0.0 |
| 125 | 3.47 | 7.0 | 0.201 | 0.5410 | 0.0 |
| 126 | 3.50 | 7.0 | 0.201 | 0.5537 | 0.0 |
| 127 | 3.54 | 7.0 | 0.217 | 0.5571 | 0.0 |
| 128 | 3.57 | 7.0 | 0.187 | 0.5612 | 0.0 |
| 129 | 3.62 | 7.0 | 0.174 | 0.5554 | 0.0 |
| 130 | 3.64 | 7.0 | 0.165 | 0.5670 | 0.0 |
| 131 | 3.68 | 7.0 | 0.196 | 0.5469 | 0.0 |
| 132 | 3.73 | 7.0 | 0.179 | 0.6501 | 0.0 |
| 133 | 3.78 | 7.0 | 0.164 | 0.5316 | 0.0 |
| 134 | 3.98 | 6.9 | 0.220 | 0.5988 | 0.0 |
| 135 | 4.07 | 6.9 | 0.282 | 0.6379 | 0.1 |
| 136 | 4.15 | 6.9 | 0.275 | 0.5826 | 0.1 |
| 137 | 4.23 | 6.9 | 0.288 | 0.5881 | 0.1 |
| 138 | 4.32 | 6.9 | 0.326 | 0.5241 | 0.1 |
| 139 | 4.40 | 6.9 | 0.235 | 0.4810 | 0.1 |
| 140 | 4.47 | 6.9 | 0.248 | 0.4781 | 0.1 |
| 141 | 4.53 | 6.9 | 0.309 | 0.4847 | 0.1 |
| 142 | 4.60 | 6.9 | 0.320 | 0.4972 | 0.1 |
| 143 | 4.66 | 6.9 | 0.278 | 0.4389 | 0.1 |
| 144 | 4.75 | 6.8 | 0.301 | 0.3985 | 0.1 |
| 145 | 4.94 | 6.8 | 0.393 | 0.6353 | 0.1 |
| 146 | 5.12 | 6.8 | 0.325 | 0.7241 | 0.1 |
| 147 | 5.36 | 6.7 | 0.366 | 0.5049 | 0.1 |
| 148 | 5.77 | 6.7 | 0.257 | 0.5830 | 0.1 |
| 149 | 5.83 | 6.7 | 0.241 | 0.5529 | 0.0 |
| 150 | 5.90 | 6.7 | 0.173 | 0.5251 | 0.0 |
| 151 | 5.97 | 6.7 | 0.361 | 0.5343 | 0.1 |
| 152 | 6.07 | 6.6 | 0.345 | 0.3957 | 0.1 |
| 153 | 6.22 | 6.6 | 0.356 | 0.4286 | 0.1 |
| 154 | 6.31 | 6.6 | 0.373 | 0.5026 | 0.1 |
| 155 | 6.46 | 6.6 | 0.312 | 0.5462 | 0.1 |
| 156 | 6.62 | 6.5 | 0.425 | 0.4506 | 0.2 |
| 157 | 6.74 | 6.5 | 0.352 | 0.5067 | 0.1 |
| 158 | 6.84 | 6.5 | 0.140 | 0.3486 | 0.0 |
| 159 | 6.93 | 6.5 | 0.181 | 0.3227 | 0.0 |
| 160 | 6.99 | 6.5 | 0.205 | 0.3072 | 0.1 |
| 161 | 7.05 | 6.5 | 0.192 | 0.3997 | 0.0 |
| 162 | 7.11 | 6.4 | 0.204 | 0.3686 | 0.0 |
| 163 | 7.18 | 6.4 | 0.224 | 0.3795 | 0.1 |
| 164 | 7.27 | 6.4 | 0.249 | 0.5371 | 0.1 |
| 165 | 7.35 | 6.4 | 0.355 | 0.5335 | 0.1 |
| 166 | 7.49 | 6.4 | 0.386 | 0.3967 | 0.2 |
| 167 | 7.63 | 6.3 | 0.209 | 0.4351 | 0.1 |
| 168 | 7.71 | 6.3 | 0.214 | 0.3744 | 0.1 |
| 169 | 7.78 | 6.3 | 0.244 | 0.4343 | 0.1 |
| 170 | 7.88 | 6.3 | 0.313 | 0.4596 | 0.1 |
| 171 | 8.04 | 6.3 | 0.542 | 0.4715 | 0.4 |
| 172 | 8.14 | 6.2 | 0.461 | 0.4560 | 0.3 |
| 173 | 8.21 | 6.2 | 0.271 | 0.5070 | 0.1 |
| 174 | 8.30 | 6.2 | 0.292 | 0.4484 | 0.1 |
| 175 | 8.35 | 6.2 | 0.181 | 0.5416 | 0.0 |
| 176 | 8.45 | 6.2 | 0.208 | 0.5225 | 0.0 |
| 177 | 8.55 | 6.2 | 0.376 | 0.3806 | 0.2 |
| 178 | 8.75 | 6.1 | 0.234 | 0.4919 | 0.0 |
| 179 | 9.26 | 6.0 | 0.072 | 0.6788 | 0.0 |
| 180 | 10.40 | 5.7 | 0.063 | 0.8993 | 0.0 |

The heat capacity comes to 1.25 MJ/(m³ K), and the last column to 0.0198 W/(m K). The mean mode moves at 0.22 km/s and has a width of 0.45 THz, against a mean spacing between branches of 10.41/180 = 0.058 THz. Weighted by the particle conductivity, the median speed is 0.64 km/s, the median lifetime 0.72 ps and the median mean free path 0.35 nm.

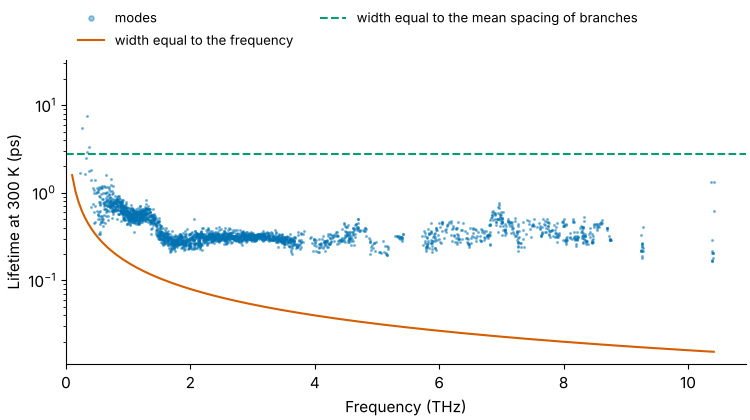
The lifetimes at 300 K of 2,500 modes of ordering F2-161, picked at random from the mesh's distinct wave vectors. Modes below the dashed line overlap their neighbours, as do some above it where branches crowd. Below the solid line a mode would hardly oscillate, and none of those drawn lies there.

#### The conductivity

Conductivities are in W/(m K). x, y and z are the Cartesian axes in which the conventional cell's unit vectors are a = (1.000, −0.004, −0.003), b = (0.279, 0.960, 0.000), c = (0.180, 0.142, 0.973).

| T (K) | xx | yy | zz | yz | xz | xy | Mean as particles | Mean between branches | Mean in total | Width ÷ frequency, capped at 100%, mean by heat capacity |
| --- | --- | --- | --- | --- | --- | --- | --- | --- | --- | --- |
| 50 | 0.311 | 0.253 | 0.252 | −0.016 | 0.001 | −0.002 | 0.098 | 0.174 | 0.272 | 3.8% |
| 100 | 0.318 | 0.289 | 0.299 | −0.019 | 0.000 | −0.002 | 0.053 | 0.249 | 0.302 | 7.2% |
| 150 | 0.324 | 0.303 | 0.315 | −0.017 | 0.000 | −0.001 | 0.037 | 0.277 | 0.314 | 10.4% |
| 200 | 0.323 | 0.307 | 0.320 | −0.015 | 0.000 | −0.001 | 0.029 | 0.288 | 0.317 | 13.6% |
| 300 | 0.315 | 0.305 | 0.318 | −0.013 | −0.001 | 0.000 | 0.020 | 0.293 | 0.313 | 20.1% |
| 400 | 0.305 | 0.299 | 0.311 | −0.011 | −0.001 | 0.001 | 0.015 | 0.290 | 0.305 | 26.6% |
| 500 | 0.295 | 0.291 | 0.302 | −0.009 | −0.001 | 0.001 | 0.012 | 0.284 | 0.296 | 33.1% |
| 600 | 0.285 | 0.283 | 0.293 | −0.008 | −0.001 | 0.001 | 0.010 | 0.277 | 0.287 | 39.6% |
| 750 | 0.272 | 0.271 | 0.278 | −0.006 | 0.000 | 0.001 | 0.008 | 0.266 | 0.274 | 49.1% |
| 900 | 0.260 | 0.260 | 0.265 | −0.004 | 0.000 | 0.001 | 0.007 | 0.255 | 0.261 | 58.2% |

At 300 K the principal values are 0.297, 0.315 and 0.326, and the terms between branches give 94% of the mean. From 300 to 600 K the mean goes as T to the power −0.12, where particles with a classical heat capacity would give −1. The value at 50 K hangs on few modes, and is the least sure.

With the heat capacity C, the mean conductivity gives the diffusivity κ/C, which sets how fast a change of temperature spreads, and the effusivity √(κC), which sets how much heat a surface takes up.

| T (K) | κ (W/(m K)) | C (MJ/(m³ K)) | Diffusivity (mm²/s) | Effusivity (W √s/(m² K)) |
| --- | --- | --- | --- | --- |
| 100 | 0.302 | 1.03 | 0.292 | 560 |
| 300 | 0.313 | 1.25 | 0.250 | 630 |
| 600 | 0.287 | 1.28 | 0.224 | 610 |

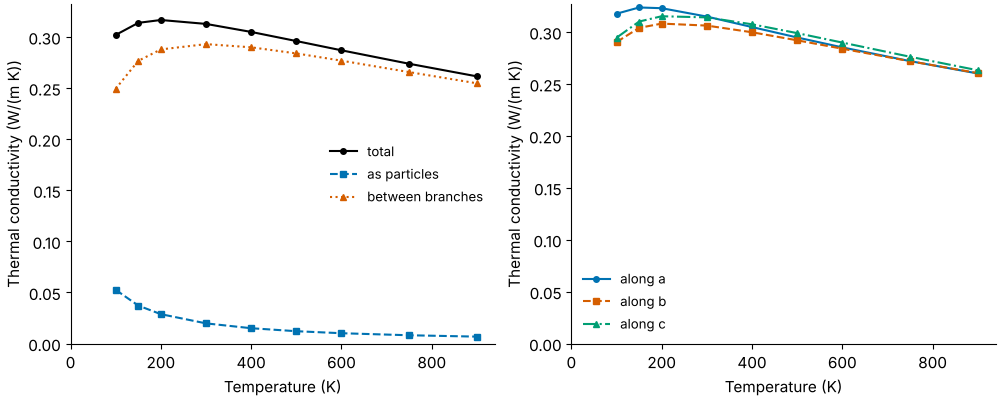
The lattice's thermal conductivity of ordering F2-161, from the first run (on a mesh, with Lorentzian lines), as the mean over directions with its two parts (left), and in total along the conventional cell's axes (right).

#### Which phonons carry it

| Frequency (THz) | Particle conductivity at 300 K (mW/(m K)) |
| --- | --- |
| 0.00 to 0.52 | 7.4 |
| 0.52 to 1.04 | 3.8 |
| 1.04 to 1.56 | 1.6 |
| 1.56 to 2.08 | 0.7 |
| 2.08 to 2.60 | 0.8 |
| 2.60 to 3.12 | 0.5 |
| 3.12 to 3.65 | 0.6 |
| 3.65 to 4.17 | 0.3 |
| 4.17 to 4.69 | 0.6 |
| 4.69 to 5.21 | 0.3 |
| 5.21 to 5.73 | 0.1 |
| 5.73 to 6.25 | 0.5 |
| 6.25 to 6.77 | 0.5 |
| 6.77 to 7.29 | 0.4 |
| 7.29 to 7.81 | 0.5 |
| 7.81 to 8.33 | 1.0 |
| 8.33 to 8.85 | 0.2 |
| 8.85 to 9.37 | 0.0 |
| 9.37 to 9.89 | 0.0 |
| 9.89 to 10.42 | 0.0 |

| Mean free path up to (nm) | Share of the particle conductivity |
| --- | --- |
| 0.030 | 0.3% |
| 0.060 | 4.2% |
| 0.12 | 20.3% |
| 0.24 | 40.9% |
| 0.48 | 53.2% |
| 0.96 | 62.9% |
| 1.9 | 71.1% |
| 3.9 | 75.8% |
| 7.7 | 85.5% |

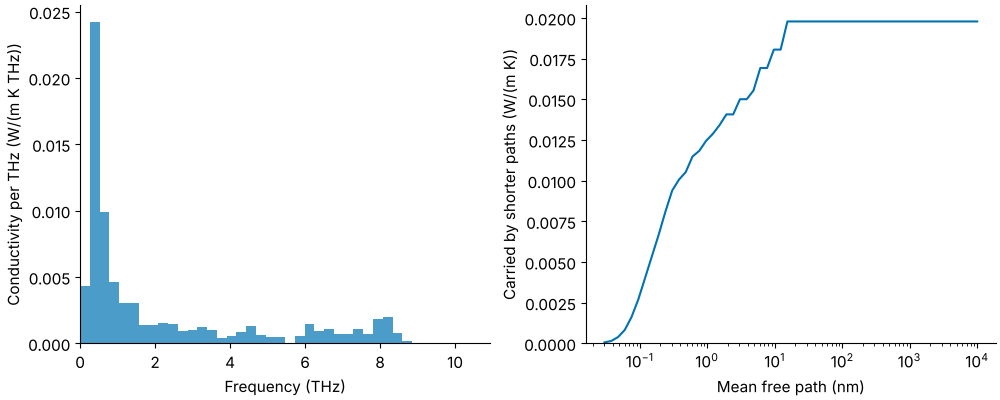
Which phonons of ordering F2-161 carry the particle part of the conductivity at 300 K, by frequency (left) and accumulated over mean free path (right). Half of it comes from under 0.8 THz, and half from paths shorter than 0.35 nm.

Walls a distance L apart add a rate of about v/L to each mode. This is the mean conductivity with them, taking the terms between branches as unchanged, beside that of an isotopically pure crystal.

| T (K) | Large crystal | L = 10 nm | L = 30 nm | L = 100 nm | L = 1,000 nm | No isotopes |
| --- | --- | --- | --- | --- | --- | --- |
| 100 | 0.302 | 0.287 | 0.293 | 0.298 | 0.302 | 0.303 |
| 300 | 0.313 | 0.310 | 0.312 | 0.312 | 0.313 | 0.313 |
| 600 | 0.287 | 0.286 | 0.287 | 0.287 | 0.287 | 0.287 |

#### Convergence

At 300 K, as means over directions in W/(m K):

| Run | Wave vectors | Range of the constants (Å) | As particles | Between branches | Total |
| --- | --- | --- | --- | --- | --- |
| Main | 56 | 6.74 | 0.020 | 0.293 | 0.313 |
| Coarser mesh | 30 | 6.74 | 0.017 | 0.293 | 0.310 |
| Coarser mesh and shorter range | 30 | 5.53 | 0.018 | 0.293 | 0.310 |

The conductivity of ordering F2-161 by mesh, at 300 K in W/(m K):

| Run | Wave vectors | Of those, on the line through Γ along the cell's longest repeat | Along that repeat | Along a | Along b | Along c | Mean | Largest share of the particle part in one mode and its images |
| --- | --- | --- | --- | --- | --- | --- | --- | --- |
| Main | 56 | 2 | 0.318 | 0.315 | 0.306 | 0.314 | 0.313 | 9% |
| Second run | 84 | 3 | 0.320 | 0.316 | 0.308 | 0.317 | 0.314 | 7% |

The runs' differences give an error bar on the mean at 300 K. Where the finer mesh gives more, what a mesh misses is taken to go as its spacing.

| Source | Arithmetic | Change (W/(m K)) |
| --- | --- | --- |
| Mesh, carried on to an endless one | (0.313 − 0.310)/(∛(56/30) − 1) | 0.013 |
| Range of the constants | 0.310 − 0.310 | 0.000 |

The root of the sum of their squares is 0.013 W/(m K).

A finite mesh misses the longest sound waves, and relaxation times treat collisions that keep the crystal momentum as if they resisted the flow. Both tend to make the value too low, and leaving out four-phonon scattering and defects makes it too high.

### Ordering F2-1

The structure (60 atoms in the primitive cell) is at rest in the potential, and its harmonic constants come from a supercell of 300 atoms.

#### How anharmonic it is

Six supercells were drawn at each temperature from the harmonic phonons' own distribution of displacements, with zero-point motion and without modes under 0.3 THz. The measure is the rms of the force that the harmonic constants miss, over the rms of the whole force. Perturbation theory is taken here to be rough where that passes 0.4.

| T (K) | All atoms | Cl | Ca | Sr | Cs | Eu | Hg | Pb |
| --- | --- | --- | --- | --- | --- | --- | --- | --- |
| 100 | 0.292 | 0.288 | 0.179 | 0.219 | 0.469 | 0.238 | 0.266 | 0.334 |
| 300 | 0.562 | 0.561 | 0.315 | 0.323 | 0.763 | 0.351 | 0.420 | 0.359 |
| 600 | 0.800 | 0.798 | 0.435 | 0.386 | 0.896 | 0.431 | 0.603 | 0.479 |

#### Third-order force constants

Each atom of the primitive cell was moved by ±0.03 Å along each axis, together with each atom within 6.99 Å of it, in a supercell of 180 atoms. That took 100,152 supercells. From the force F on a third atom, Φ = −[F(+,+) − F(+,−) − F(−,+) + F(−,−)]/(4h²), where h is the step. The constants were kept for the 62,862 ordered sets of three atoms, the first in the primitive cell, that all lie within that range of one another. They should not depend on the order of the three, and averaging over the orders changed them by 2.17%. They should also sum to zero over any one atom, since moving the whole crystal costs nothing. The cut-off breaks that rule slightly, and restoring it changed them by 1.19%.

#### Widths

A mode decays into two others, or merges with one, at a rate given by the golden rule, and its width is that rate over 2π. The sum runs over a mesh of 56 wave vectors, of which 30 are distinct, with tetrahedra for the conservation of energy. Natural isotopes add a width that doesn't depend on temperature. Widths here are full widths in THz, and a lifetime is τ = 1/(2π × width). These are the optical modes at Γ. The rule fails for a mode that is wider than its frequency, and overstates the isotopes' width in a flat branch. No separate long-range electric term is added to the phonons, so the splitting of longitudinal from transverse optical modes is missing at Γ and rough near it.

| Mode | THz | Width at 100 K | 300 K | 600 K | From isotopes | Lifetime at 300 K (ps) |
| --- | --- | --- | --- | --- | --- | --- |
| 4 | 0.43 | 0.2153 | overdamped | overdamped | 0.0000 | overdamped |
| 5 | 0.53 | 0.1525 | 0.4682 | overdamped | 0.0000 | 0.340 |
| 6 | 0.55 | 0.1424 | 0.4388 | overdamped | 0.0000 | 0.363 |
| 7 | 0.57 | 0.0680 | 0.2105 | 0.4223 | 0.0000 | 0.756 |
| 8 | 0.61 | 0.1090 | 0.3381 | overdamped | 0.0000 | 0.471 |
| 9 | 0.63 | 0.0436 | 0.1354 | 0.2718 | 0.0000 | 1.18 |
| 10 | 0.67 | 0.0484 | 0.1501 | 0.3012 | 0.0000 | 1.06 |
| 11 | 0.72 | 0.1309 | 0.4041 | overdamped | 0.0000 | 0.394 |
| 12 | 0.77 | 0.0981 | 0.3033 | 0.6085 | 0.0000 | 0.525 |
| 13 | 0.79 | 0.1076 | 0.3326 | 0.6672 | 0.0000 | 0.478 |
| 14 | 0.83 | 0.0846 | 0.2615 | 0.5245 | 0.0000 | 0.609 |
| 15 | 0.84 | 0.1279 | 0.3914 | 0.7844 | 0.0000 | 0.407 |
| 16 | 0.87 | 0.1207 | 0.3727 | 0.7476 | 0.0000 | 0.427 |
| 17 | 0.88 | 0.0909 | 0.2814 | 0.5644 | 0.0000 | 0.566 |
| 18 | 0.89 | 0.0946 | 0.2927 | 0.5871 | 0.0000 | 0.544 |
| 19 | 0.91 | 0.1049 | 0.3246 | 0.6512 | 0.0000 | 0.490 |
| 20 | 0.95 | 0.0931 | 0.2874 | 0.5764 | 0.0000 | 0.554 |
| 21 | 0.96 | 0.1438 | 0.4426 | 0.8875 | 0.0001 | 0.359 |
| 22 | 0.98 | 0.0970 | 0.2993 | 0.6004 | 0.0000 | 0.532 |
| 23 | 0.99 | 0.0926 | 0.2857 | 0.5730 | 0.0001 | 0.557 |
| 24 | 1.02 | 0.1223 | 0.3790 | 0.7604 | 0.0001 | 0.420 |
| 25 | 1.03 | 0.1061 | 0.3277 | 0.6573 | 0.0000 | 0.486 |
| 26 | 1.05 | 0.1118 | 0.3447 | 0.6912 | 0.0001 | 0.462 |
| 27 | 1.08 | 0.1131 | 0.3493 | 0.7006 | 0.0001 | 0.456 |
| 28 | 1.09 | 0.1179 | 0.3633 | 0.7286 | 0.0000 | 0.438 |
| 29 | 1.12 | 0.0836 | 0.2586 | 0.5189 | 0.0001 | 0.615 |
| 30 | 1.14 | 0.0969 | 0.2991 | 0.6001 | 0.0001 | 0.532 |
| 31 | 1.16 | 0.1378 | 0.4227 | 0.8473 | 0.0001 | 0.376 |
| 32 | 1.17 | 0.0866 | 0.2682 | 0.5381 | 0.0000 | 0.593 |
| 33 | 1.19 | 0.0876 | 0.2705 | 0.5426 | 0.0000 | 0.588 |
| 34 | 1.19 | 0.0913 | 0.2822 | 0.5660 | 0.0001 | 0.564 |
| 35 | 1.21 | 0.1161 | 0.3570 | 0.7157 | 0.0001 | 0.446 |
| 36 | 1.22 | 0.0953 | 0.2944 | 0.5906 | 0.0001 | 0.540 |
| 37 | 1.23 | 0.1267 | 0.3897 | 0.7813 | 0.0001 | 0.408 |
| 38 | 1.23 | 0.1077 | 0.3317 | 0.6653 | 0.0002 | 0.479 |
| 39 | 1.25 | 0.1150 | 0.3537 | 0.7091 | 0.0001 | 0.450 |
| 40 | 1.28 | 0.1004 | 0.3108 | 0.6235 | 0.0001 | 0.512 |
| 41 | 1.29 | 0.1185 | 0.3659 | 0.7340 | 0.0001 | 0.435 |
| 42 | 1.35 | 0.1284 | 0.3944 | 0.7907 | 0.0002 | 0.403 |
| 43 | 1.36 | 0.1265 | 0.3890 | 0.7800 | 0.0001 | 0.409 |
| 44 | 1.40 | 0.1407 | 0.4302 | 0.8621 | 0.0002 | 0.370 |
| 45 | 1.41 | 0.1735 | 0.5319 | 1.0662 | 0.0002 | 0.299 |
| 46 | 1.42 | 0.1643 | 0.5034 | 1.0092 | 0.0003 | 0.316 |
| 47 | 1.43 | 0.1535 | 0.4704 | 0.9428 | 0.0004 | 0.338 |
| 48 | 1.46 | 0.1486 | 0.4552 | 0.9123 | 0.0003 | 0.349 |
| 49 | 1.48 | 0.1564 | 0.4790 | 0.9602 | 0.0002 | 0.332 |
| 50 | 1.50 | 0.1645 | 0.5048 | 1.0119 | 0.0004 | 0.315 |
| 51 | 1.54 | 0.1910 | 0.5823 | 1.1666 | 0.0005 | 0.273 |
| 52 | 1.56 | 0.2310 | 0.7037 | 1.4095 | 0.0011 | 0.226 |
| 53 | 1.58 | 0.2412 | 0.7340 | 1.4703 | 0.0004 | 0.217 |
| 54 | 1.60 | 0.1771 | 0.5427 | 1.0878 | 0.0009 | 0.293 |
| 55 | 1.64 | 0.2004 | 0.6084 | 1.2184 | 0.0007 | 0.261 |
| 56 | 1.66 | 0.2335 | 0.7099 | 1.4219 | 0.0008 | 0.224 |
| 57 | 1.68 | 0.1574 | 0.4797 | 0.9611 | 0.0006 | 0.331 |
| 58 | 1.70 | 0.1672 | 0.5101 | 1.0219 | 0.0004 | 0.312 |
| 59 | 1.71 | 0.2307 | 0.6997 | 1.4009 | 0.0013 | 0.227 |
| 60 | 1.74 | 0.1973 | 0.5995 | 1.2007 | 0.0011 | 0.265 |
| 61 | 1.75 | 0.2511 | 0.7615 | 1.5247 | 0.0015 | 0.209 |
| 62 | 1.76 | 0.2367 | 0.7191 | 1.4401 | 0.0008 | 0.221 |
| 63 | 1.77 | 0.2156 | 0.6534 | 1.3083 | 0.0012 | 0.243 |
| 64 | 1.82 | 0.1679 | 0.5109 | 1.0234 | 0.0011 | 0.311 |
| 65 | 1.83 | 0.1941 | 0.5883 | 1.1781 | 0.0006 | 0.270 |
| 66 | 1.88 | 0.1950 | 0.5921 | 1.1859 | 0.0018 | 0.268 |
| 67 | 1.90 | 0.2201 | 0.6668 | 1.3350 | 0.0035 | 0.237 |
| 68 | 1.91 | 0.1940 | 0.5880 | 1.1774 | 0.0012 | 0.270 |
| 69 | 1.93 | 0.1954 | 0.5926 | 1.1867 | 0.0011 | 0.268 |
| 70 | 1.95 | 0.2209 | 0.6723 | 1.3467 | 0.0010 | 0.236 |
| 71 | 1.97 | 0.1999 | 0.6057 | 1.2128 | 0.0021 | 0.262 |
| 72 | 2.00 | 0.2217 | 0.6693 | 1.3398 | 0.0017 | 0.237 |
| 73 | 2.03 | 0.2015 | 0.6110 | 1.2233 | 0.0015 | 0.260 |
| 74 | 2.05 | 0.1963 | 0.5951 | 1.1918 | 0.0015 | 0.267 |
| 75 | 2.08 | 0.1588 | 0.4836 | 0.9690 | 0.0014 | 0.328 |
| 76 | 2.10 | 0.2025 | 0.6123 | 1.2257 | 0.0014 | 0.259 |
| 77 | 2.14 | 0.1635 | 0.4965 | 0.9947 | 0.0012 | 0.320 |
| 78 | 2.14 | 0.1607 | 0.4884 | 0.9784 | 0.0011 | 0.325 |
| 79 | 2.16 | 0.1776 | 0.5409 | 1.0836 | 0.0017 | 0.293 |
| 80 | 2.18 | 0.1753 | 0.5333 | 1.0685 | 0.0011 | 0.298 |
| 81 | 2.18 | 0.1514 | 0.4617 | 0.9254 | 0.0008 | 0.344 |
| 82 | 2.22 | 0.1503 | 0.4586 | 0.9192 | 0.0009 | 0.346 |
| 83 | 2.25 | 0.1531 | 0.4663 | 0.9345 | 0.0012 | 0.340 |
| 84 | 2.30 | 0.1773 | 0.5371 | 1.0754 | 0.0018 | 0.295 |
| 85 | 2.31 | 0.1718 | 0.5218 | 1.0452 | 0.0011 | 0.304 |
| 86 | 2.35 | 0.1532 | 0.4662 | 0.9342 | 0.0005 | 0.341 |
| 87 | 2.36 | 0.1706 | 0.5215 | 1.0455 | 0.0017 | 0.304 |
| 88 | 2.41 | 0.2181 | 0.6580 | 1.3171 | 0.0021 | 0.241 |
| 89 | 2.42 | 0.2114 | 0.6349 | 1.2703 | 0.0017 | 0.250 |
| 90 | 2.43 | 0.1757 | 0.5288 | 1.0583 | 0.0024 | 0.300 |
| 91 | 2.46 | 0.1902 | 0.5708 | 1.1420 | 0.0029 | 0.277 |
| 92 | 2.48 | 0.1565 | 0.4748 | 0.9510 | 0.0017 | 0.334 |
| 93 | 2.53 | 0.1530 | 0.4606 | 0.9219 | 0.0039 | 0.343 |
| 94 | 2.53 | 0.2054 | 0.6157 | 1.2316 | 0.0026 | 0.257 |
| 95 | 2.56 | 0.2150 | 0.6475 | 1.2962 | 0.0037 | 0.244 |
| 96 | 2.57 | 0.1904 | 0.5730 | 1.1469 | 0.0027 | 0.276 |
| 97 | 2.60 | 0.2135 | 0.6416 | 1.2838 | 0.0025 | 0.247 |
| 98 | 2.65 | 0.2034 | 0.6112 | 1.2229 | 0.0021 | 0.260 |
| 99 | 2.68 | 0.1922 | 0.5739 | 1.1478 | 0.0023 | 0.276 |
| 100 | 2.71 | 0.2073 | 0.6200 | 1.2400 | 0.0010 | 0.256 |
| 101 | 2.74 | 0.1909 | 0.5705 | 1.1409 | 0.0060 | 0.276 |
| 102 | 2.74 | 0.1607 | 0.4840 | 0.9689 | 0.0061 | 0.325 |
| 103 | 2.78 | 0.1778 | 0.5307 | 1.0613 | 0.0019 | 0.299 |
| 104 | 2.81 | 0.1743 | 0.5191 | 1.0378 | 0.0037 | 0.304 |
| 105 | 2.83 | 0.1783 | 0.5327 | 1.0652 | 0.0063 | 0.295 |
| 106 | 2.89 | 0.1842 | 0.5489 | 1.0974 | 0.0043 | 0.288 |
| 107 | 2.91 | 0.1977 | 0.5886 | 1.1767 | 0.0042 | 0.268 |
| 108 | 2.95 | 0.1762 | 0.5248 | 1.0493 | 0.0024 | 0.302 |
| 109 | 2.96 | 0.1736 | 0.5168 | 1.0332 | 0.0044 | 0.305 |
| 110 | 2.98 | 0.1824 | 0.5421 | 1.0835 | 0.0048 | 0.291 |
| 111 | 3.00 | 0.1648 | 0.4911 | 0.9819 | 0.0057 | 0.320 |
| 112 | 3.01 | 0.1668 | 0.4964 | 0.9923 | 0.0065 | 0.316 |
| 113 | 3.04 | 0.1630 | 0.4852 | 0.9701 | 0.0050 | 0.325 |
| 114 | 3.09 | 0.1546 | 0.4604 | 0.9204 | 0.0044 | 0.342 |
| 115 | 3.12 | 0.1598 | 0.4747 | 0.9489 | 0.0080 | 0.330 |
| 116 | 3.17 | 0.1776 | 0.5251 | 1.0491 | 0.0030 | 0.301 |
| 117 | 3.18 | 0.1757 | 0.5196 | 1.0381 | 0.0052 | 0.303 |
| 118 | 3.21 | 0.1823 | 0.5397 | 1.0784 | 0.0032 | 0.293 |
| 119 | 3.24 | 0.1633 | 0.4848 | 0.9691 | 0.0035 | 0.326 |
| 120 | 3.28 | 0.1761 | 0.5197 | 1.0381 | 0.0046 | 0.304 |
| 121 | 3.30 | 0.1638 | 0.4870 | 0.9736 | 0.0019 | 0.325 |
| 122 | 3.36 | 0.1716 | 0.5062 | 1.0111 | 0.0017 | 0.313 |
| 123 | 3.37 | 0.1635 | 0.4822 | 0.9631 | 0.0120 | 0.322 |
| 124 | 3.39 | 0.1692 | 0.4994 | 0.9975 | 0.0029 | 0.317 |
| 125 | 3.41 | 0.1612 | 0.4780 | 0.9552 | 0.0044 | 0.330 |
| 126 | 3.45 | 0.1611 | 0.4725 | 0.9432 | 0.0026 | 0.335 |
| 127 | 3.49 | 0.1798 | 0.5300 | 1.0588 | 0.0026 | 0.299 |
| 128 | 3.53 | 0.2054 | 0.6063 | 1.2112 | 0.0067 | 0.260 |
| 129 | 3.58 | 0.1742 | 0.5134 | 1.0256 | 0.0083 | 0.305 |
| 130 | 3.63 | 0.1582 | 0.4660 | 0.9307 | 0.0070 | 0.337 |
| 131 | 3.69 | 0.1753 | 0.5153 | 1.0290 | 0.0028 | 0.307 |
| 132 | 3.74 | 0.1699 | 0.5020 | 1.0029 | 0.0054 | 0.314 |
| 133 | 3.93 | 0.1681 | 0.4975 | 0.9943 | 0.0018 | 0.319 |
| 134 | 3.99 | 0.1732 | 0.5047 | 1.0068 | 0.0052 | 0.312 |
| 135 | 4.01 | 0.1579 | 0.4663 | 0.9317 | 0.0000 | 0.341 |
| 136 | 4.11 | 0.1585 | 0.4618 | 0.9214 | 0.0040 | 0.342 |
| 137 | 4.18 | 0.1457 | 0.4278 | 0.8542 | 0.0032 | 0.369 |
| 138 | 4.30 | 0.1284 | 0.3764 | 0.7515 | 0.0004 | 0.422 |
| 139 | 4.53 | 0.1571 | 0.4915 | 0.9894 | 0.0226 | 0.310 |
| 140 | 4.58 | 0.1417 | 0.4273 | 0.8563 | 0.0027 | 0.370 |
| 141 | 4.76 | 0.1443 | 0.4311 | 0.8629 | 0.0053 | 0.365 |
| 142 | 4.77 | 0.1476 | 0.4388 | 0.8778 | 0.0044 | 0.359 |
| 143 | 4.90 | 0.1341 | 0.4008 | 0.8025 | 0.0074 | 0.390 |
| 144 | 5.01 | 0.1812 | 0.5559 | 1.1161 | 0.0177 | 0.277 |
| 145 | 5.14 | 0.1754 | 0.5309 | 1.0642 | 0.0000 | 0.300 |
| 146 | 5.38 | 0.1321 | 0.3978 | 0.7968 | 0.0138 | 0.387 |
| 147 | 5.54 | 0.1619 | 0.4966 | 0.9970 | 0.0049 | 0.317 |
| 148 | 5.70 | 0.1229 | 0.3652 | 0.7307 | 0.0005 | 0.435 |
| 149 | 5.83 | 0.1511 | 0.4578 | 0.9182 | 0.0179 | 0.335 |
| 150 | 5.94 | 0.1204 | 0.3611 | 0.7233 | 0.0061 | 0.433 |
| 151 | 6.00 | 0.1388 | 0.4148 | 0.8304 | 0.0000 | 0.384 |
| 152 | 6.25 | 0.1325 | 0.4026 | 0.8075 | 0.0150 | 0.381 |
| 153 | 6.37 | 0.1152 | 0.3351 | 0.6687 | 0.0300 | 0.436 |
| 154 | 6.44 | 0.1227 | 0.3726 | 0.7473 | 0.0198 | 0.406 |
| 155 | 6.46 | 0.1072 | 0.3159 | 0.6317 | 0.0409 | 0.446 |
| 156 | 6.60 | 0.0834 | 0.2493 | 0.4990 | 0.0260 | 0.578 |
| 157 | 6.70 | 0.0684 | 0.2022 | 0.4041 | 0.1122 | 0.506 |
| 158 | 6.73 | 0.1627 | 0.4859 | 0.9726 | 0.0235 | 0.312 |
| 159 | 6.78 | 0.0661 | 0.1946 | 0.3887 | 0.0551 | 0.638 |
| 160 | 6.80 | 0.1557 | 0.4493 | 0.8958 | 0.0107 | 0.346 |
| 161 | 7.14 | 0.0565 | 0.1641 | 0.3274 | 0.1198 | 0.561 |
| 162 | 7.29 | 0.2176 | 0.6012 | 1.1926 | 0.0081 | 0.261 |
| 163 | 7.33 | 0.1156 | 0.3311 | 0.6596 | 0.0464 | 0.422 |
| 164 | 7.39 | 0.1124 | 0.3103 | 0.6153 | 0.0936 | 0.394 |
| 165 | 7.52 | 0.1181 | 0.3593 | 0.7204 | 0.0622 | 0.378 |
| 166 | 7.58 | 0.1059 | 0.3012 | 0.5994 | 0.1333 | 0.366 |
| 167 | 7.67 | 0.1941 | 0.5021 | 0.9881 | 0.1183 | 0.257 |
| 168 | 7.78 | 0.1815 | 0.4945 | 0.9792 | 0.0000 | 0.322 |
| 169 | 7.99 | 0.1940 | 0.5400 | 1.0721 | 0.0055 | 0.292 |
| 170 | 8.03 | 0.1214 | 0.3497 | 0.6968 | 0.0034 | 0.451 |
| 171 | 8.17 | 0.1695 | 0.4806 | 0.9561 | 0.0123 | 0.323 |
| 172 | 8.26 | 0.1812 | 0.4933 | 0.9765 | 0.0186 | 0.311 |
| 173 | 8.51 | 0.2047 | 0.5446 | 1.0751 | 0.0561 | 0.265 |
| 174 | 8.58 | 0.1405 | 0.3810 | 0.7538 | 0.0507 | 0.369 |
| 175 | 8.62 | 0.1542 | 0.4072 | 0.8029 | 0.0226 | 0.370 |
| 176 | 8.89 | 0.1517 | 0.4041 | 0.7974 | 0.0000 | 0.394 |
| 177 | 9.04 | 0.1499 | 0.3915 | 0.7708 | 0.0694 | 0.345 |
| 178 | 9.08 | 0.1476 | 0.3756 | 0.7371 | 0.1950 | 0.279 |
| 179 | 9.39 | 0.1211 | 0.3207 | 0.6322 | 0.3661 | 0.232 |
| 180 | 10.12 | 0.0499 | 0.1250 | 0.2445 | 0.0124 | 1.16 |

Over the whole mesh at 300 K, with the branches numbered by frequency and the means weighted by heat capacity:

| Branch | Mean THz | Heat capacity (kJ/(m³ K)) | Mean speed (km/s) | Mean width (THz) | Particle conductivity (mW/(m K)) |
| --- | --- | --- | --- | --- | --- |
| 1 | 0.39 | 7.0 | 0.666 | overdamped | 1.9 |
| 2 | 0.46 | 7.0 | 0.779 | 0.3507 | 2.3 |
| 3 | 0.53 | 7.0 | 0.541 | 0.3203 | 0.6 |
| 4 | 0.58 | 7.1 | 0.391 | 0.3202 | 0.3 |
| 5 | 0.62 | 7.1 | 0.355 | 0.2912 | 0.2 |
| 6 | 0.65 | 7.1 | 0.357 | 0.2944 | 0.2 |
| 7 | 0.68 | 7.1 | 0.359 | 0.2828 | 0.2 |
| 8 | 0.71 | 7.1 | 0.297 | 0.2832 | 0.2 |
| 9 | 0.74 | 7.1 | 0.294 | 0.2708 | 0.2 |
| 10 | 0.76 | 7.1 | 0.278 | 0.2719 | 0.1 |
| 11 | 0.79 | 7.1 | 0.243 | 0.2691 | 0.1 |
| 12 | 0.81 | 7.1 | 0.221 | 0.2957 | 0.1 |
| 13 | 0.84 | 7.1 | 0.205 | 0.3154 | 0.1 |
| 14 | 0.86 | 7.1 | 0.230 | 0.3320 | 0.1 |
| 15 | 0.88 | 7.1 | 0.229 | 0.3251 | 0.1 |
| 16 | 0.90 | 7.1 | 0.176 | 0.3453 | 0.0 |
| 17 | 0.92 | 7.1 | 0.175 | 0.3333 | 0.0 |
| 18 | 0.94 | 7.1 | 0.168 | 0.3476 | 0.0 |
| 19 | 0.96 | 7.1 | 0.172 | 0.3429 | 0.0 |
| 20 | 0.97 | 7.1 | 0.162 | 0.3543 | 0.0 |
| 21 | 0.99 | 7.1 | 0.167 | 0.3440 | 0.0 |
| 22 | 1.00 | 7.1 | 0.167 | 0.3573 | 0.0 |
| 23 | 1.02 | 7.1 | 0.160 | 0.3639 | 0.0 |
| 24 | 1.03 | 7.1 | 0.164 | 0.3651 | 0.0 |
| 25 | 1.05 | 7.1 | 0.140 | 0.3558 | 0.0 |
| 26 | 1.07 | 7.1 | 0.160 | 0.3790 | 0.0 |
| 27 | 1.08 | 7.1 | 0.147 | 0.3420 | 0.0 |
| 28 | 1.10 | 7.1 | 0.163 | 0.3611 | 0.0 |
| 29 | 1.11 | 7.1 | 0.160 | 0.3494 | 0.0 |
| 30 | 1.13 | 7.1 | 0.181 | 0.3577 | 0.0 |
| 31 | 1.14 | 7.1 | 0.144 | 0.3679 | 0.0 |
| 32 | 1.16 | 7.1 | 0.152 | 0.3473 | 0.0 |
| 33 | 1.17 | 7.1 | 0.140 | 0.3481 | 0.0 |
| 34 | 1.19 | 7.1 | 0.169 | 0.3512 | 0.0 |
| 35 | 1.21 | 7.1 | 0.173 | 0.3542 | 0.0 |
| 36 | 1.23 | 7.1 | 0.154 | 0.3717 | 0.0 |
| 37 | 1.24 | 7.1 | 0.156 | 0.3585 | 0.0 |
| 38 | 1.26 | 7.1 | 0.145 | 0.3595 | 0.0 |
| 39 | 1.28 | 7.1 | 0.187 | 0.3630 | 0.0 |
| 40 | 1.30 | 7.1 | 0.195 | 0.3815 | 0.1 |
| 41 | 1.33 | 7.1 | 0.200 | 0.3944 | 0.1 |
| 42 | 1.34 | 7.1 | 0.182 | 0.4160 | 0.0 |
| 43 | 1.37 | 7.1 | 0.190 | 0.4279 | 0.0 |
| 44 | 1.39 | 7.1 | 0.196 | 0.4555 | 0.0 |
| 45 | 1.41 | 7.1 | 0.181 | 0.4847 | 0.0 |
| 46 | 1.43 | 7.1 | 0.189 | 0.4780 | 0.0 |
| 47 | 1.45 | 7.1 | 0.190 | 0.5276 | 0.0 |
| 48 | 1.47 | 7.1 | 0.199 | 0.5236 | 0.0 |
| 49 | 1.49 | 7.1 | 0.210 | 0.5248 | 0.0 |
| 50 | 1.52 | 7.1 | 0.174 | 0.5602 | 0.0 |
| 51 | 1.54 | 7.1 | 0.186 | 0.5799 | 0.0 |
| 52 | 1.56 | 7.1 | 0.145 | 0.5730 | 0.0 |
| 53 | 1.59 | 7.1 | 0.172 | 0.6093 | 0.0 |
| 54 | 1.61 | 7.1 | 0.184 | 0.6124 | 0.0 |
| 55 | 1.64 | 7.1 | 0.192 | 0.6419 | 0.0 |
| 56 | 1.66 | 7.1 | 0.184 | 0.6383 | 0.0 |
| 57 | 1.68 | 7.1 | 0.178 | 0.6268 | 0.0 |
| 58 | 1.70 | 7.1 | 0.163 | 0.6552 | 0.0 |
| 59 | 1.73 | 7.1 | 0.194 | 0.6731 | 0.0 |
| 60 | 1.75 | 7.1 | 0.195 | 0.6617 | 0.0 |
| 61 | 1.77 | 7.1 | 0.193 | 0.7121 | 0.0 |
| 62 | 1.80 | 7.1 | 0.166 | 0.6879 | 0.0 |
| 63 | 1.82 | 7.1 | 0.192 | 0.6949 | 0.0 |
| 64 | 1.85 | 7.1 | 0.200 | 0.6590 | 0.0 |
| 65 | 1.87 | 7.1 | 0.180 | 0.6768 | 0.0 |
| 66 | 1.89 | 7.1 | 0.193 | 0.6674 | 0.0 |
| 67 | 1.91 | 7.1 | 0.212 | 0.6525 | 0.0 |
| 68 | 1.94 | 7.1 | 0.208 | 0.6516 | 0.0 |
| 69 | 1.96 | 7.1 | 0.227 | 0.6281 | 0.0 |
| 70 | 1.98 | 7.1 | 0.179 | 0.6591 | 0.0 |
| 71 | 2.01 | 7.1 | 0.208 | 0.6352 | 0.0 |
| 72 | 2.03 | 7.1 | 0.222 | 0.6068 | 0.0 |
| 73 | 2.05 | 7.1 | 0.206 | 0.6183 | 0.0 |
| 74 | 2.07 | 7.1 | 0.167 | 0.6042 | 0.0 |
| 75 | 2.09 | 7.1 | 0.215 | 0.5738 | 0.0 |
| 76 | 2.12 | 7.1 | 0.163 | 0.5764 | 0.0 |
| 77 | 2.14 | 7.1 | 0.182 | 0.5881 | 0.0 |
| 78 | 2.17 | 7.1 | 0.193 | 0.5658 | 0.0 |
| 79 | 2.19 | 7.1 | 0.182 | 0.5794 | 0.0 |
| 80 | 2.21 | 7.1 | 0.178 | 0.5580 | 0.0 |
| 81 | 2.24 | 7.1 | 0.182 | 0.5891 | 0.0 |
| 82 | 2.27 | 7.1 | 0.182 | 0.5805 | 0.0 |
| 83 | 2.29 | 7.1 | 0.179 | 0.5807 | 0.0 |
| 84 | 2.32 | 7.1 | 0.181 | 0.5871 | 0.0 |
| 85 | 2.34 | 7.1 | 0.161 | 0.5706 | 0.0 |
| 86 | 2.37 | 7.1 | 0.167 | 0.5606 | 0.0 |
| 87 | 2.39 | 7.1 | 0.183 | 0.5787 | 0.0 |
| 88 | 2.42 | 7.0 | 0.159 | 0.5942 | 0.0 |
| 89 | 2.44 | 7.0 | 0.166 | 0.5894 | 0.0 |
| 90 | 2.46 | 7.0 | 0.147 | 0.6069 | 0.0 |
| 91 | 2.49 | 7.0 | 0.150 | 0.6062 | 0.0 |
| 92 | 2.51 | 7.0 | 0.170 | 0.5925 | 0.0 |
| 93 | 2.53 | 7.0 | 0.137 | 0.5911 | 0.0 |
| 94 | 2.55 | 7.0 | 0.167 | 0.6052 | 0.0 |
| 95 | 2.58 | 7.0 | 0.168 | 0.6045 | 0.0 |
| 96 | 2.61 | 7.0 | 0.149 | 0.5974 | 0.0 |
| 97 | 2.64 | 7.0 | 0.170 | 0.5998 | 0.0 |
| 98 | 2.67 | 7.0 | 0.153 | 0.6011 | 0.0 |
| 99 | 2.69 | 7.0 | 0.130 | 0.5854 | 0.0 |
| 100 | 2.72 | 7.0 | 0.149 | 0.5532 | 0.0 |
| 101 | 2.74 | 7.0 | 0.137 | 0.5535 | 0.0 |
| 102 | 2.76 | 7.0 | 0.145 | 0.5516 | 0.0 |
| 103 | 2.80 | 7.0 | 0.173 | 0.5396 | 0.0 |
| 104 | 2.82 | 7.0 | 0.185 | 0.5308 | 0.0 |
| 105 | 2.84 | 7.0 | 0.143 | 0.5282 | 0.0 |
| 106 | 2.87 | 7.0 | 0.166 | 0.5567 | 0.0 |
| 107 | 2.89 | 7.0 | 0.158 | 0.5372 | 0.0 |
| 108 | 2.91 | 7.0 | 0.164 | 0.5382 | 0.0 |
| 109 | 2.94 | 7.0 | 0.143 | 0.5279 | 0.0 |
| 110 | 2.97 | 7.0 | 0.210 | 0.5313 | 0.0 |
| 111 | 2.99 | 7.0 | 0.190 | 0.5351 | 0.0 |
| 112 | 3.02 | 7.0 | 0.183 | 0.5244 | 0.0 |
| 113 | 3.05 | 7.0 | 0.177 | 0.5134 | 0.0 |
| 114 | 3.08 | 7.0 | 0.189 | 0.5179 | 0.0 |
| 115 | 3.11 | 7.0 | 0.158 | 0.5277 | 0.0 |
| 116 | 3.13 | 7.0 | 0.194 | 0.5098 | 0.0 |
| 117 | 3.17 | 7.0 | 0.207 | 0.5084 | 0.0 |
| 118 | 3.20 | 7.0 | 0.177 | 0.5249 | 0.0 |
| 119 | 3.23 | 7.0 | 0.178 | 0.5100 | 0.0 |
| 120 | 3.26 | 7.0 | 0.214 | 0.4995 | 0.0 |
| 121 | 3.30 | 7.0 | 0.195 | 0.4993 | 0.0 |
| 122 | 3.33 | 7.0 | 0.176 | 0.4961 | 0.0 |
| 123 | 3.37 | 7.0 | 0.163 | 0.5229 | 0.0 |
| 124 | 3.40 | 7.0 | 0.181 | 0.5196 | 0.0 |
| 125 | 3.43 | 7.0 | 0.141 | 0.5042 | 0.0 |
| 126 | 3.47 | 7.0 | 0.159 | 0.5100 | 0.0 |
| 127 | 3.50 | 7.0 | 0.179 | 0.4977 | 0.0 |
| 128 | 3.53 | 7.0 | 0.160 | 0.5179 | 0.0 |
| 129 | 3.57 | 6.9 | 0.187 | 0.5163 | 0.0 |
| 130 | 3.61 | 6.9 | 0.159 | 0.5035 | 0.0 |
| 131 | 3.65 | 6.9 | 0.183 | 0.5050 | 0.0 |
| 132 | 3.71 | 6.9 | 0.227 | 0.4780 | 0.1 |
| 133 | 3.85 | 6.9 | 0.275 | 0.4952 | 0.1 |
| 134 | 3.93 | 6.9 | 0.269 | 0.4700 | 0.1 |
| 135 | 4.06 | 6.9 | 0.265 | 0.4700 | 0.1 |
| 136 | 4.15 | 6.9 | 0.222 | 0.4771 | 0.1 |
| 137 | 4.26 | 6.9 | 0.199 | 0.4385 | 0.1 |
| 138 | 4.37 | 6.9 | 0.305 | 0.4252 | 0.1 |
| 139 | 4.54 | 6.8 | 0.195 | 0.5449 | 0.0 |
| 140 | 4.67 | 6.8 | 0.350 | 0.4581 | 0.1 |
| 141 | 4.81 | 6.8 | 0.274 | 0.4216 | 0.1 |
| 142 | 4.87 | 6.8 | 0.269 | 0.4418 | 0.1 |
| 143 | 4.93 | 6.8 | 0.253 | 0.4246 | 0.1 |
| 144 | 5.00 | 6.8 | 0.245 | 0.5151 | 0.1 |
| 145 | 5.08 | 6.8 | 0.254 | 0.5000 | 0.1 |
| 146 | 5.32 | 6.7 | 0.621 | 0.4349 | 0.4 |
| 147 | 5.44 | 6.7 | 0.596 | 0.4303 | 0.4 |
| 148 | 5.78 | 6.7 | 0.244 | 0.3876 | 0.1 |
| 149 | 5.85 | 6.6 | 0.244 | 0.3992 | 0.1 |
| 150 | 5.93 | 6.6 | 0.286 | 0.3798 | 0.1 |
| 151 | 6.07 | 6.6 | 0.257 | 0.4643 | 0.1 |
| 152 | 6.24 | 6.6 | 0.210 | 0.4235 | 0.0 |
| 153 | 6.39 | 6.5 | 0.278 | 0.3838 | 0.1 |
| 154 | 6.44 | 6.5 | 0.189 | 0.3808 | 0.0 |
| 155 | 6.51 | 6.5 | 0.222 | 0.3531 | 0.1 |
| 156 | 6.61 | 6.5 | 0.236 | 0.3475 | 0.1 |
| 157 | 6.71 | 6.5 | 0.271 | 0.3288 | 0.1 |
| 158 | 6.77 | 6.5 | 0.268 | 0.3381 | 0.1 |
| 159 | 6.93 | 6.5 | 0.471 | 0.2664 | 0.3 |
| 160 | 7.07 | 6.4 | 0.587 | 0.4587 | 0.3 |
| 161 | 7.21 | 6.4 | 0.285 | 0.3156 | 0.1 |
| 162 | 7.28 | 6.4 | 0.311 | 0.4388 | 0.1 |
| 163 | 7.37 | 6.4 | 0.284 | 0.4433 | 0.1 |
| 164 | 7.41 | 6.4 | 0.214 | 0.4161 | 0.1 |
| 165 | 7.53 | 6.3 | 0.204 | 0.4076 | 0.1 |
| 166 | 7.59 | 6.3 | 0.326 | 0.4289 | 0.1 |
| 167 | 7.67 | 6.3 | 0.244 | 0.4819 | 0.1 |
| 168 | 7.72 | 6.3 | 0.238 | 0.4494 | 0.1 |
| 169 | 7.96 | 6.2 | 0.147 | 0.6875 | 0.0 |
| 170 | 8.10 | 6.2 | 0.414 | 0.4889 | 0.2 |
| 171 | 8.21 | 6.2 | 0.579 | 0.4329 | 0.4 |
| 172 | 8.34 | 6.2 | 0.448 | 0.4345 | 0.2 |
| 173 | 8.49 | 6.1 | 0.196 | 0.4913 | 0.0 |
| 174 | 8.58 | 6.1 | 0.241 | 0.4732 | 0.0 |
| 175 | 8.67 | 6.1 | 0.254 | 0.4338 | 0.1 |
| 176 | 8.78 | 6.1 | 0.293 | 0.4352 | 0.1 |
| 177 | 8.97 | 6.0 | 0.253 | 0.4085 | 0.1 |
| 178 | 9.07 | 6.0 | 0.133 | 0.5550 | 0.0 |
| 179 | 9.40 | 5.9 | 0.083 | 0.6237 | 0.0 |
| 180 | 10.14 | 5.8 | 0.063 | 0.9267 | 0.0 |

The heat capacity comes to 1.24 MJ/(m³ K), and the last column to 0.0153 W/(m K). The mean mode moves at 0.22 km/s. Weighted by the particle conductivity, the median speed is 0.55 km/s, the median lifetime 0.44 ps and the median mean free path 0.25 nm.

#### The conductivity

Conductivities are in W/(m K). x, y and z are the Cartesian axes in which the conventional cell's unit vectors are a = (1.000, −0.004, 0.003), b = (−0.288, 0.958, −0.005), c = (−0.179, −0.151, 0.972).

| T (K) | xx | yy | zz | yz | xz | xy | Mean as particles | Mean between branches | Mean in total | Width ÷ frequency, capped at 100%, mean by heat capacity |
| --- | --- | --- | --- | --- | --- | --- | --- | --- | --- | --- |
| 50 | 0.238 | 0.221 | 0.229 | 0.010 | −0.005 | 0.010 | 0.063 | 0.167 | 0.229 | 4.8% |
| 100 | 0.276 | 0.261 | 0.278 | 0.010 | −0.001 | 0.004 | 0.037 | 0.234 | 0.272 | 8.7% |
| 150 | 0.291 | 0.278 | 0.294 | 0.009 | 0.001 | 0.002 | 0.028 | 0.260 | 0.288 | 12.4% |
| 200 | 0.295 | 0.284 | 0.299 | 0.008 | 0.002 | 0.001 | 0.022 | 0.271 | 0.293 | 16.2% |
| 300 | 0.291 | 0.284 | 0.297 | 0.006 | 0.003 | 0.000 | 0.015 | 0.275 | 0.291 | 23.7% |
| 400 | 0.283 | 0.279 | 0.289 | 0.004 | 0.003 | −0.001 | 0.012 | 0.272 | 0.284 | 31.1% |
| 500 | 0.274 | 0.272 | 0.280 | 0.003 | 0.004 | −0.001 | 0.009 | 0.266 | 0.275 | 38.5% |
| 600 | 0.266 | 0.264 | 0.271 | 0.002 | 0.004 | −0.001 | 0.008 | 0.259 | 0.267 | 45.8% |
| 750 | 0.254 | 0.253 | 0.258 | 0.000 | 0.004 | −0.002 | 0.006 | 0.249 | 0.255 | 56.1% |
| 900 | 0.244 | 0.243 | 0.246 | −0.001 | 0.004 | −0.001 | 0.005 | 0.239 | 0.244 | 64.0% |

At 300 K the principal values are 0.282, 0.290 and 0.300, and the terms between branches give 95% of the mean. From 300 to 600 K the mean goes as T to the power −0.12, where particles with a classical heat capacity would give −1. The value at 50 K hangs on few modes, and is the least sure.

With the heat capacity C, the mean conductivity gives the diffusivity κ/C, which sets how fast a change of temperature spreads, and the effusivity √(κC), which sets how much heat a surface takes up.

| T (K) | κ (W/(m K)) | C (MJ/(m³ K)) | Diffusivity (mm²/s) | Effusivity (W √s/(m² K)) |
| --- | --- | --- | --- | --- |
| 100 | 0.272 | 1.03 | 0.265 | 530 |
| 300 | 0.291 | 1.24 | 0.234 | 600 |
| 600 | 0.267 | 1.27 | 0.210 | 580 |

#### Which phonons carry it

| Frequency (THz) | Particle conductivity at 300 K (mW/(m K)) |
| --- | --- |
| 0.00 to 0.51 | 4.5 |
| 0.51 to 1.02 | 2.5 |
| 1.02 to 1.52 | 1.0 |
| 1.52 to 2.03 | 0.6 |
| 2.03 to 2.54 | 0.6 |
| 2.54 to 3.05 | 0.5 |
| 3.05 to 3.55 | 0.5 |
| 3.55 to 4.06 | 0.3 |
| 4.06 to 4.57 | 0.3 |
| 4.57 to 5.08 | 0.4 |
| 5.08 to 5.59 | 0.9 |
| 5.59 to 6.09 | 0.3 |
| 6.09 to 6.60 | 0.3 |
| 6.60 to 7.11 | 0.8 |
| 7.11 to 7.62 | 0.7 |
| 7.62 to 8.12 | 0.3 |
| 8.12 to 8.63 | 0.7 |
| 8.63 to 9.14 | 0.2 |
| 9.14 to 9.65 | 0.0 |
| 9.65 to 10.16 | 0.0 |

| Mean free path up to (nm) | Share of the particle conductivity |
| --- | --- |
| 0.030 | 0.6% |
| 0.060 | 6.4% |
| 0.12 | 25.1% |
| 0.24 | 48.6% |
| 0.48 | 67.8% |
| 0.96 | 77.0% |
| 1.9 | 84.0% |
| 3.9 | 86.2% |

Walls a distance L apart add a rate of about v/L to each mode. This is the mean conductivity with them, taking the terms between branches as unchanged, beside that of an isotopically pure crystal.

| T (K) | Large crystal | L = 10 nm | L = 30 nm | L = 100 nm | L = 1,000 nm | No isotopes |
| --- | --- | --- | --- | --- | --- | --- |
| 100 | 0.272 | 0.265 | 0.268 | 0.270 | 0.272 | 0.273 |
| 300 | 0.291 | 0.289 | 0.290 | 0.290 | 0.291 | 0.291 |
| 600 | 0.267 | 0.267 | 0.267 | 0.267 | 0.267 | 0.267 |

#### Convergence

At 300 K, as means over directions in W/(m K):

| Run | Wave vectors | Range of the constants (Å) | As particles | Between branches | Total |
| --- | --- | --- | --- | --- | --- |
| Main | 56 | 6.99 | 0.015 | 0.275 | 0.291 |
| Coarser mesh | 24 | 6.99 | 0.012 | 0.276 | 0.288 |
| Coarser mesh and shorter range | 24 | 5.73 | 0.012 | 0.276 | 0.288 |

The conductivity of ordering F2-1 by mesh, at 300 K in W/(m K):

| Run | Wave vectors | Of those, on the line through Γ along the cell's longest repeat | Along that repeat | Along a | Along b | Along c | Mean | Largest share of the particle part in one mode and its images |
| --- | --- | --- | --- | --- | --- | --- | --- | --- |
| Main | 56 | 2 | 0.297 | 0.291 | 0.285 | 0.293 | 0.291 | 6% |
| Second run | 84 | 3 | 0.297 | 0.291 | 0.285 | 0.293 | 0.291 | 4% |

The runs' differences give an error bar on the mean at 300 K. Where the finer mesh gives more, what a mesh misses is taken to go as its spacing.

| Source | Arithmetic | Change (W/(m K)) |
| --- | --- | --- |
| Mesh, carried on to an endless one | (0.291 − 0.288)/(∛(56/24) − 1) | 0.009 |
| Range of the constants | 0.288 − 0.288 | 0.000 |

The root of the sum of their squares is 0.009 W/(m K).

A finite mesh misses the longest sound waves, and relaxation times treat collisions that keep the crystal momentum as if they resisted the flow. Both tend to make the value too low, and leaving out four-phonon scattering and defects makes it too high.

### Ordering F2-392

The structure (60 atoms in the primitive cell) is at rest in the potential, and its harmonic constants come from a supercell of 300 atoms.

#### How anharmonic it is

Six supercells were drawn at each temperature from the harmonic phonons' own distribution of displacements, with zero-point motion and without modes under 0.3 THz. The measure is the rms of the force that the harmonic constants miss, over the rms of the whole force. Perturbation theory is taken here to be rough where that passes 0.4.

| T (K) | All atoms | Cl | Sr | Eu | Ca | Cs | Hg | Pb |
| --- | --- | --- | --- | --- | --- | --- | --- | --- |
| 100 | 0.294 | 0.288 | 0.177 | 0.229 | 0.208 | 0.462 | 0.316 | 0.227 |
| 300 | 0.611 | 0.605 | 0.313 | 0.360 | 0.331 | 0.786 | 0.545 | 0.323 |
| 600 | 0.846 | 0.842 | 0.418 | 0.505 | 0.407 | 0.921 | 0.649 | 0.502 |

#### Third-order force constants

Each atom of the primitive cell was moved by ±0.03 Å along each axis, together with each atom within 6.59 Å of it, in a supercell of 180 atoms. That took 85,176 supercells. From the force F on a third atom, Φ = −[F(+,+) − F(+,−) − F(−,+) + F(−,−)]/(4h²), where h is the step. The constants were kept for the 44,964 ordered sets of three atoms, the first in the primitive cell, that all lie within that range of one another. They should not depend on the order of the three, and averaging over the orders changed them by 1.75%. They should also sum to zero over any one atom, since moving the whole crystal costs nothing. The cut-off breaks that rule slightly, and restoring it changed them by 1.28%.

#### Widths

A mode decays into two others, or merges with one, at a rate given by the golden rule, and its width is that rate over 2π. The sum runs over a mesh of 56 wave vectors, of which 30 are distinct, with tetrahedra for the conservation of energy. Natural isotopes add a width that doesn't depend on temperature. Widths here are full widths in THz, and a lifetime is τ = 1/(2π × width). These are the optical modes at Γ. The rule fails for a mode that is wider than its frequency, and overstates the isotopes' width in a flat branch. No separate long-range electric term is added to the phonons, so the splitting of longitudinal from transverse optical modes is missing at Γ and rough near it.

| Mode | THz | Width at 100 K | 300 K | 600 K | From isotopes | Lifetime at 300 K (ps) |
| --- | --- | --- | --- | --- | --- | --- |
| 4 | 0.40 | 0.2299 | overdamped | overdamped | 0.0000 | overdamped |
| 5 | 0.52 | 0.1069 | 0.3287 | overdamped | 0.0000 | 0.484 |
| 6 | 0.59 | 0.0921 | 0.2836 | 0.5687 | 0.0000 | 0.561 |
| 7 | 0.60 | 0.0723 | 0.2229 | 0.4472 | 0.0000 | 0.714 |
| 8 | 0.63 | 0.0585 | 0.1802 | 0.3614 | 0.0000 | 0.883 |
| 9 | 0.64 | 0.0814 | 0.2499 | 0.5009 | 0.0000 | 0.637 |
| 10 | 0.68 | 0.1062 | 0.3274 | 0.6565 | 0.0000 | 0.486 |
| 11 | 0.73 | 0.1435 | 0.4392 | overdamped | 0.0000 | 0.362 |
| 12 | 0.75 | 0.1008 | 0.3118 | 0.6255 | 0.0000 | 0.510 |
| 13 | 0.80 | 0.1365 | 0.4219 | overdamped | 0.0000 | 0.377 |
| 14 | 0.82 | 0.0907 | 0.2798 | 0.5611 | 0.0000 | 0.569 |
| 15 | 0.83 | 0.0756 | 0.2328 | 0.4669 | 0.0000 | 0.683 |
| 16 | 0.85 | 0.1672 | 0.5122 | overdamped | 0.0000 | 0.311 |
| 17 | 0.89 | 0.0894 | 0.2759 | 0.5534 | 0.0000 | 0.577 |
| 18 | 0.90 | 0.1019 | 0.3146 | 0.6312 | 0.0000 | 0.506 |
| 19 | 0.93 | 0.1379 | 0.4257 | 0.8539 | 0.0001 | 0.374 |
| 20 | 0.94 | 0.1368 | 0.4251 | 0.8531 | 0.0000 | 0.374 |
| 21 | 0.96 | 0.1612 | 0.4932 | overdamped | 0.0000 | 0.323 |
| 22 | 1.00 | 0.0922 | 0.2856 | 0.5731 | 0.0000 | 0.557 |
| 23 | 1.01 | 0.1487 | 0.4582 | 0.9187 | 0.0001 | 0.347 |
| 24 | 1.04 | 0.1031 | 0.3176 | 0.6368 | 0.0000 | 0.501 |
| 25 | 1.04 | 0.1230 | 0.3782 | 0.7583 | 0.0001 | 0.421 |
| 26 | 1.06 | 0.1042 | 0.3211 | 0.6439 | 0.0000 | 0.496 |
| 27 | 1.06 | 0.1357 | 0.4163 | 0.8346 | 0.0000 | 0.382 |
| 28 | 1.09 | 0.2152 | 0.6555 | overdamped | 0.0001 | 0.243 |
| 29 | 1.11 | 0.1237 | 0.3796 | 0.7609 | 0.0001 | 0.419 |
| 30 | 1.12 | 0.0818 | 0.2523 | 0.5060 | 0.0000 | 0.631 |
| 31 | 1.13 | 0.1056 | 0.3254 | 0.6525 | 0.0000 | 0.489 |
| 32 | 1.16 | 0.1064 | 0.3270 | 0.6555 | 0.0000 | 0.487 |
| 33 | 1.16 | 0.1181 | 0.3625 | 0.7267 | 0.0000 | 0.439 |
| 34 | 1.19 | 0.0983 | 0.3030 | 0.6077 | 0.0000 | 0.525 |
| 35 | 1.20 | 0.0825 | 0.2545 | 0.5103 | 0.0000 | 0.625 |
| 36 | 1.23 | 0.0967 | 0.2983 | 0.5983 | 0.0001 | 0.533 |
| 37 | 1.24 | 0.1065 | 0.3283 | 0.6585 | 0.0001 | 0.485 |
| 38 | 1.27 | 0.1023 | 0.3144 | 0.6303 | 0.0001 | 0.506 |
| 39 | 1.30 | 0.1101 | 0.3387 | 0.6792 | 0.0001 | 0.470 |
| 40 | 1.33 | 0.1311 | 0.4033 | 0.8085 | 0.0002 | 0.395 |
| 41 | 1.35 | 0.1297 | 0.3971 | 0.7958 | 0.0001 | 0.401 |
| 42 | 1.37 | 0.1396 | 0.4273 | 0.8565 | 0.0002 | 0.372 |
| 43 | 1.41 | 0.0835 | 0.2576 | 0.5166 | 0.0002 | 0.618 |
| 44 | 1.43 | 0.2016 | 0.6147 | 1.2315 | 0.0005 | 0.259 |
| 45 | 1.44 | 0.1434 | 0.4405 | 0.8831 | 0.0004 | 0.361 |
| 46 | 1.47 | 0.1536 | 0.4704 | 0.9427 | 0.0003 | 0.338 |
| 47 | 1.48 | 0.2252 | 0.6842 | 1.3702 | 0.0005 | 0.232 |
| 48 | 1.51 | 0.1726 | 0.5269 | 1.0556 | 0.0006 | 0.302 |
| 49 | 1.52 | 0.1887 | 0.5748 | 1.1514 | 0.0007 | 0.277 |
| 50 | 1.55 | 0.1947 | 0.5916 | 1.1848 | 0.0005 | 0.269 |
| 51 | 1.57 | 0.2074 | 0.6312 | 1.2644 | 0.0013 | 0.252 |
| 52 | 1.58 | 0.1881 | 0.5741 | 1.1503 | 0.0005 | 0.277 |
| 53 | 1.60 | 0.1855 | 0.5702 | 1.1432 | 0.0009 | 0.279 |
| 54 | 1.62 | 0.2550 | 0.7727 | 1.5471 | 0.0007 | 0.206 |
| 55 | 1.66 | 0.1806 | 0.5505 | 1.1028 | 0.0008 | 0.289 |
| 56 | 1.68 | 0.1956 | 0.5951 | 1.1920 | 0.0008 | 0.267 |
| 57 | 1.69 | 0.2541 | 0.7702 | 1.5423 | 0.0019 | 0.206 |
| 58 | 1.69 | 0.1807 | 0.5497 | 1.1011 | 0.0007 | 0.289 |
| 59 | 1.75 | 0.2038 | 0.6189 | 1.2394 | 0.0017 | 0.256 |
| 60 | 1.76 | 0.1652 | 0.5053 | 1.0128 | 0.0008 | 0.314 |
| 61 | 1.78 | 0.2060 | 0.6257 | 1.2532 | 0.0012 | 0.254 |
| 62 | 1.80 | 0.1797 | 0.5460 | 1.0936 | 0.0009 | 0.291 |
| 63 | 1.85 | 0.1932 | 0.5869 | 1.1754 | 0.0010 | 0.271 |
| 64 | 1.86 | 0.2219 | 0.6714 | 1.3441 | 0.0021 | 0.236 |
| 65 | 1.88 | 0.1581 | 0.4818 | 0.9653 | 0.0013 | 0.329 |
| 66 | 1.89 | 0.2010 | 0.6093 | 1.2202 | 0.0013 | 0.261 |
| 67 | 1.95 | 0.1681 | 0.5117 | 1.0250 | 0.0006 | 0.311 |
| 68 | 1.97 | 0.1660 | 0.5053 | 1.0121 | 0.0010 | 0.314 |
| 69 | 2.00 | 0.1762 | 0.5339 | 1.0689 | 0.0013 | 0.297 |
| 70 | 2.01 | 0.1763 | 0.5333 | 1.0676 | 0.0015 | 0.298 |
| 71 | 2.04 | 0.1518 | 0.4623 | 0.9261 | 0.0013 | 0.343 |
| 72 | 2.04 | 0.1590 | 0.4848 | 0.9713 | 0.0013 | 0.327 |
| 73 | 2.09 | 0.1494 | 0.4567 | 0.9155 | 0.0010 | 0.348 |
| 74 | 2.12 | 0.1591 | 0.4846 | 0.9710 | 0.0009 | 0.328 |
| 75 | 2.13 | 0.1504 | 0.4567 | 0.9148 | 0.0021 | 0.347 |
| 76 | 2.15 | 0.1518 | 0.4592 | 0.9196 | 0.0021 | 0.345 |
| 77 | 2.17 | 0.1712 | 0.5212 | 1.0441 | 0.0013 | 0.305 |
| 78 | 2.20 | 0.1297 | 0.3958 | 0.7933 | 0.0023 | 0.400 |
| 79 | 2.21 | 0.1795 | 0.5430 | 1.0872 | 0.0011 | 0.292 |
| 80 | 2.23 | 0.1823 | 0.5541 | 1.1100 | 0.0018 | 0.286 |
| 81 | 2.24 | 0.1478 | 0.4500 | 0.9016 | 0.0013 | 0.353 |
| 82 | 2.28 | 0.1651 | 0.5008 | 1.0030 | 0.0011 | 0.317 |
| 83 | 2.31 | 0.1625 | 0.4935 | 0.9884 | 0.0025 | 0.321 |
| 84 | 2.32 | 0.1670 | 0.5069 | 1.0153 | 0.0020 | 0.313 |
| 85 | 2.33 | 0.1864 | 0.5675 | 1.1370 | 0.0009 | 0.280 |
| 86 | 2.40 | 0.1796 | 0.5446 | 1.0909 | 0.0023 | 0.291 |
| 87 | 2.42 | 0.1900 | 0.5785 | 1.1591 | 0.0017 | 0.274 |
| 88 | 2.44 | 0.1621 | 0.4918 | 0.9850 | 0.0016 | 0.323 |
| 89 | 2.47 | 0.1723 | 0.5231 | 1.0478 | 0.0024 | 0.303 |
| 90 | 2.48 | 0.1971 | 0.5978 | 1.1973 | 0.0024 | 0.265 |
| 91 | 2.50 | 0.1621 | 0.4924 | 0.9864 | 0.0025 | 0.322 |
| 92 | 2.53 | 0.1683 | 0.5091 | 1.0193 | 0.0024 | 0.311 |
| 93 | 2.60 | 0.1480 | 0.4495 | 0.9005 | 0.0016 | 0.353 |
| 94 | 2.63 | 0.1657 | 0.5060 | 1.0147 | 0.0034 | 0.312 |
| 95 | 2.63 | 0.1885 | 0.5673 | 1.1356 | 0.0013 | 0.280 |
| 96 | 2.66 | 0.1620 | 0.4915 | 0.9846 | 0.0042 | 0.321 |
| 97 | 2.68 | 0.1685 | 0.5133 | 1.0287 | 0.0016 | 0.309 |
| 98 | 2.73 | 0.1884 | 0.5683 | 1.1378 | 0.0025 | 0.279 |
| 99 | 2.74 | 0.1675 | 0.5064 | 1.0141 | 0.0024 | 0.313 |
| 100 | 2.76 | 0.1705 | 0.5113 | 1.0229 | 0.0031 | 0.309 |
| 101 | 2.79 | 0.1729 | 0.5226 | 1.0466 | 0.0036 | 0.302 |
| 102 | 2.82 | 0.2182 | 0.6567 | 1.3144 | 0.0028 | 0.241 |
| 103 | 2.83 | 0.1524 | 0.4626 | 0.9269 | 0.0046 | 0.341 |
| 104 | 2.87 | 0.1873 | 0.5648 | 1.1311 | 0.0041 | 0.280 |
| 105 | 2.89 | 0.1773 | 0.5349 | 1.0713 | 0.0027 | 0.296 |
| 106 | 2.91 | 0.1726 | 0.5173 | 1.0348 | 0.0023 | 0.306 |
| 107 | 2.92 | 0.1899 | 0.5686 | 1.1374 | 0.0038 | 0.278 |
| 108 | 2.98 | 0.1848 | 0.5521 | 1.1042 | 0.0046 | 0.286 |
| 109 | 2.99 | 0.1785 | 0.5352 | 1.0709 | 0.0036 | 0.295 |
| 110 | 3.01 | 0.1884 | 0.5650 | 1.1304 | 0.0040 | 0.280 |
| 111 | 3.02 | 0.1592 | 0.4766 | 0.9535 | 0.0037 | 0.331 |
| 112 | 3.04 | 0.1762 | 0.5256 | 1.0510 | 0.0061 | 0.299 |
| 113 | 3.06 | 0.1793 | 0.5364 | 1.0729 | 0.0065 | 0.293 |
| 114 | 3.09 | 0.1740 | 0.5202 | 1.0403 | 0.0054 | 0.303 |
| 115 | 3.12 | 0.1739 | 0.5180 | 1.0357 | 0.0044 | 0.305 |
| 116 | 3.14 | 0.2031 | 0.6017 | 1.2023 | 0.0031 | 0.263 |
| 117 | 3.17 | 0.1826 | 0.5462 | 1.0927 | 0.0042 | 0.289 |
| 118 | 3.26 | 0.1755 | 0.5217 | 1.0429 | 0.0083 | 0.300 |
| 119 | 3.27 | 0.2129 | 0.6316 | 1.2622 | 0.0051 | 0.250 |
| 120 | 3.30 | 0.1649 | 0.4892 | 0.9776 | 0.0020 | 0.324 |
| 121 | 3.34 | 0.1642 | 0.4843 | 0.9674 | 0.0077 | 0.323 |
| 122 | 3.39 | 0.1411 | 0.4174 | 0.8340 | 0.0205 | 0.363 |
| 123 | 3.41 | 0.1980 | 0.5892 | 1.1779 | 0.0108 | 0.265 |
| 124 | 3.46 | 0.1836 | 0.5431 | 1.0851 | 0.0132 | 0.286 |
| 125 | 3.52 | 0.1732 | 0.5175 | 1.0352 | 0.0059 | 0.304 |
| 126 | 3.55 | 0.1911 | 0.5643 | 1.1273 | 0.0022 | 0.281 |
| 127 | 3.59 | 0.1926 | 0.5673 | 1.1330 | 0.0034 | 0.279 |
| 128 | 3.60 | 0.2525 | 0.7450 | 1.4881 | 0.0057 | 0.212 |
| 129 | 3.66 | 0.1673 | 0.4925 | 0.9837 | 0.0194 | 0.311 |
| 130 | 3.67 | 0.1924 | 0.5664 | 1.1313 | 0.0074 | 0.277 |
| 131 | 3.77 | 0.1731 | 0.5127 | 1.0248 | 0.0055 | 0.307 |
| 132 | 3.83 | 0.1537 | 0.4546 | 0.9083 | 0.0042 | 0.347 |
| 133 | 3.85 | 0.1887 | 0.5613 | 1.1226 | 0.0041 | 0.281 |
| 134 | 3.95 | 0.1745 | 0.5153 | 1.0296 | 0.0079 | 0.304 |
| 135 | 3.99 | 0.1823 | 0.5342 | 1.0664 | 0.0062 | 0.295 |
| 136 | 4.08 | 0.1903 | 0.5591 | 1.1162 | 0.0048 | 0.282 |
| 137 | 4.22 | 0.2567 | 0.7874 | 1.5797 | 0.0084 | 0.200 |
| 138 | 4.30 | 0.1565 | 0.4634 | 0.9263 | 0.0000 | 0.343 |
| 139 | 4.51 | 0.2209 | 0.6909 | 1.3895 | 0.0035 | 0.229 |
| 140 | 4.57 | 0.1440 | 0.4245 | 0.8480 | 0.0035 | 0.372 |
| 141 | 4.68 | 0.1553 | 0.4657 | 0.9323 | 0.0056 | 0.338 |
| 142 | 4.82 | 0.2155 | 0.6554 | 1.3136 | 0.0021 | 0.242 |
| 143 | 4.87 | 0.3333 | 0.9848 | 1.9679 | 0.0043 | 0.161 |
| 144 | 5.10 | 0.1301 | 0.3895 | 0.7798 | 0.0444 | 0.367 |
| 145 | 5.24 | 0.1447 | 0.4313 | 0.8631 | 0.0030 | 0.367 |
| 146 | 5.33 | 0.1417 | 0.4203 | 0.8409 | 0.0027 | 0.376 |
| 147 | 5.43 | 0.1203 | 0.3603 | 0.7215 | 0.0078 | 0.432 |
| 148 | 5.44 | 0.1687 | 0.5220 | 1.0496 | 0.0389 | 0.284 |
| 149 | 5.53 | 0.1559 | 0.4784 | 0.9607 | 0.0037 | 0.330 |
| 150 | 5.58 | 0.1333 | 0.3963 | 0.7929 | 0.0070 | 0.395 |
| 151 | 5.70 | 0.3649 | 1.0406 | 2.0714 | 0.0174 | 0.150 |
| 152 | 5.95 | 0.1492 | 0.4407 | 0.8810 | 0.0151 | 0.349 |
| 153 | 6.13 | 0.1149 | 0.3412 | 0.6828 | 0.0206 | 0.440 |
| 154 | 6.29 | 0.1284 | 0.3744 | 0.7474 | 0.0287 | 0.395 |
| 155 | 6.40 | 0.1225 | 0.3630 | 0.7262 | 0.0130 | 0.423 |
| 156 | 6.43 | 0.1154 | 0.3423 | 0.6848 | 0.0335 | 0.424 |
| 157 | 6.48 | 0.1468 | 0.4272 | 0.8527 | 0.0096 | 0.364 |
| 158 | 6.67 | 0.1964 | 0.5628 | 1.1213 | 0.0000 | 0.283 |
| 159 | 6.71 | 0.1569 | 0.4496 | 0.8957 | 0.0256 | 0.335 |
| 160 | 6.79 | 0.1437 | 0.4170 | 0.8322 | 0.0099 | 0.373 |
| 161 | 7.07 | 0.0577 | 0.1670 | 0.3330 | 0.0434 | 0.756 |
| 162 | 7.13 | 0.1483 | 0.4256 | 0.8479 | 0.0294 | 0.350 |
| 163 | 7.31 | 0.1699 | 0.4772 | 0.9483 | 0.0358 | 0.310 |
| 164 | 7.39 | 0.1297 | 0.3600 | 0.7143 | 0.0162 | 0.423 |
| 165 | 7.48 | 0.1439 | 0.3903 | 0.7723 | 0.0408 | 0.369 |
| 166 | 7.70 | 0.1224 | 0.3485 | 0.6935 | 0.0608 | 0.389 |
| 167 | 7.75 | 0.1246 | 0.3435 | 0.6809 | 0.0421 | 0.413 |
| 168 | 7.77 | 0.1688 | 0.4528 | 0.8949 | 0.1207 | 0.278 |
| 169 | 7.91 | 0.0934 | 0.2519 | 0.4982 | 0.0473 | 0.532 |
| 170 | 7.93 | 0.1355 | 0.3676 | 0.7273 | 0.0166 | 0.414 |
| 171 | 8.08 | 0.2270 | 0.6190 | 1.2262 | 0.0528 | 0.237 |
| 172 | 8.13 | 0.1224 | 0.3423 | 0.6798 | 0.0427 | 0.413 |
| 173 | 8.22 | 0.1832 | 0.4797 | 0.9451 | 0.0124 | 0.323 |
| 174 | 8.31 | 0.2056 | 0.5405 | 1.0660 | 0.0238 | 0.282 |
| 175 | 8.63 | 0.1454 | 0.3820 | 0.7526 | 0.1056 | 0.326 |
| 176 | 8.74 | 0.1196 | 0.3021 | 0.5927 | 0.2272 | 0.301 |
| 177 | 8.87 | 0.1307 | 0.3447 | 0.6794 | 0.0377 | 0.416 |
| 178 | 8.97 | 0.1211 | 0.3312 | 0.6560 | 0.2492 | 0.274 |
| 179 | 9.32 | 0.1605 | 0.4248 | 0.8375 | the rule fails | none |
| 180 | 10.20 | 0.0526 | 0.1301 | 0.2542 | 0.0084 | 1.15 |

Over the whole mesh at 300 K, with the branches numbered by frequency and the means weighted by heat capacity:

| Branch | Mean THz | Heat capacity (kJ/(m³ K)) | Mean speed (km/s) | Mean width (THz) | Particle conductivity (mW/(m K)) |
| --- | --- | --- | --- | --- | --- |
| 1 | 0.37 | 7.0 | 0.602 | overdamped | 1.5 |
| 2 | 0.45 | 7.0 | 0.602 | 0.3394 | 1.2 |
| 3 | 0.52 | 7.0 | 0.427 | 0.3114 | 0.3 |
| 4 | 0.56 | 7.2 | 0.475 | 0.2738 | 0.6 |
| 5 | 0.61 | 7.2 | 0.362 | 0.2727 | 0.3 |
| 6 | 0.65 | 7.2 | 0.358 | 0.2933 | 0.3 |
| 7 | 0.68 | 7.2 | 0.300 | 0.3151 | 0.2 |
| 8 | 0.71 | 7.2 | 0.272 | 0.3133 | 0.1 |
| 9 | 0.74 | 7.2 | 0.299 | 0.3282 | 0.2 |
| 10 | 0.76 | 7.2 | 0.270 | 0.3303 | 0.1 |
| 11 | 0.78 | 7.2 | 0.231 | 0.3301 | 0.1 |
| 12 | 0.81 | 7.2 | 0.237 | 0.3321 | 0.1 |
| 13 | 0.83 | 7.2 | 0.229 | 0.3536 | 0.1 |
| 14 | 0.85 | 7.2 | 0.205 | 0.3476 | 0.1 |
| 15 | 0.88 | 7.2 | 0.205 | 0.3392 | 0.1 |
| 16 | 0.90 | 7.2 | 0.196 | 0.3594 | 0.1 |
| 17 | 0.91 | 7.2 | 0.164 | 0.3487 | 0.0 |
| 18 | 0.94 | 7.2 | 0.178 | 0.3623 | 0.0 |
| 19 | 0.95 | 7.2 | 0.189 | 0.3531 | 0.0 |
| 20 | 0.97 | 7.2 | 0.169 | 0.3566 | 0.0 |
| 21 | 0.99 | 7.2 | 0.159 | 0.3487 | 0.0 |
| 22 | 1.01 | 7.2 | 0.154 | 0.3437 | 0.0 |
| 23 | 1.03 | 7.2 | 0.155 | 0.3667 | 0.0 |
| 24 | 1.04 | 7.2 | 0.162 | 0.3524 | 0.0 |
| 25 | 1.06 | 7.2 | 0.155 | 0.3650 | 0.0 |
| 26 | 1.07 | 7.1 | 0.168 | 0.3642 | 0.0 |
| 27 | 1.09 | 7.1 | 0.148 | 0.3733 | 0.0 |
| 28 | 1.10 | 7.1 | 0.167 | 0.3724 | 0.0 |
| 29 | 1.12 | 7.1 | 0.157 | 0.3940 | 0.0 |
| 30 | 1.14 | 7.1 | 0.144 | 0.3636 | 0.0 |
| 31 | 1.15 | 7.1 | 0.151 | 0.3974 | 0.0 |
| 32 | 1.17 | 7.1 | 0.140 | 0.3638 | 0.0 |
| 33 | 1.19 | 7.1 | 0.160 | 0.3722 | 0.0 |
| 34 | 1.21 | 7.1 | 0.171 | 0.3742 | 0.0 |
| 35 | 1.22 | 7.1 | 0.154 | 0.3838 | 0.0 |
| 36 | 1.24 | 7.1 | 0.174 | 0.3887 | 0.0 |
| 37 | 1.26 | 7.1 | 0.196 | 0.4073 | 0.0 |
| 38 | 1.28 | 7.1 | 0.160 | 0.4072 | 0.0 |
| 39 | 1.30 | 7.1 | 0.194 | 0.3947 | 0.0 |
| 40 | 1.33 | 7.1 | 0.217 | 0.4053 | 0.1 |
| 41 | 1.35 | 7.1 | 0.223 | 0.4175 | 0.1 |
| 42 | 1.37 | 7.1 | 0.213 | 0.4326 | 0.1 |
| 43 | 1.40 | 7.1 | 0.203 | 0.4908 | 0.0 |
| 44 | 1.42 | 7.1 | 0.170 | 0.4826 | 0.0 |
| 45 | 1.44 | 7.1 | 0.214 | 0.4900 | 0.0 |
| 46 | 1.46 | 7.1 | 0.194 | 0.5065 | 0.0 |
| 47 | 1.49 | 7.1 | 0.198 | 0.5314 | 0.0 |
| 48 | 1.51 | 7.1 | 0.192 | 0.5466 | 0.0 |
| 49 | 1.53 | 7.1 | 0.184 | 0.5860 | 0.0 |
| 50 | 1.56 | 7.1 | 0.179 | 0.5861 | 0.0 |
| 51 | 1.58 | 7.1 | 0.176 | 0.5959 | 0.0 |
| 52 | 1.60 | 7.1 | 0.186 | 0.5989 | 0.0 |
| 53 | 1.62 | 7.1 | 0.183 | 0.6093 | 0.0 |
| 54 | 1.64 | 7.1 | 0.194 | 0.6021 | 0.0 |
| 55 | 1.67 | 7.1 | 0.198 | 0.6199 | 0.0 |
| 56 | 1.69 | 7.1 | 0.196 | 0.5971 | 0.0 |
| 57 | 1.71 | 7.1 | 0.161 | 0.6232 | 0.0 |
| 58 | 1.73 | 7.1 | 0.195 | 0.5940 | 0.0 |
| 59 | 1.75 | 7.1 | 0.196 | 0.5943 | 0.0 |
| 60 | 1.77 | 7.1 | 0.204 | 0.5999 | 0.0 |
| 61 | 1.80 | 7.1 | 0.165 | 0.6140 | 0.0 |
| 62 | 1.83 | 7.1 | 0.216 | 0.6005 | 0.0 |
| 63 | 1.85 | 7.1 | 0.189 | 0.6155 | 0.0 |
| 64 | 1.87 | 7.1 | 0.191 | 0.6020 | 0.0 |
| 65 | 1.90 | 7.1 | 0.175 | 0.5734 | 0.0 |
| 66 | 1.92 | 7.1 | 0.160 | 0.5713 | 0.0 |
| 67 | 1.95 | 7.1 | 0.198 | 0.5566 | 0.0 |
| 68 | 1.98 | 7.1 | 0.252 | 0.5582 | 0.1 |
| 69 | 2.01 | 7.1 | 0.212 | 0.5432 | 0.1 |
| 70 | 2.03 | 7.1 | 0.241 | 0.5468 | 0.1 |
| 71 | 2.06 | 7.1 | 0.198 | 0.5720 | 0.0 |
| 72 | 2.08 | 7.1 | 0.181 | 0.5814 | 0.0 |
| 73 | 2.10 | 7.1 | 0.200 | 0.5579 | 0.0 |
| 74 | 2.12 | 7.1 | 0.186 | 0.5553 | 0.0 |
| 75 | 2.14 | 7.1 | 0.183 | 0.5450 | 0.0 |
| 76 | 2.17 | 7.1 | 0.198 | 0.5530 | 0.0 |
| 77 | 2.20 | 7.1 | 0.168 | 0.5401 | 0.0 |
| 78 | 2.22 | 7.1 | 0.185 | 0.5519 | 0.0 |
| 79 | 2.24 | 7.1 | 0.160 | 0.5628 | 0.0 |
| 80 | 2.27 | 7.1 | 0.189 | 0.5543 | 0.0 |
| 81 | 2.29 | 7.1 | 0.186 | 0.5559 | 0.0 |
| 82 | 2.32 | 7.1 | 0.207 | 0.5575 | 0.0 |
| 83 | 2.34 | 7.1 | 0.198 | 0.5623 | 0.0 |
| 84 | 2.37 | 7.1 | 0.185 | 0.5685 | 0.0 |
| 85 | 2.40 | 7.1 | 0.177 | 0.5792 | 0.0 |
| 86 | 2.42 | 7.1 | 0.177 | 0.5721 | 0.0 |
| 87 | 2.45 | 7.1 | 0.139 | 0.5732 | 0.0 |
| 88 | 2.47 | 7.1 | 0.165 | 0.5682 | 0.0 |
| 89 | 2.49 | 7.1 | 0.154 | 0.5604 | 0.0 |
| 90 | 2.51 | 7.1 | 0.158 | 0.5354 | 0.0 |
| 91 | 2.54 | 7.1 | 0.160 | 0.5317 | 0.0 |
| 92 | 2.57 | 7.1 | 0.184 | 0.5357 | 0.0 |
| 93 | 2.59 | 7.1 | 0.175 | 0.5273 | 0.0 |
| 94 | 2.62 | 7.1 | 0.171 | 0.5480 | 0.0 |
| 95 | 2.65 | 7.1 | 0.152 | 0.5481 | 0.0 |
| 96 | 2.67 | 7.1 | 0.178 | 0.5447 | 0.0 |
| 97 | 2.70 | 7.1 | 0.168 | 0.5427 | 0.0 |
| 98 | 2.72 | 7.1 | 0.153 | 0.5258 | 0.0 |
| 99 | 2.74 | 7.1 | 0.155 | 0.5421 | 0.0 |
| 100 | 2.77 | 7.1 | 0.140 | 0.5331 | 0.0 |
| 101 | 2.79 | 7.0 | 0.165 | 0.5452 | 0.0 |
| 102 | 2.82 | 7.0 | 0.154 | 0.5497 | 0.0 |
| 103 | 2.84 | 7.0 | 0.146 | 0.5486 | 0.0 |
| 104 | 2.86 | 7.0 | 0.174 | 0.5413 | 0.0 |
| 105 | 2.88 | 7.0 | 0.164 | 0.5403 | 0.0 |
| 106 | 2.91 | 7.0 | 0.155 | 0.5476 | 0.0 |
| 107 | 2.94 | 7.0 | 0.164 | 0.5498 | 0.0 |
| 108 | 2.96 | 7.0 | 0.202 | 0.5358 | 0.0 |
| 109 | 2.99 | 7.0 | 0.196 | 0.5528 | 0.0 |
| 110 | 3.01 | 7.0 | 0.159 | 0.5408 | 0.0 |
| 111 | 3.04 | 7.0 | 0.179 | 0.5429 | 0.0 |
| 112 | 3.07 | 7.0 | 0.173 | 0.5400 | 0.0 |
| 113 | 3.09 | 7.0 | 0.194 | 0.5473 | 0.0 |
| 114 | 3.13 | 7.0 | 0.213 | 0.5415 | 0.0 |
| 115 | 3.16 | 7.0 | 0.179 | 0.5385 | 0.0 |
| 116 | 3.19 | 7.0 | 0.167 | 0.5539 | 0.0 |
| 117 | 3.22 | 7.0 | 0.206 | 0.5737 | 0.0 |
| 118 | 3.25 | 7.0 | 0.172 | 0.5596 | 0.0 |
| 119 | 3.28 | 7.0 | 0.151 | 0.5497 | 0.0 |
| 120 | 3.31 | 7.0 | 0.162 | 0.5342 | 0.0 |
| 121 | 3.34 | 7.0 | 0.153 | 0.5257 | 0.0 |
| 122 | 3.38 | 7.0 | 0.169 | 0.5107 | 0.0 |
| 123 | 3.41 | 7.0 | 0.189 | 0.5435 | 0.0 |
| 124 | 3.45 | 7.0 | 0.176 | 0.5292 | 0.0 |
| 125 | 3.48 | 7.0 | 0.187 | 0.5133 | 0.0 |
| 126 | 3.52 | 7.0 | 0.193 | 0.4982 | 0.0 |
| 127 | 3.55 | 7.0 | 0.218 | 0.5304 | 0.0 |
| 128 | 3.60 | 7.0 | 0.179 | 0.5824 | 0.0 |
| 129 | 3.63 | 7.0 | 0.199 | 0.5506 | 0.0 |
| 130 | 3.68 | 7.0 | 0.193 | 0.5500 | 0.0 |
| 131 | 3.72 | 7.0 | 0.250 | 0.5405 | 0.1 |
| 132 | 3.78 | 7.0 | 0.228 | 0.5587 | 0.1 |
| 133 | 3.88 | 6.9 | 0.176 | 0.5087 | 0.0 |
| 134 | 3.94 | 6.9 | 0.264 | 0.5099 | 0.1 |
| 135 | 3.99 | 6.9 | 0.193 | 0.5493 | 0.0 |
| 136 | 4.04 | 6.9 | 0.199 | 0.5391 | 0.0 |
| 137 | 4.18 | 6.9 | 0.271 | 0.7488 | 0.0 |
| 138 | 4.45 | 6.9 | 0.540 | 0.5123 | 0.3 |
| 139 | 4.55 | 6.9 | 0.290 | 0.5454 | 0.1 |
| 140 | 4.61 | 6.9 | 0.243 | 0.4694 | 0.1 |
| 141 | 4.70 | 6.8 | 0.351 | 0.5057 | 0.1 |
| 142 | 4.79 | 6.8 | 0.332 | 0.5143 | 0.1 |
| 143 | 4.94 | 6.8 | 0.762 | 0.8634 | 0.4 |
| 144 | 5.10 | 6.8 | 0.640 | 0.5449 | 0.5 |
| 145 | 5.20 | 6.8 | 0.337 | 0.5306 | 0.1 |
| 146 | 5.39 | 6.7 | 0.272 | 0.4710 | 0.1 |
| 147 | 5.45 | 6.7 | 0.344 | 0.4826 | 0.1 |
| 148 | 5.53 | 6.7 | 0.355 | 0.5685 | 0.1 |
| 149 | 5.60 | 6.7 | 0.345 | 0.5715 | 0.1 |
| 150 | 5.66 | 6.7 | 0.390 | 0.5643 | 0.1 |
| 151 | 5.76 | 6.7 | 0.363 | 0.6227 | 0.1 |
| 152 | 6.01 | 6.6 | 0.440 | 0.4862 | 0.2 |
| 153 | 6.16 | 6.6 | 0.279 | 0.3856 | 0.1 |
| 154 | 6.28 | 6.6 | 0.346 | 0.4269 | 0.1 |
| 155 | 6.36 | 6.6 | 0.262 | 0.4003 | 0.1 |
| 156 | 6.44 | 6.6 | 0.211 | 0.4425 | 0.1 |
| 157 | 6.56 | 6.5 | 0.385 | 0.4607 | 0.1 |
| 158 | 6.73 | 6.5 | 0.186 | 0.4610 | 0.0 |
| 159 | 6.82 | 6.5 | 0.309 | 0.3951 | 0.1 |
| 160 | 6.92 | 6.5 | 0.413 | 0.4675 | 0.1 |
| 161 | 7.10 | 6.4 | 0.271 | 0.4145 | 0.1 |
| 162 | 7.19 | 6.4 | 0.330 | 0.3362 | 0.1 |
| 163 | 7.32 | 6.4 | 0.268 | 0.4634 | 0.1 |
| 164 | 7.42 | 6.4 | 0.241 | 0.4857 | 0.1 |
| 165 | 7.49 | 6.4 | 0.302 | 0.4309 | 0.1 |
| 166 | 7.65 | 6.3 | 0.288 | 0.4110 | 0.1 |
| 167 | 7.73 | 6.3 | 0.222 | 0.3536 | 0.1 |
| 168 | 7.78 | 6.3 | 0.214 | 0.4278 | 0.0 |
| 169 | 7.87 | 6.3 | 0.240 | 0.3681 | 0.1 |
| 170 | 7.91 | 6.3 | 0.278 | 0.3635 | 0.1 |
| 171 | 8.09 | 6.2 | 0.150 | 0.5493 | 0.0 |
| 172 | 8.17 | 6.2 | 0.426 | 0.4833 | 0.3 |
| 173 | 8.30 | 6.2 | 0.398 | 0.5015 | 0.2 |
| 174 | 8.40 | 6.2 | 0.327 | 0.5111 | 0.1 |
| 175 | 8.62 | 6.1 | 0.230 | 0.4122 | 0.1 |
| 176 | 8.70 | 6.1 | 0.213 | 0.4132 | 0.0 |
| 177 | 8.86 | 6.1 | 0.343 | 0.3331 | 0.2 |
| 178 | 8.94 | 6.1 | 0.174 | 0.4593 | 0.0 |
| 179 | 9.33 | 6.0 | 0.075 | the rule fails | 0.0 |
| 180 | 10.23 | 5.8 | 0.065 | 0.8239 | 0.0 |

The heat capacity comes to 1.25 MJ/(m³ K), and the last column to 0.0143 W/(m K). The mean mode moves at 0.22 km/s. Weighted by the particle conductivity, the median speed is 0.53 km/s, the median lifetime 0.40 ps and the median mean free path 0.21 nm.

#### The conductivity

Conductivities are in W/(m K). x, y and z are the Cartesian axes in which the conventional cell's unit vectors are a = (1.000, 0.005, −0.003), b = (−0.277, 0.961, 0.004), c = (−0.184, −0.143, 0.973).

| T (K) | xx | yy | zz | yz | xz | xy | Mean as particles | Mean between branches | Mean in total | Width ÷ frequency, capped at 100%, mean by heat capacity |
| --- | --- | --- | --- | --- | --- | --- | --- | --- | --- | --- |
| 50 | 0.232 | 0.211 | 0.229 | 0.020 | −0.005 | −0.002 | 0.054 | 0.170 | 0.224 | 4.9% |
| 100 | 0.268 | 0.257 | 0.289 | 0.029 | −0.003 | 0.002 | 0.034 | 0.237 | 0.272 | 8.8% |
| 150 | 0.281 | 0.273 | 0.305 | 0.029 | −0.002 | 0.003 | 0.026 | 0.261 | 0.286 | 12.5% |
| 200 | 0.283 | 0.278 | 0.308 | 0.027 | −0.001 | 0.003 | 0.020 | 0.269 | 0.290 | 16.3% |
| 300 | 0.279 | 0.278 | 0.303 | 0.023 | 0.000 | 0.003 | 0.014 | 0.272 | 0.287 | 23.7% |
| 400 | 0.272 | 0.273 | 0.294 | 0.019 | 0.000 | 0.003 | 0.011 | 0.269 | 0.279 | 31.1% |
| 500 | 0.265 | 0.266 | 0.283 | 0.015 | 0.000 | 0.003 | 0.009 | 0.263 | 0.271 | 38.5% |
| 600 | 0.257 | 0.260 | 0.273 | 0.013 | 0.000 | 0.003 | 0.007 | 0.256 | 0.263 | 45.7% |
| 750 | 0.247 | 0.249 | 0.259 | 0.009 | 0.000 | 0.003 | 0.006 | 0.246 | 0.252 | 55.8% |
| 900 | 0.238 | 0.240 | 0.246 | 0.007 | 0.000 | 0.003 | 0.005 | 0.236 | 0.241 | 63.9% |

At 300 K the principal values are 0.264, 0.279 and 0.316, and the terms between branches give 95% of the mean. From 300 to 600 K the mean goes as T to the power −0.12, where particles with a classical heat capacity would give −1. The value at 50 K hangs on few modes, and is the least sure.

With the heat capacity C, the mean conductivity gives the diffusivity κ/C, which sets how fast a change of temperature spreads, and the effusivity √(κC), which sets how much heat a surface takes up.

| T (K) | κ (W/(m K)) | C (MJ/(m³ K)) | Diffusivity (mm²/s) | Effusivity (W √s/(m² K)) |
| --- | --- | --- | --- | --- |
| 100 | 0.272 | 1.03 | 0.263 | 530 |
| 300 | 0.287 | 1.25 | 0.229 | 600 |
| 600 | 0.263 | 1.28 | 0.206 | 580 |

#### Which phonons carry it

| Frequency (THz) | Particle conductivity at 300 K (mW/(m K)) |
| --- | --- |
| 0.00 to 0.51 | 3.3 |
| 0.51 to 1.02 | 2.2 |
| 1.02 to 1.54 | 1.0 |
| 1.54 to 2.05 | 0.7 |
| 2.05 to 2.56 | 0.6 |
| 2.56 to 3.07 | 0.5 |
| 3.07 to 3.59 | 0.5 |
| 3.59 to 4.10 | 0.4 |
| 4.10 to 4.61 | 0.4 |
| 4.61 to 5.12 | 1.1 |
| 5.12 to 5.63 | 0.5 |
| 5.63 to 6.15 | 0.5 |
| 6.15 to 6.66 | 0.5 |
| 6.66 to 7.17 | 0.5 |
| 7.17 to 7.68 | 0.4 |
| 7.68 to 8.20 | 0.5 |
| 8.20 to 8.71 | 0.5 |
| 8.71 to 9.22 | 0.2 |
| 9.22 to 9.73 | 0.0 |
| 9.73 to 10.24 | 0.0 |

| Mean free path up to (nm) | Share of the particle conductivity |
| --- | --- |
| 0.030 | 0.5% |
| 0.060 | 6.5% |
| 0.12 | 28.9% |
| 0.24 | 56.9% |
| 0.48 | 76.3% |
| 0.96 | 82.6% |
| 1.9 | 89.2% |
| 3.9 | 95.2% |

Walls a distance L apart add a rate of about v/L to each mode. This is the mean conductivity with them, taking the terms between branches as unchanged, beside that of an isotopically pure crystal.

| T (K) | Large crystal | L = 10 nm | L = 30 nm | L = 100 nm | L = 1,000 nm | No isotopes |
| --- | --- | --- | --- | --- | --- | --- |
| 100 | 0.272 | 0.267 | 0.269 | 0.271 | 0.272 | 0.273 |
| 300 | 0.287 | 0.286 | 0.286 | 0.286 | 0.287 | 0.287 |
| 600 | 0.263 | 0.263 | 0.263 | 0.263 | 0.263 | 0.264 |

#### Convergence

At 300 K, as means over directions in W/(m K):

| Run | Wave vectors | Range of the constants (Å) | As particles | Between branches | Total |
| --- | --- | --- | --- | --- | --- |
| Main | 56 | 6.59 | 0.014 | 0.272 | 0.287 |
| Coarser mesh | 30 | 6.59 | 0.013 | 0.272 | 0.284 |
| Coarser mesh and shorter range | 30 | 5.41 | 0.014 | 0.273 | 0.287 |

The conductivity of ordering F2-392 by mesh, at 300 K in W/(m K):

| Run | Wave vectors | Of those, on the line through Γ along the cell's longest repeat | Along that repeat | Along a | Along b | Along c | Mean | Largest share of the particle part in one mode and its images |
| --- | --- | --- | --- | --- | --- | --- | --- | --- |
| Main | 56 | 2 | 0.303 | 0.279 | 0.276 | 0.296 | 0.287 | 5% |
| Second run | 84 | 3 | 0.304 | 0.280 | 0.277 | 0.297 | 0.287 | 3% |

The runs' differences give an error bar on the mean at 300 K. Where the finer mesh gives more, what a mesh misses is taken to go as its spacing.

| Source | Arithmetic | Change (W/(m K)) |
| --- | --- | --- |
| Mesh, carried on to an endless one | (0.287 − 0.284)/(∛(56/30) − 1) | 0.013 |
| Range of the constants | 0.287 − 0.284 | 0.003 |

The root of the sum of their squares is 0.013 W/(m K).

A finite mesh misses the longest sound waves, and relaxation times treat collisions that keep the crystal momentum as if they resisted the flow. Both tend to make the value too low, and leaving out four-phonon scattering and defects makes it too high.

### The polymorph's values

| T (K) | Mean over directions (W/(m K)) | Share from coherence between branches | Spread among orderings |
| --- | --- | --- | --- |
| 100 | 0.286 | 85% | 0.015 |
| 200 | 0.304 | 92% | 0.012 |
| 300 | 0.301 | 94% | 0.012 |
| 600 | 0.276 | 97% | 0.010 |
| 900 | 0.252 | 98% | 0.0091 |

At 300 K the mean is 0.301 ± 0.011 W/(m K). That bar is the mean's alone, and covers the mesh and the range of the third-order constants, but those constants weren't tested against DFT for ordering F2-161, ordering F2-1 or ordering F2-392. It doesn't cover the harmonic supercell's size, four-phonon scattering, the shift of frequencies with temperature or defects, which may matter more.

At 300 K ordering F2-161 conducts 0.315, 0.306 and 0.314 W/(m K) along its conventional axes a, b and c. Half of its particle part comes from mean free paths under 0.35 nm, and grains of 30 nm would bring the average over the orderings down to 0.300 W/(m K).

The error bar is the weighted mean of the orderings' own, which are 0.013 for ordering F2-161, 0.009 for ordering F2-1 and 0.013 for ordering F2-392. The main mesh of ordering F2-161 misses the sound waves that run straight along the cell's longest repeat. It gives 0.318 W/(m K) that way at 300 K, against 0.320 on 84 wave vectors, which include them, and the mean goes from 0.313 to 0.314. A mesh that is fine along that line and coarse across it can overstate those waves instead. The bar doesn't cover this, and the anisotropy and the course with temperature in that direction are no surer than these differences. In ordering F2-161 the modes' widths at 300 K average 20% of their frequencies, counting none as over 100%, and modes wider than their frequency hold 0.0% of the heat capacity. The theory takes the widths to be small, so the value is far rougher than its bar. This is the lattice's part alone. If it is a metal, as in the DFT that relaxed it, the electrons carry heat too and scatter the phonons, and both are left out. The main mesh of ordering F2-1 misses the sound waves that run straight along the cell's longest repeat. It gives 0.297 W/(m K) that way at 300 K, against 0.297 on 84 wave vectors, which include them, and the mean goes from 0.291 to 0.291. A mesh that is fine along that line and coarse across it can overstate those waves instead. The bar doesn't cover this, and the anisotropy and the course with temperature in that direction are no surer than these differences. In ordering F2-1 the modes' widths at 300 K average 24% of their frequencies, counting none as over 100%, and modes wider than their frequency hold 0.5% of the heat capacity. The theory takes the widths to be small, so the value is far rougher than its bar. The main mesh of ordering F2-392 misses the sound waves that run straight along the cell's longest repeat. It gives 0.303 W/(m K) that way at 300 K, against 0.304 on 84 wave vectors, which include them, and the mean goes from 0.287 to 0.287. A mesh that is fine along that line and coarse across it can overstate those waves instead. The bar doesn't cover this, and the anisotropy and the course with temperature in that direction are no surer than these differences. In ordering F2-392 the modes' widths at 300 K average 24% of their frequencies, counting none as over 100%, and modes wider than their frequency hold 0.6% of the heat capacity. The theory takes the widths to be small, so the value is far rougher than its bar. For these phonons DFT's structure of ordering F2-161 was relaxed afresh in the learned potential, which changed it by −0.8% in volume and up to 0.36 Å in an atom's place. The phonons are those of the result, which can differ from the search's structure too. The potential has no spins, so magnetic order, its heat capacity and its coupling to the lattice are left out. For these phonons DFT's structure of ordering F2-1 was relaxed afresh in the learned potential, which changed it by 0.6% in volume and up to 0.37 Å in an atom's place. The phonons are those of the result, which can differ from the search's structure too. For these phonons DFT's structure of ordering F2-392 was relaxed afresh in the learned potential, which changed it by −0.3% in volume and up to 0.35 Å in an atom's place. The phonons are those of the result, which can differ from the search's structure too. In ordering F2-161 51% of the rms force at 300 K isn't harmonic, so its values at that temperature and above are rough. For Cs in ordering F2-161 44% of the rms force isn't harmonic at 100 K, so that element's motion is rough from there. In ordering F2-1 56% of the rms force at 300 K isn't harmonic, so its values at that temperature and above are rough. For Cs in ordering F2-1 47% of the rms force isn't harmonic at 100 K, so that element's motion is rough from there. In ordering F2-392 61% of the rms force at 300 K isn't harmonic, so its values at that temperature and above are rough. For Cs in ordering F2-392 46% of the rms force isn't harmonic at 100 K, so that element's motion is rough from there. No separate long-range electric term is added to the phonons, so the splitting of longitudinal from transverse optical modes is missing at Γ and rough near it. The values are for a perfect crystal, and assume that the phase survives at each temperature.



Further known sources of error: the Lorentzian lines, which overstate the terms between branches.

## Inelastic neutron scattering of polymorph F2

The phonons here are calculated in the learned interatomic potential that was used for the structure search.

A neutron that creates a phonon loses that phonon's energy, so the scattering at each momentum transfer Q maps the spectrum. For one mode of angular frequency ω and eigenvector e, the strength is |Σ b·exp(−Q·U·Q/2)·(Q·e)/√m|²·(n + 1)·ħ/(2ω). Σ runs over the primitive cell's N atoms, b is the natural element's coherent scattering length in pymatgen's table, U the atom's mean square displacement, m its mass and n the mode's occupation. The dynamical matrix is taken at Q with the atoms' positions in its phases, so e already holds the phase factor through which the atoms interfere. S(Q, E) is the sum of the strengths in an energy bin, averaged over the directions of Q, and divided by N and by the bin's width. Modes under 0.1 THz are left out.

Polymorph F2 is an ensemble of orderings. This covers ordering F2-161 (P1, 60 atoms), ordering F2-1 (P1, 60 atoms) and ordering F2-392 (P1, 60 atoms), which stand for 47%, 39% and 13% of its weight at 300 K, each for itself and for any uncalculated orderings that are assigned to it.

### Ordering F2-161

The phonons are the learned potential's, from a supercell of 300 atoms. In each of 40 shells of Q, 0.25 1/Å thick, 100 vectors were drawn at random. The table gives S(Q, E) in thousandths of fm² per meV and atom, averaged over ranges of Q in 1/Å. Empty rows are skipped. Below the optical modes the scattering comes from few of the vectors, and is the least sure. Warming fills the low modes, but its thermal factor also weakens every one-phonon line, so the warm spectrum can lie under the cold one at high energies.

| Energy (meV) | 20 K, Q 0 to 2 | 20 K, Q 2 to 4 | 20 K, Q 4 to 6 | 20 K, Q 6 to 8 | 20 K, Q 8 to 10 | 300 K, Q 2 to 10 |
| --- | --- | --- | --- | --- | --- | --- |
| 0.0 to 1.1 | 2.6 | 24.6 | 103.8 | 254.5 | 347.3 | 415.6 |
| 1.1 to 2.2 | 19.1 | 174.1 | 485.1 | 681.6 | 1006.6 | 1203.8 |
| 2.2 to 3.4 | 38.9 | 385.8 | 921.0 | 1428.7 | 2038.4 | 1808.1 |
| 3.4 to 4.5 | 35.1 | 317.3 | 783.3 | 1265.9 | 1767.4 | 1320.7 |
| 4.5 to 5.6 | 23.4 | 203.9 | 513.0 | 855.4 | 1203.9 | 828.9 |
| 5.6 to 6.7 | 27.7 | 206.2 | 489.6 | 826.1 | 1092.7 | 583.0 |
| 6.7 to 7.8 | 35.7 | 252.6 | 615.7 | 983.4 | 1326.3 | 585.2 |
| 7.8 to 9.0 | 28.3 | 209.4 | 503.0 | 825.3 | 1079.9 | 438.0 |
| 9.0 to 10.1 | 28.3 | 205.2 | 488.9 | 792.4 | 1081.1 | 403.6 |
| 10.1 to 11.2 | 28.5 | 199.7 | 468.8 | 802.5 | 1077.5 | 362.4 |
| 11.2 to 12.3 | 26.7 | 184.8 | 437.3 | 752.5 | 1038.8 | 308.2 |
| 12.3 to 13.4 | 22.4 | 148.2 | 369.8 | 621.7 | 834.8 | 237.2 |
| 13.4 to 14.6 | 18.4 | 115.9 | 290.1 | 497.0 | 642.8 | 173.7 |
| 14.6 to 15.7 | 14.8 | 84.0 | 216.2 | 356.2 | 494.8 | 125.0 |
| 15.7 to 16.8 | 2.5 | 17.1 | 45.5 | 74.8 | 99.0 | 29.0 |
| 16.8 to 17.9 | 4.2 | 31.3 | 78.9 | 139.9 | 190.3 | 55.1 |
| 17.9 to 19.0 | 4.5 | 34.7 | 87.0 | 152.2 | 214.7 | 63.9 |
| 19.0 to 20.2 | 2.5 | 19.3 | 42.9 | 78.0 | 101.8 | 31.2 |
| 20.2 to 21.3 | 2.3 | 15.0 | 37.5 | 66.2 | 87.1 | 23.7 |
| 21.3 to 22.4 | 1.6 | 12.6 | 29.8 | 50.1 | 68.9 | 18.8 |
| 22.4 to 23.5 | 0.2 | 1.4 | 2.6 | 5.3 | 6.3 | 1.9 |
| 23.5 to 24.6 | 4.7 | 30.7 | 76.7 | 133.0 | 184.3 | 47.8 |
| 24.6 to 25.8 | 2.5 | 15.4 | 39.4 | 70.7 | 96.5 | 25.0 |
| 25.8 to 26.9 | 3.0 | 18.3 | 45.6 | 75.2 | 112.3 | 25.9 |
| 26.9 to 28.0 | 2.2 | 13.5 | 30.6 | 52.0 | 72.5 | 17.7 |
| 28.0 to 29.1 | 4.8 | 28.5 | 67.2 | 116.3 | 165.2 | 40.0 |
| 29.1 to 30.2 | 4.6 | 24.4 | 59.1 | 106.0 | 148.1 | 35.8 |
| 30.2 to 31.4 | 2.4 | 12.8 | 30.9 | 53.9 | 77.6 | 17.9 |
| 31.4 to 32.5 | 3.7 | 19.4 | 53.5 | 91.0 | 130.3 | 29.3 |
| 32.5 to 33.6 | 2.4 | 12.2 | 30.1 | 55.1 | 72.7 | 17.1 |
| 33.6 to 34.7 | 4.3 | 20.0 | 55.8 | 94.7 | 130.8 | 28.3 |
| 34.7 to 35.8 | 2.1 | 9.6 | 27.5 | 49.4 | 68.4 | 15.0 |
| 35.8 to 37.0 | 1.1 | 4.9 | 14.0 | 24.1 | 32.0 | 7.1 |
| 38.1 to 39.2 | 1.1 | 6.0 | 15.3 | 26.0 | 35.8 | 8.0 |
| 42.6 to 43.7 | 1.0 | 4.2 | 12.5 | 21.0 | 28.1 | 6.1 |

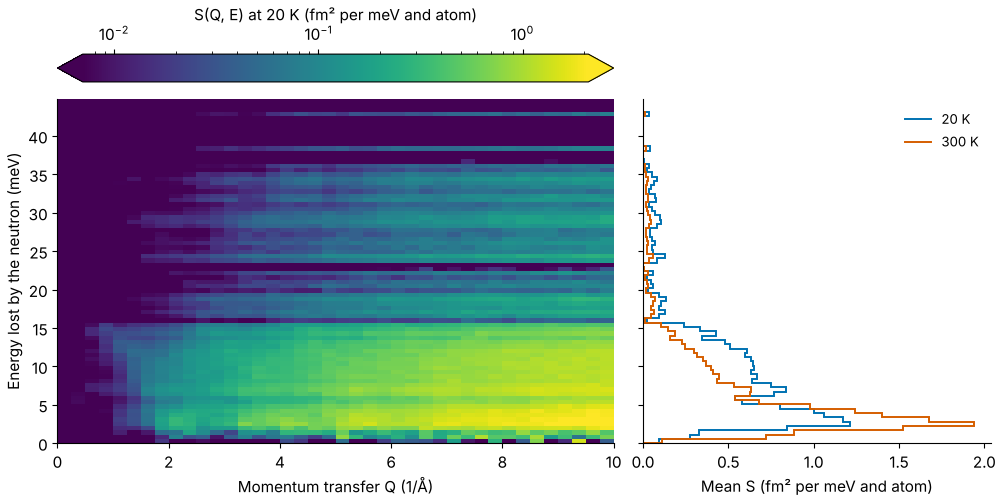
The coherent one-phonon scattering by a powder of ordering F2-161 at 20 K (left, on a logarithmic scale), and its mean over Q from 2 to 10 1/Å at two temperatures (right). The speckle comes from sampling 100 vectors in each shell of Q.

These are the peaks of the mean spectrum at 20 K. A peak is a bin, 0.56 meV wide, that stands over three combined standard errors above the dip between it and any higher one. The search starts after the first bin that lies wholly above 0.1 THz, and at most the ten highest are listed.

| Energy (meV) | THz | S (fm² per meV and atom) | Standard error of S over ten batches of directions |
| --- | --- | --- | --- |
| 2.5 | 0.61 | 1.2146 | ±0.0237 |
| 7.0 | 1.69 | 0.8377 | ±0.0104 |
| 14.3 | 3.45 | 0.4266 | ±0.0037 |
| 17.1 | 4.13 | 0.1260 | ±0.0022 |
| 18.8 | 4.54 | 0.1363 | ±0.0021 |
| 24.4 | 5.89 | 0.1306 | ±0.0025 |
| 26.0 | 6.30 | 0.0706 | ±0.0020 |
| 28.8 | 6.97 | 0.1063 | ±0.0009 |
| 31.6 | 7.65 | 0.0778 | ±0.0012 |
| 34.4 | 8.33 | 0.0835 | ±0.0010 |

### Ordering F2-1

The phonons are the learned potential's, from a supercell of 300 atoms. In each of 40 shells of Q, 0.25 1/Å thick, 100 vectors were drawn at random. The table gives S(Q, E) in thousandths of fm² per meV and atom, averaged over ranges of Q in 1/Å. Empty rows are skipped. Below the optical modes the scattering comes from few of the vectors, and is the least sure. Warming fills the low modes, but its thermal factor also weakens every one-phonon line, so the warm spectrum can lie under the cold one at high energies.

| Energy (meV) | 20 K, Q 0 to 2 | 20 K, Q 2 to 4 | 20 K, Q 4 to 6 | 20 K, Q 6 to 8 | 20 K, Q 8 to 10 | 300 K, Q 2 to 10 |
| --- | --- | --- | --- | --- | --- | --- |
| 0.0 to 1.1 | 7.3 | 29.8 | 143.3 | 259.0 | 470.5 | 578.3 |
| 1.1 to 2.2 | 25.8 | 234.6 | 571.0 | 964.2 | 1252.6 | 1389.2 |
| 2.2 to 3.3 | 40.8 | 345.4 | 859.2 | 1511.8 | 1940.2 | 1662.3 |
| 3.3 to 4.4 | 39.5 | 332.2 | 805.2 | 1347.0 | 1833.1 | 1308.0 |
| 4.4 to 5.5 | 30.4 | 251.7 | 616.0 | 1014.1 | 1434.9 | 924.7 |
| 5.5 to 6.6 | 32.7 | 239.1 | 569.0 | 944.3 | 1245.8 | 657.2 |
| 6.6 to 7.6 | 35.9 | 253.1 | 569.6 | 927.1 | 1250.3 | 527.4 |
| 7.6 to 8.7 | 33.3 | 241.3 | 575.8 | 928.4 | 1246.2 | 469.6 |
| 8.7 to 9.8 | 26.5 | 197.3 | 480.3 | 770.4 | 1015.3 | 362.4 |
| 9.8 to 10.9 | 26.4 | 194.1 | 469.7 | 744.0 | 1004.3 | 321.4 |
| 10.9 to 12.0 | 24.5 | 182.2 | 439.3 | 738.9 | 982.8 | 281.9 |
| 12.0 to 13.1 | 22.9 | 148.2 | 369.1 | 617.8 | 808.9 | 217.6 |
| 13.1 to 14.2 | 19.3 | 118.7 | 289.6 | 491.1 | 622.4 | 163.5 |
| 14.2 to 15.3 | 15.4 | 92.5 | 232.2 | 392.9 | 508.6 | 124.5 |
| 15.3 to 16.4 | 3.6 | 26.1 | 61.9 | 111.4 | 139.7 | 38.9 |
| 16.4 to 17.5 | 3.9 | 26.9 | 67.0 | 101.6 | 151.2 | 39.2 |
| 17.5 to 18.6 | 2.0 | 15.6 | 38.8 | 64.0 | 89.4 | 25.7 |
| 18.6 to 19.7 | 2.2 | 18.9 | 45.1 | 74.4 | 104.3 | 31.0 |
| 19.7 to 20.7 | 4.7 | 33.6 | 84.7 | 143.3 | 209.6 | 55.1 |
| 20.7 to 21.8 | 2.3 | 16.2 | 34.7 | 60.7 | 89.5 | 22.7 |
| 21.8 to 22.9 | 2.2 | 14.0 | 34.7 | 60.6 | 83.2 | 20.4 |
| 22.9 to 24.0 | 1.1 | 7.0 | 17.7 | 30.6 | 37.7 | 10.6 |
| 24.0 to 25.1 | 3.5 | 20.9 | 55.0 | 93.1 | 131.7 | 32.3 |
| 25.1 to 26.2 | 2.1 | 13.3 | 33.5 | 54.6 | 79.6 | 18.7 |
| 26.2 to 27.3 | 4.5 | 26.0 | 65.5 | 114.7 | 156.8 | 37.6 |
| 27.3 to 28.4 | 4.3 | 23.7 | 59.3 | 98.6 | 144.8 | 33.8 |
| 28.4 to 29.5 | 1.5 | 9.0 | 21.4 | 37.3 | 52.9 | 12.4 |
| 29.5 to 30.6 | 4.7 | 25.2 | 62.0 | 109.2 | 151.6 | 34.9 |
| 30.6 to 31.7 | 3.4 | 18.7 | 47.1 | 78.8 | 119.1 | 25.9 |
| 31.7 to 32.8 | 2.1 | 12.1 | 29.4 | 51.1 | 74.1 | 15.9 |
| 32.8 to 33.8 | 2.9 | 13.6 | 36.5 | 65.4 | 88.5 | 19.3 |
| 33.8 to 34.9 | 1.7 | 8.8 | 22.9 | 39.0 | 55.1 | 12.2 |
| 34.9 to 36.0 | 3.0 | 14.9 | 38.0 | 71.3 | 100.7 | 20.4 |
| 36.0 to 37.1 | 1.7 | 8.1 | 21.3 | 39.9 | 54.0 | 11.2 |
| 37.1 to 38.2 | 1.6 | 7.1 | 20.7 | 38.1 | 49.2 | 9.9 |
| 38.2 to 39.3 | 1.1 | 5.1 | 14.9 | 24.0 | 34.8 | 6.7 |
| 41.5 to 42.6 | 1.1 | 4.5 | 13.8 | 22.2 | 32.1 | 6.2 |

These are the peaks of the mean spectrum at 20 K. A peak is a bin, 0.55 meV wide, that stands over three combined standard errors above the dip between it and any higher one. The search starts after the first bin that lies wholly above 0.1 THz, and at most the ten highest are listed.

| Energy (meV) | THz | S (fm² per meV and atom) | Standard error of S over ten batches of directions |
| --- | --- | --- | --- |
| 2.5 | 0.59 | 1.1747 | ±0.0146 |
| 7.9 | 1.91 | 0.7677 | ±0.0044 |
| 10.1 | 2.44 | 0.6349 | ±0.0069 |
| 16.1 | 3.89 | 0.0939 | ±0.0020 |
| 18.8 | 4.55 | 0.0834 | ±0.0012 |
| 20.5 | 4.95 | 0.1337 | ±0.0020 |
| 24.3 | 5.87 | 0.1060 | ±0.0015 |
| 26.5 | 6.40 | 0.1215 | ±0.0017 |
| 27.6 | 6.67 | 0.0875 | ±0.0019 |
| 30.3 | 7.33 | 0.1061 | ±0.0024 |

### Ordering F2-392

The phonons are the learned potential's, from a supercell of 300 atoms. In each of 40 shells of Q, 0.25 1/Å thick, 100 vectors were drawn at random. The table gives S(Q, E) in thousandths of fm² per meV and atom, averaged over ranges of Q in 1/Å. Empty rows are skipped. Below the optical modes the scattering comes from few of the vectors, and is the least sure. Warming fills the low modes, but its thermal factor also weakens every one-phonon line, so the warm spectrum can lie under the cold one at high energies.

| Energy (meV) | 20 K, Q 0 to 2 | 20 K, Q 2 to 4 | 20 K, Q 4 to 6 | 20 K, Q 6 to 8 | 20 K, Q 8 to 10 | 300 K, Q 2 to 10 |
| --- | --- | --- | --- | --- | --- | --- |
| 0.0 to 1.1 | 3.8 | 20.1 | 114.2 | 248.4 | 177.5 | 397.7 |
| 1.1 to 2.2 | 31.7 | 261.9 | 674.8 | 1013.4 | 1460.2 | 1466.0 |
| 2.2 to 3.3 | 38.0 | 334.5 | 847.6 | 1420.2 | 1983.7 | 1670.3 |
| 3.3 to 4.4 | 36.7 | 322.7 | 778.8 | 1308.3 | 1818.3 | 1323.7 |
| 4.4 to 5.5 | 27.0 | 226.6 | 572.0 | 944.5 | 1335.2 | 859.6 |
| 5.5 to 6.6 | 30.4 | 215.6 | 523.9 | 852.7 | 1178.2 | 599.0 |
| 6.6 to 7.7 | 36.1 | 250.9 | 572.6 | 913.7 | 1243.6 | 543.2 |
| 7.7 to 8.8 | 28.1 | 217.1 | 501.5 | 825.8 | 1074.7 | 437.3 |
| 8.8 to 9.9 | 26.4 | 199.7 | 464.0 | 774.9 | 1000.6 | 369.2 |
| 9.9 to 11.0 | 25.8 | 190.1 | 465.1 | 732.7 | 991.6 | 333.0 |
| 11.0 to 12.1 | 26.6 | 188.3 | 452.5 | 758.3 | 1018.2 | 302.8 |
| 12.1 to 13.2 | 22.4 | 147.2 | 365.9 | 628.4 | 800.5 | 226.9 |
| 13.2 to 14.3 | 19.1 | 121.7 | 301.7 | 504.0 | 660.0 | 177.9 |
| 14.3 to 15.4 | 15.2 | 92.0 | 227.7 | 385.4 | 509.3 | 134.6 |
| 15.4 to 16.5 | 6.9 | 44.8 | 112.4 | 195.0 | 256.4 | 70.5 |
| 16.5 to 17.6 | 3.7 | 26.2 | 63.6 | 110.6 | 153.6 | 40.2 |
| 17.6 to 18.7 | 1.7 | 11.4 | 30.1 | 48.9 | 71.9 | 20.3 |
| 18.7 to 19.8 | 4.4 | 32.4 | 78.6 | 131.1 | 176.9 | 52.0 |
| 19.8 to 20.9 | 2.0 | 14.5 | 35.7 | 61.2 | 86.2 | 24.2 |
| 20.9 to 22.0 | 1.7 | 12.9 | 31.2 | 56.8 | 75.1 | 21.6 |
| 22.0 to 23.1 | 4.3 | 25.9 | 69.6 | 118.8 | 163.3 | 43.8 |
| 23.1 to 24.2 | 3.1 | 20.2 | 49.9 | 87.0 | 120.9 | 31.8 |
| 24.2 to 25.3 | 1.7 | 10.5 | 25.8 | 44.6 | 61.8 | 16.1 |
| 25.3 to 26.4 | 3.7 | 20.6 | 51.2 | 90.6 | 129.7 | 30.7 |
| 26.4 to 27.5 | 3.1 | 17.1 | 42.6 | 75.3 | 104.4 | 24.5 |
| 27.5 to 28.6 | 3.5 | 19.7 | 45.5 | 79.5 | 116.3 | 27.3 |
| 28.6 to 29.7 | 2.8 | 14.9 | 36.6 | 57.8 | 85.4 | 19.8 |
| 29.7 to 30.8 | 3.1 | 16.0 | 42.5 | 73.4 | 104.3 | 22.9 |
| 30.8 to 31.9 | 2.7 | 15.0 | 38.1 | 70.7 | 94.8 | 20.3 |
| 31.9 to 33.0 | 4.1 | 22.9 | 55.5 | 100.8 | 136.4 | 31.2 |
| 33.0 to 34.1 | 2.5 | 13.6 | 33.8 | 59.2 | 85.6 | 18.0 |
| 34.1 to 35.2 | 1.9 | 10.5 | 26.8 | 47.1 | 64.9 | 13.8 |
| 35.2 to 36.3 | 2.3 | 10.9 | 29.0 | 46.3 | 73.1 | 15.2 |
| 36.3 to 37.4 | 2.0 | 9.3 | 26.4 | 42.4 | 65.2 | 13.6 |
| 37.4 to 38.5 | 0.4 | 1.7 | 5.9 | 8.8 | 10.8 | 2.5 |
| 38.5 to 39.6 | 0.7 | 3.5 | 10.1 | 17.4 | 24.9 | 4.7 |
| 41.8 to 42.9 | 1.0 | 3.8 | 11.8 | 22.5 | 29.5 | 5.6 |

These are the peaks of the mean spectrum at 20 K. A peak is a bin, 0.55 meV wide, that stands over three combined standard errors above the dip between it and any higher one. The search starts after the first bin that lies wholly above 0.1 THz, and at most the ten highest are listed.

| Energy (meV) | THz | S (fm² per meV and atom) | Standard error of S over ten batches of directions |
| --- | --- | --- | --- |
| 3.0 | 0.73 | 1.1819 | ±0.0145 |
| 6.9 | 1.66 | 0.7998 | ±0.0089 |
| 8.5 | 2.06 | 0.6870 | ±0.0069 |
| 10.2 | 2.46 | 0.6426 | ±0.0045 |
| 11.8 | 2.86 | 0.6078 | ±0.0080 |
| 16.2 | 3.93 | 0.1731 | ±0.0022 |
| 19.0 | 4.59 | 0.1252 | ±0.0023 |
| 23.4 | 5.66 | 0.1080 | ±0.0020 |
| 26.2 | 6.32 | 0.0851 | ±0.0017 |
| 32.2 | 7.79 | 0.0876 | ±0.0017 |

### Limits

As a test, six supercells were drawn from the harmonic phonons' own distribution of displacements, with zero-point motion. This is the rms force that the harmonic constants miss in them, as a share of the whole, at the first of 100, 300 and 600 K where it passes 40%. A large share need not shift an element's mean frequency much.

| T (K) | All atoms of ordering F2-161 | Cl | Ca | Sr | Cs | Eu | Hg | Pb |
| --- | --- | --- | --- | --- | --- | --- | --- | --- |
| 100 | 27% | 26% | 21% | 21% | 44% | 22% | 24% | 23% |
| 300 | 51% | 50% | 33% | 30% | 70% | 36% | 49% | 39% |

| T (K) | All atoms of ordering F2-1 | Cl | Ca | Sr | Cs | Eu | Hg | Pb |
| --- | --- | --- | --- | --- | --- | --- | --- | --- |
| 100 | 29% | 29% | 18% | 22% | 47% | 24% | 27% | 33% |
| 300 | 56% | 56% | 31% | 32% | 76% | 35% | 42% | 36% |

| T (K) | All atoms of ordering F2-392 | Cl | Sr | Eu | Ca | Cs | Hg | Pb |
| --- | --- | --- | --- | --- | --- | --- | --- | --- |
| 100 | 29% | 29% | 18% | 23% | 21% | 46% | 32% | 23% |
| 300 | 61% | 60% | 31% | 36% | 33% | 79% | 54% | 32% |

The bars cover the sampling alone. Incoherent scattering, absorption, scattering by several phonons and the modes' widths are left out, as is which Q and E an instrument can reach. For these phonons DFT's structure of ordering F2-161 was relaxed afresh in the learned potential, which changed it by −0.8% in volume and up to 0.36 Å in an atom's place. The phonons are those of the result, which can differ from the search's structure too. For these phonons DFT's structure of ordering F2-1 was relaxed afresh in the learned potential, which changed it by 0.6% in volume and up to 0.37 Å in an atom's place. The phonons are those of the result, which can differ from the search's structure too. For these phonons DFT's structure of ordering F2-392 was relaxed afresh in the learned potential, which changed it by −0.3% in volume and up to 0.35 Å in an atom's place. The phonons are those of the result, which can differ from the search's structure too. In ordering F2-161 51% of the rms force at 300 K isn't harmonic, so its values at that temperature and above are rough. For Cs in ordering F2-161 44% of the rms force isn't harmonic at 100 K, so that element's motion is rough from there. In ordering F2-1 56% of the rms force at 300 K isn't harmonic, so its values at that temperature and above are rough. For Cs in ordering F2-1 47% of the rms force isn't harmonic at 100 K, so that element's motion is rough from there. In ordering F2-392 61% of the rms force at 300 K isn't harmonic, so its values at that temperature and above are rough. For Cs in ordering F2-392 46% of the rms force isn't harmonic at 100 K, so that element's motion is rough from there. No separate long-range electric term is added to the phonons, so the splitting of longitudinal from transverse optical modes is missing at Γ and rough near it. Neutrons are strongly absorbed by natural Eu and Hg, and that absorption is left out. The potential has no spins, and magnetic scattering is left out. The scattering length of Eu is complex and depends on energy, and one real number is used for it.

## Powder patterns and thermal motion of polymorph F2

DFT here is VASP in r²SCAN+rVV10.

The phonons here are calculated in the learned interatomic potential that was used for the structure search.

A powder pattern is how a laboratory would recognise the phase. The lines' places follow from the cell by Bragg's law, λ = 2d sin θ, and their strengths from the structure factor F = Σ f·exp(−2π² g·U·g)·exp(2πi g·r), summed over the atoms. Here g is the reciprocal vector of length 1/d, r an atom's place, U its tensor of mean square displacements, and f its scattering strength. For X-rays f starts at the atomic number and falls with sin θ/λ, and for neutrons it's a fixed length, which doesn't grow with the atomic number. Both come from standard tables for neutral, natural atoms. The wavelength is set to λ = 1.5406 Å (copper Kα₁) throughout.

Polymorph F2 is an ensemble of orderings. Patterns were simulated for ordering F2-161 (P1, 60 atoms), ordering F2-1 (P1, 60 atoms) and ordering F2-392 (P1, 60 atoms), which stand for 47%, 39% and 13% of its weight at 300 K, each for itself and for any uncalculated orderings that are assigned to it. The drawn pattern is their sum with those weights. Each is a periodic ordering, so disorder within a crystal isn't included.

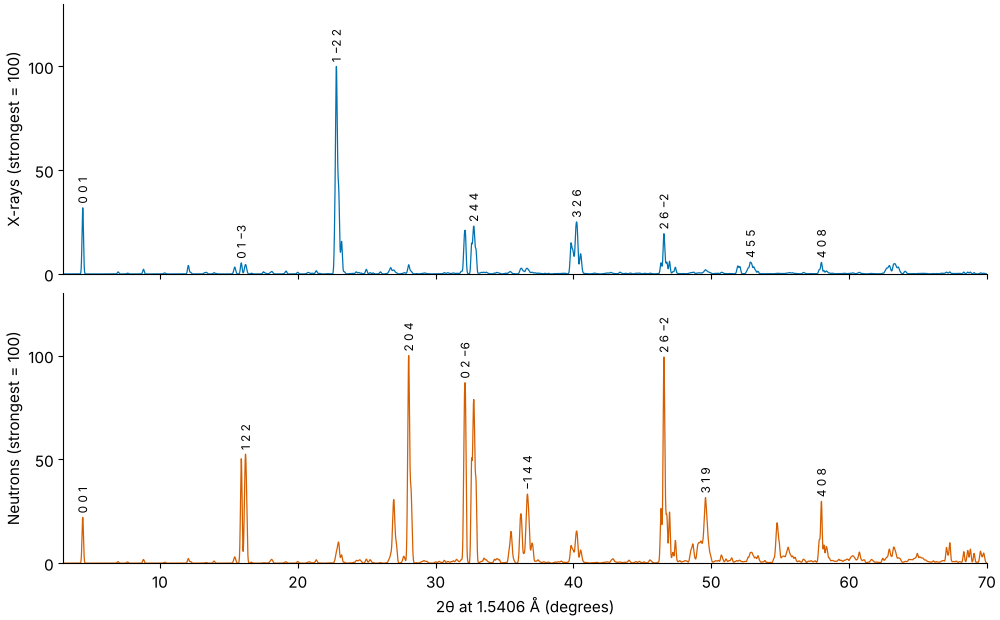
The calculated powder pattern of ordering F2-161, ordering F2-1 and ordering F2-392, added by their weights as separate crystallites, for X-rays (top) and neutrons (bottom). Lines are given a full width of 0.12°, and some strong peaks are labelled, in the conventional cell of ordering F2-161, by the reflection that adds the most at their top.

### Ordering F2-161

DFT's static cell, in P1, has a = 7.588, b = 13.271 and c = 20.665 Å, with α = 79.1°, β = 79.5° and γ = 73.4°. The thermal strain comes from the learned potential's phonons in twelve strained cells. To first order it is the elastic compliance times Σ E·γ/V, where E is a mode's energy with its zero-point part, γ its Grüneisen tensor and V the volume. At 300 K that gives 2.26%, 1.03% and 0.12% along a, b and c. The cell then has a = 7.760, b = 13.408 and c = 20.692 Å, with α = 78.2°, β = 79.5° and γ = 73.3°, which is 3.1% larger in volume. The fractional coordinates are left as DFT's.

#### Thermal motion

An atom of mass m has U = Σ E·e·e*/(m·ω²), averaged over the mesh's wave vectors and summed over the branches, where E is a mode's energy with its zero-point part and e the atom's part of its eigenvector. These come from the learned potential's harmonic phonons, on a mesh of 12×6×4. A finite mesh misses a little of the longest waves' motion. At 300 K the distinct sites have the following, in Å², with B = 8π²U for the mean.

| Element and Wyckoff letter | x | y | z | Least U | Middle | Greatest | Mean U | B |
| --- | --- | --- | --- | --- | --- | --- | --- | --- |
| Cl a | 0.6656 | 0.3774 | 0.2909 | 0.0237 | 0.0444 | 0.0581 | 0.0421 | 3.32 |
| Cl a | 0.3298 | 0.3693 | 0.4568 | 0.0191 | 0.0452 | 0.0485 | 0.0376 | 2.97 |
| Cl a | 0.8322 | 0.3782 | 0.4581 | 0.0203 | 0.0443 | 0.0547 | 0.0398 | 3.14 |
| Cl a | 0.9991 | 0.1329 | 0.3769 | 0.0192 | 0.0418 | 0.0549 | 0.0386 | 3.05 |
| Cl a | 0.6531 | 0.6296 | 0.0411 | 0.0180 | 0.0521 | 0.0694 | 0.0465 | 3.67 |
| Cl a | 0.4959 | 0.1231 | 0.3766 | 0.0214 | 0.0542 | 0.0551 | 0.0436 | 3.44 |
| Cl a | 0.3216 | 0.8762 | 0.4540 | 0.0175 | 0.0667 | 0.1259 | 0.0700 | 5.53 |
| Cl a | 0.9562 | 0.3582 | 0.1161 | 0.0204 | 0.0566 | 0.0629 | 0.0466 | 3.68 |
| Cl a | 0.4349 | 0.4047 | 0.1384 | 0.0209 | 0.0533 | 0.0610 | 0.0451 | 3.56 |
| Cl a | 0.7234 | 0.1577 | 0.0574 | 0.0175 | 0.0448 | 0.0779 | 0.0467 | 3.69 |
| Cl a | 0.3278 | 0.1223 | 0.2117 | 0.0161 | 0.0735 | 0.0807 | 0.0568 | 4.48 |
| Cl a | 0.2620 | 0.0910 | 0.0265 | 0.0189 | 0.0523 | 0.0707 | 0.0473 | 3.74 |
| Cl a | 0.0041 | 0.8766 | 0.1190 | 0.0149 | 0.0779 | 0.1117 | 0.0682 | 5.38 |
| Cl a | 0.6415 | 0.8719 | 0.2961 | 0.0214 | 0.0670 | 0.0783 | 0.0555 | 4.38 |
| Cl a | 0.1375 | 0.8926 | 0.2964 | 0.0214 | 0.0602 | 0.0733 | 0.0516 | 4.08 |
| Cl a | 0.3726 | 0.6421 | 0.2149 | 0.0225 | 0.0546 | 0.0691 | 0.0488 | 3.85 |
| Cl a | 0.0026 | 0.6239 | 0.3745 | 0.0168 | 0.0637 | 0.0966 | 0.0590 | 4.66 |
| Cl a | 0.8737 | 0.5985 | 0.2009 | 0.0235 | 0.0526 | 0.0661 | 0.0474 | 3.74 |
| Cl a | 0.6576 | 0.8875 | 0.7924 | 0.0142 | 0.0539 | 0.0744 | 0.0475 | 3.75 |
| Cl a | 0.2772 | 0.8463 | 0.9420 | 0.0170 | 0.0526 | 0.0547 | 0.0414 | 3.27 |
| Cl a | 0.7347 | 0.9148 | 0.9713 | 0.0176 | 0.0538 | 0.0578 | 0.0431 | 3.40 |
| Cl a | 0.0325 | 0.6606 | 0.8894 | 0.0161 | 0.0525 | 0.0653 | 0.0446 | 3.52 |
| Cl a | 0.6709 | 0.1226 | 0.5452 | 0.0152 | 0.0445 | 0.0581 | 0.0393 | 3.10 |
| Cl a | 0.5873 | 0.6059 | 0.8574 | 0.0169 | 0.0521 | 0.0648 | 0.0446 | 3.52 |
| Cl a | 0.3450 | 0.3759 | 0.9591 | 0.0138 | 0.0669 | 0.0984 | 0.0597 | 4.71 |
| Cl a | 0.9514 | 0.8559 | 0.6218 | 0.0169 | 0.0488 | 0.0626 | 0.0428 | 3.38 |
| Cl a | 0.4425 | 0.9064 | 0.6287 | 0.0170 | 0.0524 | 0.0608 | 0.0434 | 3.43 |
| Cl a | 0.6847 | 0.6286 | 0.5365 | 0.0188 | 0.0664 | 0.0797 | 0.0550 | 4.34 |
| Cl a | 0.3216 | 0.6277 | 0.7067 | 0.0152 | 0.0779 | 0.1215 | 0.0715 | 5.65 |
| Cl a | 0.1831 | 0.6079 | 0.5353 | 0.0182 | 0.0497 | 0.0671 | 0.0450 | 3.55 |
| Cl a | 0.0034 | 0.3702 | 0.6252 | 0.0160 | 0.0466 | 0.0598 | 0.0408 | 3.22 |
| Cl a | 0.6364 | 0.3542 | 0.7743 | 0.0154 | 0.0449 | 0.0597 | 0.0400 | 3.16 |
| Cl a | 0.0902 | 0.3949 | 0.8011 | 0.0163 | 0.0544 | 0.0613 | 0.0440 | 3.47 |
| Cl a | 0.3537 | 0.1493 | 0.7136 | 0.0154 | 0.0441 | 0.0554 | 0.0383 | 3.02 |
| Cl a | 0.9895 | 0.1301 | 0.8717 | 0.0138 | 0.0546 | 0.0690 | 0.0458 | 3.62 |
| Cl a | 0.8861 | 0.1062 | 0.7004 | 0.0158 | 0.0463 | 0.0492 | 0.0371 | 2.93 |
| Ca a | 0.6596 | 0.0079 | 0.6663 | 0.0146 | 0.0174 | 0.0186 | 0.0169 | 1.33 |
| Ca a | 0.9959 | 0.2521 | 0.7461 | 0.0146 | 0.0166 | 0.0177 | 0.0163 | 1.28 |
| Sr a | 0.3347 | 0.2488 | 0.0865 | 0.0143 | 0.0211 | 0.0230 | 0.0194 | 1.54 |
| Sr a | 0.3298 | 0.5024 | 0.8323 | 0.0142 | 0.0177 | 0.0197 | 0.0172 | 1.36 |
| Cs a | 0.8225 | 0.8828 | 0.4543 | 0.0389 | 0.0458 | 0.0600 | 0.0482 | 3.81 |
| Cs a | 0.5036 | 0.6169 | 0.3793 | 0.0421 | 0.0445 | 0.0626 | 0.0497 | 3.93 |
| Cs a | 0.5010 | 0.8709 | 0.1404 | 0.0418 | 0.0531 | 0.0681 | 0.0543 | 4.29 |
| Cs a | 0.1595 | 0.6221 | 0.0513 | 0.0411 | 0.0475 | 0.0556 | 0.0481 | 3.80 |
| Cs a | 0.1632 | 0.3697 | 0.3028 | 0.0372 | 0.0413 | 0.0549 | 0.0445 | 3.51 |
| Cs a | 0.8174 | 0.1282 | 0.2264 | 0.0328 | 0.0474 | 0.0630 | 0.0477 | 3.77 |
| Cs a | 0.8267 | 0.3859 | 0.9599 | 0.0431 | 0.0443 | 0.0772 | 0.0549 | 4.33 |
| Cs a | 0.4971 | 0.1365 | 0.8648 | 0.0360 | 0.0429 | 0.0497 | 0.0429 | 3.38 |
| Cs a | 0.5077 | 0.3754 | 0.6106 | 0.0345 | 0.0474 | 0.0581 | 0.0467 | 3.68 |
| Cs a | 0.1628 | 0.1357 | 0.5329 | 0.0346 | 0.0353 | 0.0479 | 0.0393 | 3.10 |
| Cs a | 0.1639 | 0.8794 | 0.7797 | 0.0382 | 0.0462 | 0.0482 | 0.0442 | 3.49 |
| Cs a | 0.8353 | 0.6152 | 0.6920 | 0.0373 | 0.0483 | 0.0558 | 0.0471 | 3.72 |
| Eu a | 0.6577 | 0.7578 | 0.9172 | 0.0158 | 0.0183 | 0.0212 | 0.0185 | 1.46 |
| Eu a | 0.9987 | 0.0059 | 0.9972 | 0.0144 | 0.0203 | 0.0208 | 0.0185 | 1.46 |
| Hg a | 0.6648 | 0.4918 | 0.1730 | 0.0179 | 0.0207 | 0.0230 | 0.0205 | 1.62 |
| Hg a | 0.6634 | 0.2494 | 0.4188 | 0.0181 | 0.0270 | 0.0285 | 0.0245 | 1.94 |
| Hg a | 0.3234 | 0.0073 | 0.3364 | 0.0193 | 0.0212 | 0.0257 | 0.0221 | 1.74 |
| Hg a | 0.0030 | 0.4917 | 0.4986 | 0.0199 | 0.0230 | 0.0246 | 0.0225 | 1.78 |
| Pb a | 0.0006 | 0.7475 | 0.2520 | 0.0164 | 0.0227 | 0.0240 | 0.0211 | 1.66 |
| Pb a | 0.3234 | 0.7552 | 0.5797 | 0.0161 | 0.0209 | 0.0224 | 0.0198 | 1.56 |

| T (K) | Mean U of Cl | Mean U of Ca | Mean U of Sr | Mean U of Cs | Mean U of Eu | Mean U of Hg | Mean U of Pb |
| --- | --- | --- | --- | --- | --- | --- | --- |
| 0 | 0.0056 | 0.0028 | 0.0021 | 0.0034 | 0.0017 | 0.0018 | 0.0016 |
| 100 | 0.0168 | 0.0063 | 0.0065 | 0.0160 | 0.0064 | 0.0076 | 0.0070 |
| 200 | 0.0321 | 0.0113 | 0.0123 | 0.0316 | 0.0124 | 0.0150 | 0.0137 |
| 300 | 0.0476 | 0.0166 | 0.0183 | 0.0473 | 0.0185 | 0.0224 | 0.0204 |
| 400 | 0.0633 | 0.0219 | 0.0243 | 0.0630 | 0.0246 | 0.0298 | 0.0272 |
| 600 | 0.0947 | 0.0326 | 0.0364 | 0.0944 | 0.0368 | 0.0447 | 0.0408 |
| 900 | 0.1419 | 0.0488 | 0.0546 | 0.1416 | 0.0552 | 0.0670 | 0.0611 |

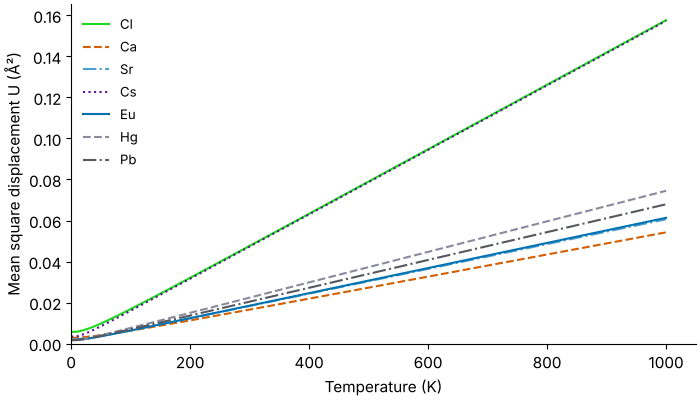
The harmonic mean square displacement along one direction in ordering F2-161, averaged over directions and over each element's atoms. What remains at 0 K is zero-point motion.

#### The strongest X-ray line, worked through

For 2 1 1, d = 3.8799 Å, so 2θ = 22.90° and sin θ/λ = 0.1289 per Å. Each element's sum is over its atoms in the calculated cell of 60, and holds their phases and thermal factors.

| Element | f (electrons) | Sum, real part | Imaginary part |
| --- | --- | --- | --- |
| Cl | 14.30 | −7.947 | 0.352 |
| Ca | 16.37 | 1.953 | −0.102 |
| Sr | 33.10 | 1.945 | −0.006 |
| Cs | 48.71 | 11.260 | −0.385 |
| Eu | 56.60 | 1.945 | −0.056 |
| Hg | 73.91 | 3.883 | −0.144 |
| Pb | 75.39 | 1.934 | −0.108 |

Adding f times each sum gives |F| = 1074.7 electrons. The line's strength is |F|² times the number of equivalent reflections, 2, times the Lorentz and polarisation factor (1 + cos²2θ)/(sin²θ·cos θ) = 47.8. Neutrons have the same form without the factor 1 + cos²2θ.

#### Lines

From 2θ = 3.1° to 70°, 236 distinct reflections reach 1% of the strongest for X-rays or for neutrons. These are the 150 strongest. Reflections that overlap are listed apart.

| h k l | d (Å) | 2θ (°) | Equivalents | X-ray F (electrons) | X-ray strength (strongest = 100) | Neutron F (fm) | Neutron strength (strongest = 100) |
| --- | --- | --- | --- | --- | --- | --- | --- |
| 0 0 1 | 20.0772 | 4.40 | 2 | 182.9 | 82.0 | 26.2 | 16.4 |
| 0 1 0 | 12.6751 | 6.97 | 2 | 69.3 | 4.7 | 8.5 | 0.7 |
| 0 0 2 | 10.0386 | 8.80 | 2 | 77.3 | 3.6 | 9.1 | 0.5 |
| 0 1 −1 | 10.0140 | 8.82 | 2 | 72.2 | 3.2 | 7.9 | 0.4 |
| 0 1 −2 | 7.3164 | 12.09 | 2 | 184.0 | 10.9 | 22.5 | 1.6 |
| 0 0 3 | 6.6924 | 13.22 | 2 | 93.9 | 2.4 | 6.8 | 0.1 |
| 1 −1 0 | 5.7534 | 15.39 | 2 | 166.4 | 5.4 | 30.0 | 1.8 |
| 1 2 1 | 5.7397 | 15.43 | 2 | 157.8 | 4.9 | 25.0 | 1.2 |
| 0 1 −3 | 5.5596 | 15.93 | 2 | 268.7 | 13.2 | 151.5 | 42.3 |
| −1 1 1 | 5.4869 | 16.14 | 2 | 228.9 | 9.3 | 131.8 | 31.2 |
| 1 2 2 | 5.4659 | 16.20 | 2 | 230.7 | 9.4 | 132.1 | 31.1 |
| 1 −1 2 | 5.0582 | 17.52 | 2 | 127.7 | 2.5 | 10.8 | 0.2 |
| 1 0 −4 | 3.9138 | 22.70 | 2 | 972.8 | 83.5 | 33.6 | 1.0 |
| 1 1 5 | 3.8979 | 22.80 | 2 | 965.8 | 81.6 | 32.1 | 0.9 |
| 1 3 −1 | 3.8975 | 22.80 | 2 | 993.0 | 86.2 | 39.0 | 1.4 |
| 1 −2 2 | 3.8968 | 22.80 | 2 | 990.8 | 85.8 | 38.4 | 1.4 |
| 2 1 1 | 3.8799 | 22.90 | 2 | 1074.7 | 100.0 | 89.3 | 7.2 |
| 0 3 3 | 3.8649 | 22.99 | 2 | 1048.7 | 94.5 | 84.6 | 6.4 |
| 0 2 5 | 3.6699 | 24.23 | 2 | 203.3 | 3.2 | 20.5 | 0.3 |
| 1 3 −2 | 3.5609 | 24.99 | 2 | 211.5 | 3.2 | 32.4 | 0.8 |
| 1 −2 3 | 3.5578 | 25.01 | 2 | 234.8 | 4.0 | 37.9 | 1.1 |
| 0 3 4 | 3.5243 | 25.25 | 2 | 201.5 | 2.9 | 17.5 | 0.2 |
| 1 0 −5 | 3.3445 | 26.63 | 2 | 295.7 | 5.5 | 50.7 | 1.8 |
| 1 1 6 | 3.3324 | 26.73 | 2 | 325.6 | 6.6 | 60.1 | 2.4 |
| 2 0 −2 | 3.3189 | 26.84 | 2 | 129.5 | 1.0 | 84.5 | 4.8 |
| −1 2 4 | 3.3119 | 26.90 | 2 | 129.0 | 1.0 | 98.2 | 6.4 |
| 2 −1 1 | 3.3111 | 26.91 | 2 | 147.5 | 1.3 | 93.6 | 5.8 |
| 2 3 1 | 3.3069 | 26.94 | 2 | 137.2 | 1.2 | 97.7 | 6.3 |
| 2 2 4 | 3.3045 | 26.96 | 2 | 105.1 | 0.7 | 87.4 | 5.1 |
| −1 3 1 | 3.3041 | 26.96 | 2 | 111.5 | 0.8 | 91.3 | 5.5 |
| 1 3 5 | 3.3001 | 27.00 | 2 | 134.1 | 1.1 | 91.6 | 5.6 |
| 1 4 2 | 3.2974 | 27.02 | 2 | 152.0 | 1.4 | 90.8 | 5.4 |
| 2 2 −2 | 3.1862 | 27.98 | 2 | 281.5 | 4.5 | 233.4 | 33.7 |
| 0 2 6 | 3.1781 | 28.05 | 2 | 237.9 | 3.2 | 223.1 | 30.6 |
| 2 0 4 | 3.1772 | 28.06 | 2 | 278.5 | 4.4 | 233.4 | 33.5 |
| 0 4 0 | 3.1688 | 28.14 | 2 | 284.1 | 4.5 | 235.2 | 33.9 |
| 1 1 −6 | 2.8089 | 31.83 | 2 | 242.4 | 2.5 | 42.6 | 0.9 |
| 1 0 7 | 2.8011 | 31.92 | 2 | 233.7 | 2.3 | 37.6 | 0.7 |
| 0 2 −6 | 2.7798 | 32.17 | 2 | 1422.4 | 85.2 | 458.6 | 100.0 |
| −2 2 2 | 2.7435 | 32.61 | 2 | 1361.7 | 75.8 | 400.4 | 74.3 |
| 2 4 4 | 2.7329 | 32.74 | 2 | 1354.9 | 74.4 | 399.7 | 73.5 |
| 2 4 5 | 2.6032 | 34.42 | 2 | 280.1 | 2.9 | 72.4 | 2.2 |
| 2 1 −5 | 2.5395 | 35.32 | 2 | 125.2 | 0.5 | 87.5 | 3.1 |
| −1 1 7 | 2.5364 | 35.36 | 2 | 89.1 | 0.3 | 83.7 | 2.8 |
| 2 4 −2 | 2.5317 | 35.43 | 2 | 76.4 | 0.2 | 78.8 | 2.5 |
| 2 −2 4 | 2.5291 | 35.47 | 2 | 119.7 | 0.5 | 84.5 | 2.8 |
| 1 2 8 | 2.5288 | 35.47 | 2 | 127.8 | 0.6 | 88.5 | 3.1 |
| 2 1 7 | 2.5285 | 35.47 | 2 | 99.5 | 0.3 | 82.6 | 2.7 |
| 1 −4 2 | 2.5259 | 35.51 | 2 | 97.9 | 0.3 | 83.9 | 2.8 |
| 1 5 −1 | 2.5251 | 35.52 | 2 | 113.7 | 0.4 | 86.2 | 2.9 |
| 1 1 −7 | 2.4841 | 36.13 | 2 | 272.5 | 2.4 | 135.6 | 7.1 |
| 1 0 8 | 2.4779 | 36.22 | 2 | 272.0 | 2.4 | 132.8 | 6.7 |
| 1 4 −4 | 2.4777 | 36.23 | 2 | 248.4 | 2.0 | 137.5 | 7.2 |
| 1 −3 5 | 2.4754 | 36.26 | 2 | 247.7 | 2.0 | 136.4 | 7.1 |
| 0 2 −7 | 2.4679 | 36.38 | 2 | 321.4 | 3.3 | 56.8 | 1.2 |
| −2 1 5 | 2.4645 | 36.43 | 2 | 205.7 | 1.4 | 96.3 | 3.5 |
| 2 −3 1 | 2.4560 | 36.56 | 2 | 183.1 | 1.1 | 99.1 | 3.7 |
| 3 0 0 | 2.4557 | 36.56 | 2 | 273.6 | 2.4 | 174.6 | 11.4 |
| 2 3 7 | 2.4527 | 36.61 | 2 | 213.0 | 1.4 | 97.9 | 3.6 |
| 2 5 1 | 2.4525 | 36.61 | 2 | 183.4 | 1.1 | 97.2 | 3.5 |
| 3 3 3 | 2.4501 | 36.65 | 2 | 292.4 | 2.7 | 187.3 | 13.1 |
| −1 4 4 | 2.4482 | 36.68 | 2 | 309.6 | 3.0 | 186.2 | 12.9 |
| 1 5 5 | 2.4425 | 36.77 | 2 | 297.2 | 2.8 | 173.8 | 11.2 |
| 2 3 −5 | 2.2629 | 39.80 | 2 | 865.1 | 19.8 | 94.8 | 2.9 |
| 0 1 9 | 2.2601 | 39.85 | 2 | 824.5 | 17.9 | 93.4 | 2.8 |
| 2 −1 7 | 2.2565 | 39.92 | 2 | 851.4 | 19.0 | 91.3 | 2.7 |
| 0 5 −3 | 2.2534 | 39.98 | 2 | 854.5 | 19.1 | 84.6 | 2.3 |
| 3 1 −3 | 2.2496 | 40.05 | 2 | 885.1 | 20.4 | 100.3 | 3.2 |
| −1 3 7 | 2.2438 | 40.16 | 2 | 851.6 | 18.8 | 106.1 | 3.6 |
| 3 4 0 | 2.2435 | 40.16 | 2 | 897.1 | 20.8 | 104.6 | 3.5 |
| 3 −1 3 | 2.2432 | 40.17 | 2 | 880.6 | 20.1 | 93.6 | 2.8 |
| 3 2 6 | 2.2405 | 40.22 | 2 | 888.2 | 20.4 | 111.8 | 3.9 |
| 1 4 8 | 2.2379 | 40.27 | 2 | 833.0 | 17.9 | 95.0 | 2.8 |
| −1 5 1 | 2.2373 | 40.28 | 2 | 884.9 | 20.1 | 111.3 | 3.9 |
| 1 6 2 | 2.2346 | 40.33 | 2 | 866.2 | 19.2 | 96.4 | 2.9 |
| 2 0 −8 | 1.9569 | 46.36 | 2 | 1046.9 | 20.6 | 350.2 | 30.2 |
| 2 2 10 | 1.9489 | 46.56 | 2 | 1033.6 | 19.8 | 349.7 | 29.9 |
| 2 6 −2 | 1.9487 | 46.57 | 2 | 1092.7 | 22.2 | 363.4 | 32.3 |
| 2 −4 4 | 1.9484 | 46.58 | 2 | 1088.6 | 22.0 | 363.7 | 32.3 |
| 4 2 2 | 1.9399 | 46.79 | 2 | 1049.0 | 20.2 | 307.0 | 22.9 |
| 0 6 6 | 1.9325 | 46.98 | 2 | 978.8 | 17.4 | 289.3 | 20.2 |
| 4 1 −1 | 1.8580 | 48.99 | 2 | 140.5 | 0.3 | 134.7 | 4.1 |
| 4 0 2 | 1.8557 | 49.05 | 2 | 118.5 | 0.2 | 124.5 | 3.5 |
| 0 3 −9 | 1.8532 | 49.12 | 2 | 256.1 | 1.1 | 111.9 | 2.8 |
| 4 3 5 | 1.8529 | 49.13 | 2 | 131.1 | 0.3 | 109.2 | 2.7 |
| −1 5 7 | 1.8519 | 49.16 | 2 | 127.8 | 0.3 | 109.4 | 2.7 |
| −1 6 4 | 1.8496 | 49.22 | 2 | 144.9 | 0.3 | 116.4 | 3.0 |
| 1 6 8 | 1.8482 | 49.26 | 2 | 133.1 | 0.3 | 131.7 | 3.9 |
| 1 7 5 | 1.8468 | 49.30 | 2 | 119.2 | 0.2 | 132.5 | 3.9 |
| 3 2 −6 | 1.8440 | 49.38 | 2 | 301.4 | 1.5 | 177.8 | 7.0 |
| −1 2 10 | 1.8408 | 49.47 | 2 | 344.4 | 1.9 | 183.0 | 7.4 |
| 3 5 −3 | 1.8397 | 49.51 | 2 | 274.5 | 1.2 | 170.8 | 6.4 |
| 3 −2 6 | 1.8369 | 49.59 | 2 | 263.8 | 1.1 | 159.1 | 5.6 |
| 1 3 11 | 1.8367 | 49.59 | 2 | 340.8 | 1.9 | 176.7 | 6.9 |
| 3 1 9 | 1.8364 | 49.60 | 2 | 320.9 | 1.7 | 190.2 | 7.9 |
| 1 −6 2 | 1.8337 | 49.68 | 2 | 271.5 | 1.2 | 172.7 | 6.5 |
| 1 7 −1 | 1.8330 | 49.70 | 2 | 258.7 | 1.1 | 159.6 | 5.6 |
| 1 2 −10 | 1.7581 | 51.97 | 2 | 607.4 | 5.3 | 16.7 | 0.1 |
| 1 −1 11 | 1.7551 | 52.07 | 2 | 596.0 | 5.1 | 14.7 | 0.0 |
| 1 5 −7 | 1.7550 | 52.07 | 2 | 642.0 | 5.9 | 26.7 | 0.1 |
| 1 −4 8 | 1.7535 | 52.12 | 2 | 636.8 | 5.8 | 25.8 | 0.1 |
| −3 2 6 | 1.7396 | 52.56 | 2 | 585.9 | 4.8 | 35.3 | 0.2 |
| −4 1 1 | 1.7365 | 52.67 | 2 | 787.3 | 8.7 | 134.1 | 3.6 |
| 3 −4 0 | 1.7351 | 52.71 | 2 | 609.2 | 5.2 | 29.9 | 0.2 |
| −2 5 5 | 1.7324 | 52.80 | 2 | 739.7 | 7.6 | 120.4 | 2.9 |
| 3 5 9 | 1.7314 | 52.83 | 2 | 571.6 | 4.6 | 36.4 | 0.3 |
| 3 7 3 | 1.7313 | 52.84 | 2 | 609.1 | 5.2 | 29.0 | 0.2 |
| 4 5 5 | 1.7311 | 52.84 | 2 | 774.2 | 8.3 | 128.1 | 3.2 |
| 2 7 7 | 1.7271 | 52.97 | 2 | 736.9 | 7.5 | 124.4 | 3.0 |
| 4 −1 5 | 1.6765 | 54.71 | 2 | 122.9 | 0.2 | 124.9 | 2.9 |
| 2 4 −8 | 1.6742 | 54.79 | 2 | 59.4 | 0.0 | 168.0 | 5.3 |
| 1 5 11 | 1.6736 | 54.81 | 2 | 102.4 | 0.1 | 117.1 | 2.6 |
| 0 0 12 | 1.6731 | 54.83 | 2 | 52.2 | 0.0 | 151.0 | 4.2 |
| 1 8 2 | 1.6705 | 54.92 | 2 | 117.1 | 0.2 | 122.5 | 2.8 |
| 2 −2 10 | 1.6703 | 54.93 | 2 | 57.1 | 0.0 | 167.4 | 5.2 |
| 0 6 −6 | 1.6690 | 54.97 | 2 | 77.6 | 0.1 | 177.3 | 5.8 |
| 4 4 −4 | 1.5931 | 57.83 | 2 | 864.8 | 8.5 | 277.4 | 13.2 |
| 0 4 12 | 1.5891 | 57.99 | 2 | 763.4 | 6.6 | 247.5 | 10.5 |
| 4 0 8 | 1.5886 | 58.01 | 2 | 848.8 | 8.1 | 275.5 | 12.9 |
| 0 8 0 | 1.5844 | 58.18 | 2 | 840.5 | 7.9 | 273.2 | 12.7 |
| 3 3 −9 | 1.4820 | 62.63 | 2 | 584.0 | 3.2 | 71.8 | 0.8 |
| −1 1 13 | 1.4804 | 62.71 | 2 | 541.3 | 2.8 | 68.6 | 0.7 |
| 3 6 −6 | 1.4793 | 62.76 | 2 | 597.2 | 3.4 | 67.1 | 0.7 |
| 1 2 14 | 1.4778 | 62.83 | 2 | 531.1 | 2.7 | 64.4 | 0.6 |
| 3 0 12 | 1.4767 | 62.88 | 2 | 577.3 | 3.1 | 82.2 | 1.0 |
| 3 −3 9 | 1.4765 | 62.89 | 2 | 575.6 | 3.1 | 57.6 | 0.5 |
| 4 1 −7 | 1.4755 | 62.94 | 2 | 651.7 | 4.0 | 127.9 | 2.5 |
| 1 8 −4 | 1.4749 | 62.97 | 2 | 593.8 | 3.3 | 67.5 | 0.7 |
| 1 −7 5 | 1.4748 | 62.97 | 2 | 602.7 | 3.4 | 80.0 | 1.0 |
| −2 3 11 | 1.4730 | 63.06 | 2 | 604.6 | 3.4 | 120.5 | 2.2 |
| 4 7 −1 | 1.4703 | 63.19 | 2 | 672.3 | 4.2 | 128.3 | 2.5 |
| 4 −3 5 | 1.4700 | 63.20 | 2 | 663.9 | 4.1 | 126.6 | 2.4 |
| 5 2 −2 | 1.4700 | 63.21 | 2 | 596.1 | 3.3 | 38.7 | 0.2 |
| 4 3 11 | 1.4686 | 63.27 | 2 | 622.5 | 3.6 | 115.6 | 2.0 |
| 2 5 13 | 1.4680 | 63.30 | 2 | 591.7 | 3.2 | 118.4 | 2.1 |
| 2 −7 1 | 1.4675 | 63.32 | 2 | 636.3 | 3.8 | 110.2 | 1.8 |
| 5 5 1 | 1.4675 | 63.33 | 2 | 585.7 | 3.2 | 23.7 | 0.1 |
| 5 0 4 | 1.4673 | 63.33 | 2 | 601.0 | 3.3 | 44.6 | 0.3 |
| 2 9 1 | 1.4661 | 63.39 | 2 | 645.0 | 3.8 | 119.0 | 2.1 |
| 5 3 7 | 1.4657 | 63.41 | 2 | 564.1 | 2.9 | 15.9 | 0.0 |
| −1 6 10 | 1.4651 | 63.44 | 2 | 507.0 | 2.4 | 14.9 | 0.0 |
| 1 7 11 | 1.4627 | 63.56 | 2 | 522.2 | 2.5 | 35.8 | 0.2 |
| −1 8 4 | 1.4624 | 63.57 | 2 | 535.0 | 2.6 | 16.2 | 0.0 |
| 1 9 5 | 1.4608 | 63.65 | 2 | 555.7 | 2.8 | 40.8 | 0.2 |
| 0 4 −12 | 1.3899 | 67.31 | 2 | 746.5 | 4.5 | 325.5 | 14.5 |
| −4 4 4 | 1.3717 | 68.33 | 2 | 714.8 | 4.0 | 243.0 | 7.9 |
| 4 8 8 | 1.3665 | 68.63 | 2 | 704.9 | 3.9 | 243.1 | 7.9 |
| 1 3 −13 | 1.3488 | 69.66 | 2 | 301.4 | 0.7 | 138.0 | 2.5 |
| 1 6 −10 | 1.3470 | 69.76 | 2 | 273.1 | 0.6 | 138.2 | 2.5 |
| 1 −5 11 | 1.3460 | 69.82 | 2 | 274.0 | 0.6 | 137.9 | 2.5 |

### Ordering F2-1

DFT's static cell, in P1, has a = 7.562, b = 13.236 and c = 20.627 Å, with α = 95.1°, β = 100.5° and γ = 106.6°. The thermal strain comes from the learned potential's phonons in twelve strained cells. To first order it is the elastic compliance times Σ E·γ/V, where E is a mode's energy with its zero-point part, γ its Grüneisen tensor and V the volume. At 300 K that gives 2.27%, 1.01% and 0.08% along a, b and c. The cell then has a = 7.733, b = 13.370 and c = 20.644 Å, with α = 94.9°, β = 100.7° and γ = 107.0°, which is 3.1% larger in volume. The fractional coordinates are left as DFT's.

#### Thermal motion

An atom of mass m has U = Σ E·e·e*/(m·ω²), averaged over the mesh's wave vectors and summed over the branches, where E is a mode's energy with its zero-point part and e the atom's part of its eigenvector. These come from the learned potential's harmonic phonons, on a mesh of 12×6×4. A finite mesh misses a little of the longest waves' motion. At 300 K the distinct sites have the following, in Å², with B = 8π²U for the mean.

| Element and Wyckoff letter | x | y | z | Least U | Middle | Greatest | Mean U | B |
| --- | --- | --- | --- | --- | --- | --- | --- | --- |
| Cl a | 0.9417 | 0.6134 | 0.2854 | 0.0139 | 0.0770 | 0.0997 | 0.0635 | 5.02 |
| Cl a | 0.3732 | 0.6436 | 0.4361 | 0.0182 | 0.0497 | 0.0661 | 0.0447 | 3.53 |
| Cl a | 0.8530 | 0.5793 | 0.4737 | 0.0180 | 0.0510 | 0.0911 | 0.0534 | 4.21 |
| Cl a | 0.7902 | 0.8337 | 0.3849 | 0.0174 | 0.0493 | 0.0571 | 0.0413 | 3.26 |
| Cl a | 0.7184 | 0.3777 | 0.0436 | 0.0158 | 0.0725 | 0.0981 | 0.0621 | 4.91 |
| Cl a | 0.2990 | 0.8949 | 0.3528 | 0.0166 | 0.0440 | 0.0706 | 0.0437 | 3.45 |
| Cl a | 0.7813 | 0.1189 | 0.4608 | 0.0147 | 0.0655 | 0.0801 | 0.0534 | 4.22 |
| Cl a | 0.6330 | 0.6296 | 0.1193 | 0.0197 | 0.0616 | 0.0855 | 0.0556 | 4.39 |
| Cl a | 0.1310 | 0.6244 | 0.1231 | 0.0161 | 0.0603 | 0.1246 | 0.0670 | 5.29 |
| Cl a | 0.2090 | 0.8747 | 0.0407 | 0.0226 | 0.0431 | 0.0868 | 0.0508 | 4.01 |
| Cl a | 0.5472 | 0.8701 | 0.1997 | 0.0157 | 0.0611 | 0.0934 | 0.0567 | 4.48 |
| Cl a | 0.7089 | 0.8785 | 0.0379 | 0.0194 | 0.0464 | 0.0850 | 0.0503 | 3.97 |
| Cl a | 0.1208 | 0.1262 | 0.1265 | 0.0161 | 0.0639 | 0.0820 | 0.0540 | 4.26 |
| Cl a | 0.4978 | 0.1433 | 0.2795 | 0.0159 | 0.0479 | 0.0703 | 0.0447 | 3.53 |
| Cl a | 0.9934 | 0.1140 | 0.2961 | 0.0154 | 0.0493 | 0.0741 | 0.0463 | 3.65 |
| Cl a | 0.0289 | 0.3696 | 0.2086 | 0.0165 | 0.0525 | 0.0624 | 0.0438 | 3.46 |
| Cl a | 0.3827 | 0.3657 | 0.3719 | 0.0147 | 0.0613 | 0.0644 | 0.0468 | 3.70 |
| Cl a | 0.5256 | 0.3832 | 0.2007 | 0.0148 | 0.0542 | 0.0694 | 0.0461 | 3.64 |
| Cl a | 0.4629 | 0.1317 | 0.7929 | 0.0171 | 0.0778 | 0.0873 | 0.0607 | 4.80 |
| Cl a | 0.7962 | 0.1268 | 0.9588 | 0.0201 | 0.0434 | 0.0692 | 0.0442 | 3.49 |
| Cl a | 0.2948 | 0.1241 | 0.9622 | 0.0186 | 0.0462 | 0.0690 | 0.0446 | 3.52 |
| Cl a | 0.3771 | 0.3714 | 0.8824 | 0.0201 | 0.0540 | 0.0657 | 0.0466 | 3.68 |
| Cl a | 0.2209 | 0.8702 | 0.5393 | 0.0154 | 0.0866 | 0.1080 | 0.0700 | 5.53 |
| Cl a | 0.8840 | 0.3787 | 0.8785 | 0.0205 | 0.0525 | 0.0642 | 0.0457 | 3.61 |
| Cl a | 0.2987 | 0.6288 | 0.9619 | 0.0222 | 0.0670 | 0.0736 | 0.0543 | 4.29 |
| Cl a | 0.2229 | 0.1714 | 0.6089 | 0.0207 | 0.0536 | 0.0634 | 0.0459 | 3.63 |
| Cl a | 0.7129 | 0.0938 | 0.6429 | 0.0214 | 0.0443 | 0.0660 | 0.0439 | 3.46 |
| Cl a | 0.6336 | 0.3418 | 0.5576 | 0.0193 | 0.0438 | 0.0764 | 0.0465 | 3.67 |
| Cl a | 0.0540 | 0.3746 | 0.7093 | 0.0161 | 0.0636 | 0.0827 | 0.0541 | 4.27 |
| Cl a | 0.1423 | 0.4024 | 0.5229 | 0.0192 | 0.0491 | 0.0759 | 0.0481 | 3.80 |
| Cl a | 0.6055 | 0.6205 | 0.6200 | 0.0161 | 0.0847 | 0.1280 | 0.0763 | 6.02 |
| Cl a | 0.9872 | 0.6235 | 0.7942 | 0.0217 | 0.0811 | 0.0870 | 0.0633 | 5.00 |
| Cl a | 0.4680 | 0.6062 | 0.8015 | 0.0190 | 0.0563 | 0.0714 | 0.0489 | 3.86 |
| Cl a | 0.4688 | 0.8481 | 0.7241 | 0.0220 | 0.0586 | 0.0615 | 0.0474 | 3.74 |
| Cl a | 0.8809 | 0.8753 | 0.8769 | 0.0179 | 0.0824 | 0.0945 | 0.0649 | 5.13 |
| Cl a | 0.9957 | 0.9066 | 0.7005 | 0.0224 | 0.0562 | 0.0778 | 0.0521 | 4.12 |
| Ca a | 0.8311 | 0.4992 | 0.1622 | 0.0155 | 0.0167 | 0.0192 | 0.0171 | 1.35 |
| Ca a | 0.2518 | 0.2492 | 0.2454 | 0.0150 | 0.0168 | 0.0177 | 0.0165 | 1.30 |
| Sr a | 0.0780 | 0.7380 | 0.4132 | 0.0145 | 0.0201 | 0.0209 | 0.0185 | 1.46 |
| Sr a | 0.6594 | 0.9917 | 0.3293 | 0.0157 | 0.0174 | 0.0192 | 0.0174 | 1.37 |
| Cs a | 0.2871 | 0.1192 | 0.4488 | 0.0368 | 0.0452 | 0.0492 | 0.0437 | 3.45 |
| Cs a | 0.8714 | 0.3659 | 0.3584 | 0.0433 | 0.0464 | 0.0589 | 0.0495 | 3.91 |
| Cs a | 0.6223 | 0.1234 | 0.1161 | 0.0343 | 0.0442 | 0.0502 | 0.0429 | 3.39 |
| Cs a | 0.2111 | 0.3757 | 0.0392 | 0.0384 | 0.0458 | 0.0660 | 0.0500 | 3.95 |
| Cs a | 0.4444 | 0.6173 | 0.2710 | 0.0359 | 0.0422 | 0.0679 | 0.0487 | 3.84 |
| Cs a | 0.0335 | 0.8710 | 0.1899 | 0.0348 | 0.0418 | 0.0562 | 0.0443 | 3.50 |
| Cs a | 0.8002 | 0.6246 | 0.9614 | 0.0455 | 0.0488 | 0.0712 | 0.0552 | 4.36 |
| Cs a | 0.3824 | 0.8791 | 0.8874 | 0.0358 | 0.0449 | 0.0652 | 0.0486 | 3.84 |
| Cs a | 0.1236 | 0.6198 | 0.6386 | 0.0461 | 0.0575 | 0.0730 | 0.0589 | 4.65 |
| Cs a | 0.7072 | 0.8668 | 0.5434 | 0.0360 | 0.0555 | 0.0600 | 0.0505 | 3.99 |
| Cs a | 0.9775 | 0.1363 | 0.8097 | 0.0317 | 0.0411 | 0.0518 | 0.0415 | 3.28 |
| Cs a | 0.5673 | 0.3822 | 0.7282 | 0.0362 | 0.0488 | 0.0612 | 0.0488 | 3.85 |
| Eu a | 0.4972 | 0.4922 | 0.4968 | 0.0153 | 0.0206 | 0.0220 | 0.0193 | 1.52 |
| Eu a | 0.9233 | 0.2511 | 0.5852 | 0.0155 | 0.0222 | 0.0239 | 0.0205 | 1.62 |
| Hg a | 0.4186 | 0.7512 | 0.0784 | 0.0175 | 0.0235 | 0.0261 | 0.0224 | 1.77 |
| Hg a | 0.5868 | 0.2481 | 0.9209 | 0.0190 | 0.0226 | 0.0280 | 0.0232 | 1.83 |
| Hg a | 0.0044 | 0.0041 | 0.0019 | 0.0178 | 0.0222 | 0.0251 | 0.0217 | 1.71 |
| Hg a | 0.1751 | 0.4949 | 0.8418 | 0.0219 | 0.0263 | 0.0279 | 0.0254 | 2.00 |
| Pb a | 0.3428 | 0.0074 | 0.6681 | 0.0161 | 0.0240 | 0.0256 | 0.0219 | 1.73 |
| Pb a | 0.7505 | 0.7509 | 0.7548 | 0.0168 | 0.0222 | 0.0256 | 0.0215 | 1.70 |

| T (K) | Mean U of Cl | Mean U of Ca | Mean U of Sr | Mean U of Cs | Mean U of Eu | Mean U of Hg | Mean U of Pb |
| --- | --- | --- | --- | --- | --- | --- | --- |
| 0 | 0.0058 | 0.0027 | 0.0021 | 0.0035 | 0.0018 | 0.0018 | 0.0016 |
| 100 | 0.0184 | 0.0064 | 0.0064 | 0.0165 | 0.0069 | 0.0079 | 0.0074 |
| 200 | 0.0352 | 0.0115 | 0.0121 | 0.0325 | 0.0133 | 0.0155 | 0.0145 |
| 300 | 0.0523 | 0.0168 | 0.0179 | 0.0486 | 0.0199 | 0.0232 | 0.0217 |
| 400 | 0.0695 | 0.0222 | 0.0238 | 0.0647 | 0.0265 | 0.0308 | 0.0289 |
| 600 | 0.1040 | 0.0331 | 0.0356 | 0.0970 | 0.0397 | 0.0462 | 0.0433 |
| 900 | 0.1558 | 0.0495 | 0.0534 | 0.1454 | 0.0594 | 0.0693 | 0.0650 |

#### The strongest X-ray line, worked through

For −2 1 1, d = 3.8667 Å, so 2θ = 22.98° and sin θ/λ = 0.1293 per Å. Each element's sum is over its atoms in the calculated cell of 60, and holds their phases and thermal factors.

| Element | f (electrons) | Sum, real part | Imaginary part |
| --- | --- | --- | --- |
| Cl | 14.29 | −7.849 | 0.018 |
| Ca | 16.36 | 1.953 | −0.061 |
| Sr | 33.08 | 1.948 | −0.017 |
| Cs | 48.68 | 11.216 | −0.488 |
| Eu | 56.57 | 1.939 | −0.096 |
| Hg | 73.87 | 3.874 | −0.173 |
| Pb | 75.35 | 1.932 | −0.033 |

Adding f times each sum gives |F| = 1072.7 electrons. The line's strength is |F|² times the number of equivalent reflections, 2, times the Lorentz and polarisation factor (1 + cos²2θ)/(sin²θ·cos θ) = 47.5. Neutrons have the same form without the factor 1 + cos²2θ.

#### Lines

From 2θ = 3.1° to 70°, 250 distinct reflections reach 1% of the strongest for X-rays or for neutrons. These are the 150 strongest. Reflections that overlap are listed apart.

| h k l | d (Å) | 2θ (°) | Equivalents | X-ray F (electrons) | X-ray strength (strongest = 100) | Neutron F (fm) | Neutron strength (strongest = 100) |
| --- | --- | --- | --- | --- | --- | --- | --- |
| 0 0 1 | 20.0597 | 4.40 | 2 | 192.8 | 92.0 | 28.3 | 20.0 |
| 0 1 1 | 10.0423 | 8.80 | 2 | 66.8 | 2.8 | 12.1 | 0.9 |
| 0 0 2 | 10.0298 | 8.81 | 2 | 70.0 | 3.0 | 12.8 | 1.0 |
| 0 1 2 | 7.3428 | 12.04 | 2 | 192.2 | 12.1 | 21.9 | 1.6 |
| 1 −2 0 | 5.7319 | 15.45 | 2 | 176.0 | 6.1 | 28.4 | 1.7 |
| 1 1 −1 | 5.7137 | 15.50 | 2 | 179.3 | 6.3 | 28.7 | 1.7 |
| 0 1 3 | 5.5772 | 15.88 | 2 | 274.8 | 14.1 | 150.6 | 44.2 |
| 1 −2 1 | 5.4536 | 16.24 | 2 | 224.6 | 9.0 | 129.4 | 31.2 |
| 1 1 −2 | 5.4345 | 16.30 | 2 | 223.8 | 8.9 | 128.9 | 30.7 |
| 1 −2 2 | 4.8924 | 18.12 | 2 | 153.4 | 3.3 | 30.2 | 1.4 |
| 1 1 −3 | 4.8762 | 18.18 | 2 | 148.9 | 3.1 | 30.0 | 1.3 |
| 1 −1 3 | 4.6341 | 19.14 | 2 | 180.1 | 4.1 | 18.1 | 0.4 |
| 1 0 −4 | 4.6238 | 19.18 | 2 | 179.6 | 4.1 | 17.0 | 0.4 |
| 0 1 4 | 4.4403 | 19.98 | 2 | 158.6 | 2.9 | 20.5 | 0.5 |
| −1 3 1 | 4.1604 | 21.34 | 2 | 177.9 | 3.2 | 28.5 | 0.9 |
| 1 2 0 | 4.1509 | 21.39 | 2 | 174.9 | 3.1 | 27.8 | 0.8 |
| −1 3 2 | 3.9012 | 22.78 | 2 | 986.4 | 86.2 | 38.4 | 1.4 |
| 1 −1 4 | 3.8973 | 22.80 | 2 | 952.4 | 80.2 | 28.9 | 0.8 |
| 1 2 1 | 3.8946 | 22.81 | 2 | 987.2 | 86.0 | 38.9 | 1.5 |
| 1 0 −5 | 3.8899 | 22.84 | 2 | 954.5 | 80.2 | 30.1 | 0.9 |
| −2 1 1 | 3.8667 | 22.98 | 2 | 1072.7 | 100.0 | 90.0 | 7.7 |
| 0 3 −3 | 3.8326 | 23.19 | 2 | 1052.6 | 94.5 | 87.3 | 7.1 |
| 0 2 −5 | 3.6420 | 24.42 | 2 | 201.7 | 3.1 | 21.0 | 0.4 |
| −1 3 3 | 3.5667 | 24.94 | 2 | 223.0 | 3.6 | 32.9 | 0.9 |
| 1 2 2 | 3.5627 | 24.97 | 2 | 224.4 | 3.7 | 34.2 | 0.9 |
| 0 3 −4 | 3.4932 | 25.48 | 2 | 200.3 | 2.8 | 25.8 | 0.5 |
| 1 −1 5 | 3.3318 | 26.73 | 2 | 312.7 | 6.2 | 57.5 | 2.3 |
| 1 0 −6 | 3.3264 | 26.78 | 2 | 313.7 | 6.2 | 57.2 | 2.3 |
| −2 3 1 | 3.3028 | 26.97 | 2 | 141.1 | 1.2 | 93.6 | 6.1 |
| 2 −2 2 | 3.3017 | 26.98 | 2 | 91.5 | 0.5 | 68.5 | 3.3 |
| 2 1 −1 | 3.2945 | 27.04 | 2 | 137.2 | 1.2 | 91.1 | 5.7 |
| 2 0 −4 | 3.2929 | 27.06 | 2 | 88.0 | 0.5 | 65.5 | 3.0 |
| 2 1 −2 | 3.2914 | 27.07 | 2 | 132.9 | 1.1 | 58.3 | 2.3 |
| 1 −4 1 | 3.2874 | 27.10 | 2 | 101.9 | 0.6 | 70.8 | 3.5 |
| 1 −3 4 | 3.2849 | 27.12 | 2 | 119.4 | 0.9 | 88.9 | 5.4 |
| 1 3 −2 | 3.2792 | 27.17 | 2 | 106.1 | 0.7 | 72.6 | 3.6 |
| 1 2 −5 | 3.2764 | 27.20 | 2 | 127.2 | 1.0 | 91.9 | 5.8 |
| 0 2 5 | 3.1797 | 28.04 | 2 | 297.7 | 5.1 | 53.2 | 1.8 |
| 2 0 2 | 3.1779 | 28.06 | 2 | 261.0 | 3.9 | 224.3 | 32.5 |
| −2 2 4 | 3.1775 | 28.06 | 2 | 262.8 | 3.9 | 225.6 | 32.8 |
| 0 4 0 | 3.1610 | 28.21 | 2 | 278.6 | 4.4 | 232.2 | 34.4 |
| 0 2 −6 | 3.1563 | 28.25 | 2 | 226.3 | 2.9 | 215.8 | 29.6 |
| 0 2 6 | 2.7886 | 32.07 | 2 | 1382.3 | 81.9 | 446.5 | 100.0 |
| 2 −4 2 | 2.7268 | 32.82 | 2 | 1349.6 | 74.3 | 396.4 | 75.5 |
| 2 2 −4 | 2.7173 | 32.94 | 2 | 1348.8 | 73.6 | 395.4 | 74.6 |
| 2 −4 3 | 2.5966 | 34.51 | 2 | 258.1 | 2.4 | 80.6 | 2.8 |
| 2 2 −5 | 2.5876 | 34.64 | 2 | 268.8 | 2.6 | 84.9 | 3.1 |
| 0 1 −8 | 2.5327 | 35.41 | 2 | 281.2 | 2.7 | 40.0 | 0.7 |
| 2 −1 5 | 2.5311 | 35.44 | 2 | 106.4 | 0.4 | 78.1 | 2.5 |
| −2 1 7 | 2.5269 | 35.50 | 2 | 105.1 | 0.4 | 80.0 | 2.7 |
| 1 −2 7 | 2.5229 | 35.56 | 2 | 102.8 | 0.4 | 82.4 | 2.8 |
| 1 1 −8 | 2.5189 | 35.61 | 2 | 100.7 | 0.3 | 79.9 | 2.6 |
| −1 4 5 | 2.4839 | 36.13 | 2 | 269.7 | 2.4 | 138.6 | 7.7 |
| 1 3 4 | 2.4823 | 36.16 | 2 | 269.2 | 2.4 | 139.1 | 7.8 |
| 1 0 7 | 2.4818 | 36.16 | 2 | 287.0 | 2.7 | 130.6 | 6.9 |
| −1 1 8 | 2.4798 | 36.19 | 2 | 290.2 | 2.8 | 132.4 | 7.0 |
| 0 2 7 | 2.4750 | 36.27 | 2 | 360.9 | 4.3 | 85.1 | 2.9 |
| −2 5 1 | 2.4507 | 36.64 | 2 | 187.6 | 1.1 | 100.1 | 3.9 |
| 2 −3 5 | 2.4487 | 36.67 | 2 | 209.3 | 1.4 | 94.9 | 3.5 |
| 3 −3 0 | 2.4459 | 36.71 | 2 | 278.8 | 2.5 | 177.3 | 12.3 |
| 2 3 −1 | 2.4439 | 36.74 | 2 | 186.0 | 1.1 | 99.9 | 3.9 |
| 2 1 −7 | 2.4416 | 36.78 | 2 | 214.3 | 1.5 | 97.6 | 3.7 |
| 3 0 −3 | 2.4407 | 36.79 | 2 | 276.3 | 2.4 | 175.5 | 12.0 |
| 1 −5 4 | 2.4286 | 36.98 | 2 | 291.9 | 2.7 | 177.2 | 12.1 |
| 1 4 −5 | 2.4235 | 37.07 | 2 | 292.2 | 2.7 | 178.1 | 12.2 |
| 2 1 5 | 2.2619 | 39.82 | 2 | 834.9 | 18.6 | 94.6 | 3.0 |
| −2 3 7 | 2.2616 | 39.83 | 2 | 834.4 | 18.6 | 93.1 | 2.9 |
| 0 5 3 | 2.2566 | 39.92 | 2 | 842.9 | 18.8 | 85.5 | 2.5 |
| 0 1 −9 | 2.2532 | 39.98 | 2 | 800.2 | 16.9 | 98.3 | 3.2 |
| −3 4 3 | 2.2403 | 40.22 | 2 | 883.1 | 20.3 | 101.1 | 3.4 |
| 3 −2 3 | 2.2397 | 40.23 | 2 | 877.8 | 20.1 | 110.7 | 4.1 |
| 3 1 0 | 2.2365 | 40.29 | 2 | 881.9 | 20.2 | 100.7 | 3.3 |
| −3 1 6 | 2.2355 | 40.31 | 2 | 880.5 | 20.1 | 111.3 | 4.1 |
| 1 −6 1 | 2.2278 | 40.46 | 2 | 876.3 | 19.8 | 103.8 | 3.5 |
| 1 −4 7 | 2.2255 | 40.50 | 2 | 826.7 | 17.6 | 99.1 | 3.2 |
| 1 5 −2 | 2.2240 | 40.53 | 2 | 880.4 | 19.9 | 106.9 | 3.7 |
| 1 3 −8 | 2.2215 | 40.58 | 2 | 830.7 | 17.7 | 101.6 | 3.4 |
| −2 6 4 | 1.9506 | 46.52 | 2 | 1071.2 | 21.6 | 357.3 | 32.8 |
| 2 −2 8 | 1.9486 | 46.57 | 2 | 991.2 | 18.4 | 333.0 | 28.4 |
| 2 4 2 | 1.9473 | 46.60 | 2 | 1064.6 | 21.2 | 352.6 | 31.8 |
| 2 0 −10 | 1.9449 | 46.66 | 2 | 993.3 | 18.4 | 333.8 | 28.5 |
| −4 2 2 | 1.9333 | 46.96 | 2 | 1027.0 | 19.4 | 294.8 | 22.0 |
| −4 2 3 | 1.9241 | 47.20 | 2 | 189.4 | 0.7 | 97.5 | 2.4 |
| 0 6 −6 | 1.9163 | 47.40 | 2 | 974.3 | 17.1 | 286.5 | 20.4 |
| 0 3 9 | 1.8591 | 48.96 | 2 | 284.7 | 1.4 | 106.8 | 2.7 |
| 4 −3 1 | 1.8501 | 49.21 | 2 | 120.5 | 0.2 | 105.3 | 2.6 |
| −4 1 5 | 1.8471 | 49.30 | 2 | 116.3 | 0.2 | 104.3 | 2.5 |
| −3 5 6 | 1.8392 | 49.52 | 2 | 279.8 | 1.3 | 159.5 | 5.9 |
| 3 −1 6 | 1.8385 | 49.54 | 2 | 325.0 | 1.7 | 182.7 | 7.7 |
| 3 2 3 | 1.8372 | 49.58 | 2 | 274.3 | 1.2 | 155.5 | 5.6 |
| −3 2 9 | 1.8360 | 49.61 | 2 | 326.2 | 1.7 | 182.1 | 7.6 |
| 0 6 −7 | 1.8332 | 49.69 | 2 | 302.8 | 1.5 | 131.9 | 4.0 |
| −1 7 2 | 1.8327 | 49.71 | 2 | 270.2 | 1.2 | 163.8 | 6.2 |
| 1 6 1 | 1.8306 | 49.77 | 2 | 271.1 | 1.2 | 164.2 | 6.2 |
| 1 −3 10 | 1.8301 | 49.78 | 2 | 347.9 | 2.0 | 177.0 | 7.2 |
| 1 2 −11 | 1.8279 | 49.85 | 2 | 348.2 | 1.9 | 177.3 | 7.2 |
| 2 −2 9 | 1.7979 | 50.74 | 2 | 359.3 | 2.0 | 115.2 | 2.9 |
| 2 0 −11 | 1.7948 | 50.83 | 2 | 372.2 | 2.1 | 119.1 | 3.1 |
| −1 5 8 | 1.7602 | 51.90 | 2 | 604.2 | 5.4 | 24.7 | 0.1 |
| 1 4 7 | 1.7597 | 51.92 | 2 | 606.1 | 5.4 | 26.2 | 0.1 |
| 1 1 10 | 1.7591 | 51.94 | 2 | 550.4 | 4.4 | 11.2 | 0.0 |
| −1 2 11 | 1.7583 | 51.96 | 2 | 554.3 | 4.5 | 13.2 | 0.0 |
| 3 −7 0 | 1.7289 | 52.92 | 2 | 616.4 | 5.3 | 20.4 | 0.1 |
| 4 −5 1 | 1.7286 | 52.93 | 2 | 758.3 | 8.1 | 117.4 | 2.9 |
| 3 −5 6 | 1.7279 | 52.95 | 2 | 570.1 | 4.6 | 28.8 | 0.2 |
| 4 1 −5 | 1.7237 | 53.09 | 2 | 761.3 | 8.1 | 118.2 | 2.9 |
| 3 4 −3 | 1.7235 | 53.09 | 2 | 620.9 | 5.4 | 15.9 | 0.1 |
| 3 2 −9 | 1.7223 | 53.14 | 2 | 574.9 | 4.6 | 27.5 | 0.2 |
| 2 −7 5 | 1.7194 | 53.23 | 2 | 727.1 | 7.3 | 114.5 | 2.7 |
| 2 5 −7 | 1.7146 | 53.39 | 2 | 724.7 | 7.2 | 110.6 | 2.5 |
| 2 2 8 | 1.6756 | 54.74 | 2 | 57.8 | 0.0 | 144.9 | 4.1 |
| −2 4 10 | 1.6754 | 54.75 | 2 | 54.4 | 0.0 | 148.1 | 4.3 |
| 0 6 6 | 1.6737 | 54.80 | 2 | 54.4 | 0.0 | 162.5 | 5.2 |
| 0 0 12 | 1.6716 | 54.88 | 2 | 84.4 | 0.1 | 128.7 | 3.2 |
| 4 0 4 | 1.5890 | 58.00 | 2 | 813.7 | 7.5 | 257.5 | 11.9 |
| −4 4 8 | 1.5887 | 58.01 | 2 | 820.0 | 7.7 | 261.3 | 12.2 |
| 0 8 0 | 1.5805 | 58.34 | 2 | 838.8 | 7.9 | 273.6 | 13.3 |
| 0 4 −12 | 1.5782 | 58.43 | 2 | 717.5 | 5.8 | 230.1 | 9.4 |
| −3 6 9 | 1.4803 | 62.71 | 2 | 552.5 | 2.9 | 57.8 | 0.5 |
| 3 0 9 | 1.4798 | 62.74 | 2 | 541.6 | 2.8 | 77.1 | 0.9 |
| 3 3 6 | 1.4794 | 62.76 | 2 | 548.9 | 2.9 | 56.2 | 0.5 |
| −3 3 12 | 1.4785 | 62.80 | 2 | 542.7 | 2.8 | 77.0 | 0.9 |
| −1 8 5 | 1.4772 | 62.86 | 2 | 575.9 | 3.2 | 69.0 | 0.8 |
| 1 7 4 | 1.4762 | 62.91 | 2 | 577.9 | 3.2 | 71.9 | 0.8 |
| 0 4 −13 | 1.4761 | 62.91 | 2 | 356.2 | 1.2 | 148.4 | 3.5 |
| 1 −2 13 | 1.4752 | 62.96 | 2 | 488.0 | 2.3 | 59.4 | 0.6 |
| 1 1 −14 | 1.4740 | 63.01 | 2 | 488.2 | 2.3 | 59.5 | 0.6 |
| −4 7 5 | 1.4696 | 63.22 | 2 | 642.9 | 3.9 | 115.5 | 2.1 |
| 4 −3 7 | 1.4688 | 63.26 | 2 | 593.4 | 3.3 | 105.3 | 1.7 |
| 4 3 1 | 1.4668 | 63.36 | 2 | 644.0 | 3.9 | 117.7 | 2.2 |
| −4 1 11 | 1.4657 | 63.41 | 2 | 596.4 | 3.3 | 106.0 | 1.8 |
| −2 9 1 | 1.4644 | 63.47 | 2 | 629.9 | 3.7 | 106.4 | 1.8 |
| −5 5 4 | 1.4640 | 63.49 | 2 | 595.8 | 3.3 | 49.0 | 0.4 |
| 5 −3 2 | 1.4639 | 63.50 | 2 | 575.7 | 3.1 | 40.1 | 0.3 |
| 2 −5 11 | 1.4627 | 63.56 | 2 | 562.3 | 2.9 | 111.2 | 1.9 |
| 5 0 −1 | 1.4623 | 63.58 | 2 | 594.8 | 3.3 | 48.7 | 0.4 |
| −5 2 7 | 1.4619 | 63.59 | 2 | 578.1 | 3.1 | 39.6 | 0.2 |
| 2 7 −1 | 1.4616 | 63.61 | 2 | 627.5 | 3.7 | 103.8 | 1.7 |
| 2 3 −13 | 1.4596 | 63.70 | 2 | 560.2 | 2.9 | 108.2 | 1.8 |
| 1 −9 4 | 1.4534 | 64.01 | 2 | 557.4 | 2.8 | 39.2 | 0.2 |
| 1 −7 10 | 1.4523 | 64.07 | 2 | 507.6 | 2.4 | 32.7 | 0.2 |
| 1 8 −5 | 1.4516 | 64.10 | 2 | 558.0 | 2.8 | 38.5 | 0.2 |
| 1 6 −11 | 1.4504 | 64.16 | 2 | 508.9 | 2.4 | 34.4 | 0.2 |
| 0 4 12 | 1.3943 | 67.07 | 2 | 673.6 | 3.8 | 295.5 | 12.6 |
| 4 −8 4 | 1.3634 | 68.80 | 2 | 713.7 | 4.0 | 256.0 | 9.1 |
| 4 4 −8 | 1.3586 | 69.08 | 2 | 716.0 | 4.0 | 255.3 | 9.1 |
| −1 6 11 | 1.3512 | 69.51 | 2 | 311.8 | 0.7 | 141.0 | 2.7 |
| 1 5 10 | 1.3510 | 69.53 | 2 | 311.8 | 0.7 | 142.6 | 2.8 |
| 1 2 13 | 1.3505 | 69.55 | 2 | 326.1 | 0.8 | 131.1 | 2.4 |
| −1 3 14 | 1.3502 | 69.57 | 2 | 331.8 | 0.8 | 135.7 | 2.5 |

### Ordering F2-392

DFT's static cell, in P1, has a = 7.560, b = 13.299 and c = 20.609 Å, with α = 95.0°, β = 100.5° and γ = 106.4°. The thermal strain comes from the learned potential's phonons in twelve strained cells. To first order it is the elastic compliance times Σ E·γ/V, where E is a mode's energy with its zero-point part, γ its Grüneisen tensor and V the volume. At 300 K that gives 2.60%, 0.92% and −0.12% along a, b and c. The cell then has a = 7.757, b = 13.421 and c = 20.584 Å, with α = 94.9°, β = 100.9° and γ = 106.6°, which is 3.1% larger in volume. The fractional coordinates are left as DFT's.

#### Thermal motion

An atom of mass m has U = Σ E·e·e*/(m·ω²), averaged over the mesh's wave vectors and summed over the branches, where E is a mode's energy with its zero-point part and e the atom's part of its eigenvector. These come from the learned potential's harmonic phonons, on a mesh of 12×6×4. A finite mesh misses a little of the longest waves' motion. At 300 K the distinct sites have the following, in Å², with B = 8π²U for the mean.

| Element and Wyckoff letter | x | y | z | Least U | Middle | Greatest | Mean U | B |
| --- | --- | --- | --- | --- | --- | --- | --- | --- |
| Cl a | 0.0404 | 0.3711 | 0.7070 | 0.0131 | 0.0750 | 0.1120 | 0.0667 | 5.27 |
| Cl a | 0.2444 | 0.3615 | 0.5460 | 0.0169 | 0.0626 | 0.0896 | 0.0564 | 4.45 |
| Cl a | 0.7526 | 0.3947 | 0.5324 | 0.0156 | 0.0622 | 0.1000 | 0.0593 | 4.68 |
| Cl a | 0.5794 | 0.1444 | 0.6133 | 0.0164 | 0.0555 | 0.0635 | 0.0451 | 3.56 |
| Cl a | 0.2966 | 0.6298 | 0.9604 | 0.0148 | 0.0766 | 0.0840 | 0.0585 | 4.62 |
| Cl a | 0.0817 | 0.1005 | 0.6302 | 0.0155 | 0.0553 | 0.0667 | 0.0458 | 3.62 |
| Cl a | 0.2081 | 0.8747 | 0.5384 | 0.0207 | 0.0399 | 0.0513 | 0.0373 | 2.94 |
| Cl a | 0.9528 | 0.3387 | 0.8892 | 0.0192 | 0.0433 | 0.0502 | 0.0376 | 2.97 |
| Cl a | 0.4667 | 0.4146 | 0.8658 | 0.0193 | 0.0487 | 0.0630 | 0.0437 | 3.45 |
| Cl a | 0.2721 | 0.1320 | 0.9610 | 0.0200 | 0.0556 | 0.0904 | 0.0554 | 4.37 |
| Cl a | 0.4644 | 0.1237 | 0.7849 | 0.0182 | 0.0586 | 0.0947 | 0.0571 | 4.51 |
| Cl a | 0.7674 | 0.1015 | 0.9651 | 0.0184 | 0.0489 | 0.0572 | 0.0415 | 3.28 |
| Cl a | 0.8758 | 0.8736 | 0.8787 | 0.0163 | 0.0623 | 0.0650 | 0.0478 | 3.78 |
| Cl a | 0.0953 | 0.8555 | 0.7165 | 0.0172 | 0.0443 | 0.0607 | 0.0407 | 3.22 |
| Cl a | 0.6113 | 0.9066 | 0.6920 | 0.0162 | 0.0492 | 0.0550 | 0.0401 | 3.17 |
| Cl a | 0.3831 | 0.6673 | 0.7747 | 0.0179 | 0.0472 | 0.0714 | 0.0455 | 3.59 |
| Cl a | 0.6302 | 0.6209 | 0.6213 | 0.0145 | 0.0607 | 0.0725 | 0.0492 | 3.89 |
| Cl a | 0.8647 | 0.5875 | 0.8061 | 0.0185 | 0.0495 | 0.0625 | 0.0435 | 3.43 |
| Cl a | 0.5528 | 0.8793 | 0.2107 | 0.0146 | 0.0857 | 0.0996 | 0.0666 | 5.26 |
| Cl a | 0.7112 | 0.8700 | 0.0475 | 0.0198 | 0.0537 | 0.0634 | 0.0456 | 3.60 |
| Cl a | 0.2112 | 0.8840 | 0.0451 | 0.0200 | 0.0458 | 0.0678 | 0.0446 | 3.52 |
| Cl a | 0.1365 | 0.6359 | 0.1272 | 0.0196 | 0.0542 | 0.0673 | 0.0470 | 3.71 |
| Cl a | 0.7911 | 0.1232 | 0.4585 | 0.0132 | 0.0779 | 0.2525 | 0.1145 | 9.04 |
| Cl a | 0.6307 | 0.6224 | 0.1305 | 0.0202 | 0.0424 | 0.0702 | 0.0443 | 3.50 |
| Cl a | 0.7257 | 0.3791 | 0.0436 | 0.0185 | 0.0566 | 0.0826 | 0.0526 | 4.15 |
| Cl a | 0.4156 | 0.8513 | 0.3859 | 0.0225 | 0.0525 | 0.0993 | 0.0581 | 4.59 |
| Cl a | 0.9337 | 0.8983 | 0.3704 | 0.0217 | 0.0559 | 0.0751 | 0.0509 | 4.02 |
| Cl a | 0.7771 | 0.6420 | 0.4514 | 0.0198 | 0.0458 | 0.0558 | 0.0405 | 3.20 |
| Cl a | 0.9727 | 0.6389 | 0.2964 | 0.0292 | 0.0473 | 0.0632 | 0.0466 | 3.68 |
| Cl a | 0.2670 | 0.6150 | 0.4638 | 0.0177 | 0.0519 | 0.0562 | 0.0419 | 3.31 |
| Cl a | 0.3849 | 0.3805 | 0.3798 | 0.0161 | 0.0639 | 0.1507 | 0.0769 | 6.07 |
| Cl a | 0.5740 | 0.3712 | 0.2108 | 0.0215 | 0.0624 | 0.0798 | 0.0546 | 4.31 |
| Cl a | 0.0770 | 0.4044 | 0.2088 | 0.0186 | 0.0475 | 0.0680 | 0.0447 | 3.53 |
| Cl a | 0.8944 | 0.1617 | 0.2855 | 0.0213 | 0.0517 | 0.0645 | 0.0458 | 3.62 |
| Cl a | 0.1148 | 0.1260 | 0.1259 | 0.0183 | 0.0612 | 0.1212 | 0.0669 | 5.28 |
| Cl a | 0.3729 | 0.0853 | 0.3018 | 0.0193 | 0.0513 | 0.0782 | 0.0496 | 3.92 |
| Sr a | 0.1708 | 0.5055 | 0.8340 | 0.0140 | 0.0214 | 0.0221 | 0.0191 | 1.51 |
| Sr a | 0.7478 | 0.7497 | 0.7503 | 0.0154 | 0.0192 | 0.0209 | 0.0185 | 1.46 |
| Eu a | 0.9181 | 0.2488 | 0.5831 | 0.0136 | 0.0183 | 0.0198 | 0.0172 | 1.36 |
| Ca a | 0.3381 | 0.9960 | 0.6646 | 0.0168 | 0.0173 | 0.0189 | 0.0177 | 1.40 |
| Cs a | 0.7166 | 0.8674 | 0.5375 | 0.0406 | 0.0446 | 0.0467 | 0.0439 | 3.47 |
| Cs a | 0.1210 | 0.6306 | 0.6139 | 0.0396 | 0.0421 | 0.0501 | 0.0439 | 3.47 |
| Cs a | 0.3760 | 0.8822 | 0.8893 | 0.0374 | 0.0548 | 0.0717 | 0.0546 | 4.31 |
| Cs a | 0.8112 | 0.6391 | 0.9744 | 0.0316 | 0.0399 | 0.0530 | 0.0415 | 3.28 |
| Cs a | 0.5360 | 0.3682 | 0.7044 | 0.0402 | 0.0450 | 0.0651 | 0.0501 | 3.96 |
| Cs a | 0.9743 | 0.1119 | 0.7992 | 0.0356 | 0.0425 | 0.0504 | 0.0428 | 3.38 |
| Cs a | 0.2323 | 0.3835 | 0.0523 | 0.0346 | 0.0488 | 0.0532 | 0.0455 | 3.59 |
| Cs a | 0.6114 | 0.1217 | 0.1176 | 0.0359 | 0.0459 | 0.0580 | 0.0466 | 3.68 |
| Cs a | 0.8860 | 0.4010 | 0.3707 | 0.0368 | 0.0442 | 0.0749 | 0.0519 | 4.10 |
| Cs a | 0.2882 | 0.1262 | 0.4597 | 0.0418 | 0.0480 | 0.0944 | 0.0614 | 4.85 |
| Cs a | 0.0297 | 0.8617 | 0.1993 | 0.0350 | 0.0424 | 0.0653 | 0.0476 | 3.75 |
| Cs a | 0.4690 | 0.6273 | 0.2873 | 0.0414 | 0.0458 | 0.0789 | 0.0554 | 4.37 |
| Ca a | 0.5073 | 0.5045 | 0.4989 | 0.0150 | 0.0174 | 0.0186 | 0.0170 | 1.34 |
| Hg a | 0.0893 | 0.7520 | 0.4155 | 0.0181 | 0.0211 | 0.0235 | 0.0209 | 1.65 |
| Pb a | 0.5984 | 0.2541 | 0.9174 | 0.0198 | 0.0206 | 0.0237 | 0.0214 | 1.69 |
| Hg a | 0.4204 | 0.7507 | 0.0844 | 0.0188 | 0.0205 | 0.0286 | 0.0226 | 1.79 |
| Hg a | 0.9987 | 0.9960 | 0.0031 | 0.0198 | 0.0255 | 0.0261 | 0.0238 | 1.88 |
| Hg a | 0.8452 | 0.5094 | 0.1672 | 0.0199 | 0.0272 | 0.0444 | 0.0305 | 2.41 |
| Eu a | 0.6638 | 0.9985 | 0.3327 | 0.0137 | 0.0215 | 0.0255 | 0.0202 | 1.60 |
| Pb a | 0.2470 | 0.2510 | 0.2501 | 0.0166 | 0.0226 | 0.0240 | 0.0211 | 1.66 |

| T (K) | Mean U of Cl | Mean U of Sr | Mean U of Eu | Mean U of Ca | Mean U of Cs | Mean U of Hg | Mean U of Pb |
| --- | --- | --- | --- | --- | --- | --- | --- |
| 0 | 0.0058 | 0.0021 | 0.0017 | 0.0028 | 0.0034 | 0.0018 | 0.0016 |
| 100 | 0.0182 | 0.0067 | 0.0065 | 0.0066 | 0.0165 | 0.0083 | 0.0072 |
| 200 | 0.0348 | 0.0127 | 0.0126 | 0.0118 | 0.0326 | 0.0164 | 0.0142 |
| 300 | 0.0517 | 0.0188 | 0.0187 | 0.0174 | 0.0488 | 0.0245 | 0.0212 |
| 400 | 0.0688 | 0.0250 | 0.0249 | 0.0229 | 0.0650 | 0.0326 | 0.0283 |
| 600 | 0.1029 | 0.0374 | 0.0373 | 0.0342 | 0.0974 | 0.0488 | 0.0424 |
| 900 | 0.1542 | 0.0561 | 0.0559 | 0.0512 | 0.1461 | 0.0732 | 0.0635 |

#### The strongest X-ray line, worked through

For −2 1 1, d = 3.8785 Å, so 2θ = 22.91° and sin θ/λ = 0.1289 per Å. Each element's sum is over its atoms in the calculated cell of 60, and holds their phases and thermal factors.

| Element | f (electrons) | Sum, real part | Imaginary part |
| --- | --- | --- | --- |
| Cl | 14.30 | −7.566 | 0.039 |
| Sr | 33.09 | 1.945 | 0.014 |
| Eu | 56.60 | 1.942 | −0.004 |
| Ca | 16.37 | 1.947 | −0.165 |
| Cs | 48.71 | 11.227 | −0.452 |
| Hg | 73.91 | 3.881 | −0.175 |
| Pb | 75.38 | 1.926 | −0.109 |

Adding f times each sum gives |F| = 1077.7 electrons. The line's strength is |F|² times the number of equivalent reflections, 2, times the Lorentz and polarisation factor (1 + cos²2θ)/(sin²θ·cos θ) = 47.8. Neutrons have the same form without the factor 1 + cos²2θ.

#### Lines

From 2θ = 3.1° to 70°, 215 distinct reflections reach 1% of the strongest for X-rays or for neutrons. These are the 150 strongest. Reflections that overlap are listed apart.

| h k l | d (Å) | 2θ (°) | Equivalents | X-ray F (electrons) | X-ray strength (strongest = 100) | Neutron F (fm) | Neutron strength (strongest = 100) |
| --- | --- | --- | --- | --- | --- | --- | --- |
| 0 0 1 | 19.9842 | 4.42 | 2 | 178.0 | 76.6 | 22.0 | 11.5 |
| 0 1 −1 | 11.5356 | 7.66 | 2 | 51.8 | 2.2 | 9.2 | 0.7 |
| 0 1 1 | 10.0697 | 8.77 | 2 | 67.3 | 2.8 | 12.8 | 1.0 |
| 0 0 2 | 9.9921 | 8.84 | 2 | 65.1 | 2.5 | 13.4 | 1.1 |
| 0 1 2 | 7.3427 | 12.04 | 2 | 178.6 | 10.3 | 20.5 | 1.4 |
| 1 0 1 | 6.3667 | 13.90 | 2 | 114.9 | 3.2 | 5.2 | 0.1 |
| −1 1 2 | 6.3643 | 13.90 | 2 | 116.9 | 3.3 | 5.5 | 0.1 |
| 0 2 0 | 6.3580 | 13.92 | 2 | 108.0 | 2.8 | 3.3 | 0.0 |
| 0 1 −3 | 6.2995 | 14.05 | 2 | 113.7 | 3.0 | 4.3 | 0.0 |
| 1 1 −1 | 5.7552 | 15.38 | 2 | 172.7 | 5.8 | 24.1 | 1.2 |
| 1 −2 0 | 5.7383 | 15.43 | 2 | 160.7 | 5.0 | 20.8 | 0.9 |
| 0 1 3 | 5.5693 | 15.90 | 2 | 264.4 | 12.8 | 150.6 | 42.3 |
| 1 1 −2 | 5.4696 | 16.19 | 2 | 225.0 | 8.9 | 129.1 | 30.0 |
| 1 −2 1 | 5.4531 | 16.24 | 2 | 228.2 | 9.1 | 129.7 | 30.1 |
| 1 −2 2 | 4.8855 | 18.14 | 2 | 129.6 | 2.3 | 24.6 | 0.9 |
| −1 3 1 | 4.1704 | 21.29 | 2 | 156.5 | 2.5 | 24.8 | 0.6 |
| 1 2 1 | 3.9167 | 22.68 | 2 | 987.2 | 85.7 | 35.7 | 1.2 |
| −1 3 2 | 3.9095 | 22.73 | 2 | 984.3 | 84.8 | 35.8 | 1.2 |
| 1 0 −5 | 3.8882 | 22.85 | 2 | 979.3 | 83.0 | 35.2 | 1.1 |
| 1 −1 4 | 3.8833 | 22.88 | 2 | 977.5 | 82.5 | 33.7 | 1.0 |
| −2 1 1 | 3.8785 | 22.91 | 2 | 1077.7 | 100.0 | 92.8 | 7.9 |
| 0 3 −3 | 3.8452 | 23.11 | 2 | 1046.4 | 92.6 | 84.7 | 6.4 |
| 0 2 −5 | 3.6369 | 24.46 | 2 | 198.2 | 3.0 | 20.5 | 0.3 |
| 1 2 2 | 3.5772 | 24.87 | 2 | 188.2 | 2.6 | 28.8 | 0.6 |
| −1 3 3 | 3.5722 | 24.91 | 2 | 176.8 | 2.3 | 25.4 | 0.5 |
| 0 3 −4 | 3.4998 | 25.43 | 2 | 196.7 | 2.7 | 22.8 | 0.4 |
| 1 0 −6 | 3.3225 | 26.81 | 2 | 234.2 | 3.4 | 35.2 | 0.8 |
| 1 −1 5 | 3.3190 | 26.84 | 2 | 250.1 | 3.9 | 40.4 | 1.1 |
| 2 1 −1 | 3.3151 | 26.87 | 2 | 248.3 | 3.8 | 106.1 | 7.6 |
| −2 3 1 | 3.3070 | 26.94 | 2 | 15.2 | 0.0 | 73.5 | 3.6 |
| 2 0 −4 | 3.3060 | 26.95 | 2 | 246.9 | 3.7 | 103.7 | 7.2 |
| 1 3 −2 | 3.3034 | 26.97 | 2 | 17.2 | 0.0 | 82.5 | 4.6 |
| 2 −2 2 | 3.2994 | 27.00 | 2 | 20.4 | 0.0 | 81.2 | 4.4 |
| 1 −4 1 | 3.2958 | 27.03 | 2 | 264.4 | 4.3 | 113.8 | 8.6 |
| 1 2 −5 | 3.2866 | 27.11 | 2 | 21.0 | 0.0 | 85.0 | 4.8 |
| 1 −3 4 | 3.2797 | 27.17 | 2 | 244.9 | 3.6 | 104.5 | 7.2 |
| 2 0 2 | 3.1833 | 28.01 | 2 | 275.5 | 4.3 | 228.5 | 32.5 |
| −2 2 4 | 3.1821 | 28.02 | 2 | 272.8 | 4.2 | 228.4 | 32.4 |
| 0 4 0 | 3.1790 | 28.05 | 2 | 256.3 | 3.7 | 223.6 | 31.0 |
| 0 2 −6 | 3.1497 | 28.31 | 2 | 243.6 | 3.3 | 222.0 | 30.0 |
| 0 2 6 | 2.7846 | 32.12 | 2 | 1431.8 | 86.2 | 456.3 | 100.0 |
| 2 2 −4 | 2.7348 | 32.72 | 2 | 1346.9 | 73.3 | 393.1 | 71.7 |
| 2 −4 2 | 2.7265 | 32.82 | 2 | 1345.9 | 72.7 | 395.5 | 72.2 |
| 2 2 2 | 2.5402 | 35.31 | 2 | 233.4 | 1.9 | 105.7 | 4.5 |
| 1 4 1 | 2.5385 | 35.33 | 2 | 14.3 | 0.0 | 78.3 | 2.5 |
| −1 5 2 | 2.5348 | 35.38 | 2 | 219.3 | 1.6 | 102.4 | 4.2 |
| −2 1 7 | 2.5280 | 35.48 | 2 | 215.6 | 1.6 | 95.1 | 3.6 |
| 1 −2 7 | 2.5130 | 35.70 | 2 | 222.2 | 1.6 | 103.2 | 4.2 |
| 1 3 4 | 2.4889 | 36.06 | 2 | 240.2 | 1.9 | 130.5 | 6.6 |
| −1 4 5 | 2.4868 | 36.09 | 2 | 245.5 | 2.0 | 131.6 | 6.7 |
| −1 1 8 | 2.4742 | 36.28 | 2 | 252.9 | 2.1 | 133.1 | 6.8 |
| 1 0 7 | 2.4733 | 36.29 | 2 | 249.9 | 2.0 | 130.5 | 6.5 |
| 2 3 −1 | 2.4619 | 36.47 | 2 | 185.6 | 1.1 | 95.4 | 3.5 |
| −2 5 1 | 2.4554 | 36.57 | 2 | 198.5 | 1.2 | 98.0 | 3.6 |
| 3 0 −3 | 2.4531 | 36.60 | 2 | 273.9 | 2.4 | 174.7 | 11.5 |
| 3 −3 0 | 2.4486 | 36.67 | 2 | 296.2 | 2.8 | 188.2 | 13.3 |
| 2 1 −7 | 2.4477 | 36.69 | 2 | 196.7 | 1.2 | 96.5 | 3.5 |
| 2 −3 5 | 2.4423 | 36.77 | 2 | 204.2 | 1.3 | 98.2 | 3.6 |
| 1 4 −5 | 2.4362 | 36.87 | 2 | 312.3 | 3.0 | 185.1 | 12.8 |
| 1 −5 4 | 2.4318 | 36.93 | 2 | 302.1 | 2.8 | 172.6 | 11.1 |
| 0 5 3 | 2.2660 | 39.75 | 2 | 859.2 | 19.5 | 91.9 | 2.7 |
| 2 1 5 | 2.2624 | 39.81 | 2 | 878.3 | 20.3 | 100.3 | 3.3 |
| −2 3 7 | 2.2616 | 39.83 | 2 | 871.7 | 19.9 | 98.8 | 3.2 |
| 3 1 0 | 2.2479 | 40.08 | 2 | 888.0 | 20.4 | 99.9 | 3.2 |
| 0 1 −9 | 2.2448 | 40.14 | 2 | 843.9 | 18.4 | 92.4 | 2.7 |
| −3 4 3 | 2.2438 | 40.16 | 2 | 892.7 | 20.5 | 109.3 | 3.8 |
| −3 1 6 | 2.2420 | 40.19 | 2 | 879.3 | 19.9 | 99.0 | 3.1 |
| 1 5 −2 | 2.2398 | 40.23 | 2 | 883.7 | 20.0 | 118.1 | 4.4 |
| 3 −2 3 | 2.2392 | 40.24 | 2 | 895.2 | 20.6 | 111.4 | 3.9 |
| 1 −6 1 | 2.2362 | 40.30 | 2 | 860.4 | 18.9 | 101.5 | 3.3 |
| 1 3 −8 | 2.2242 | 40.52 | 2 | 865.0 | 18.9 | 113.2 | 4.0 |
| 1 −4 7 | 2.2211 | 40.58 | 2 | 851.1 | 18.2 | 102.3 | 3.3 |
| 2 4 2 | 1.9584 | 46.33 | 2 | 1075.0 | 21.6 | 349.8 | 30.4 |
| −2 6 4 | 1.9548 | 46.42 | 2 | 1068.4 | 21.2 | 350.9 | 30.5 |
| 2 0 −10 | 1.9441 | 46.69 | 2 | 1053.7 | 20.4 | 347.5 | 29.6 |
| 2 −2 8 | 1.9416 | 46.75 | 2 | 1057.4 | 20.5 | 350.3 | 30.0 |
| −4 2 2 | 1.9392 | 46.81 | 2 | 1033.4 | 19.5 | 298.5 | 21.7 |
| 0 6 −6 | 1.9226 | 47.24 | 2 | 961.1 | 16.5 | 277.9 | 18.6 |
| 0 3 9 | 1.8564 | 49.03 | 2 | 234.8 | 0.9 | 106.6 | 2.6 |
| 4 0 −2 | 1.8563 | 49.03 | 2 | 37.5 | 0.0 | 111.7 | 2.8 |
| −4 1 5 | 1.8546 | 49.08 | 2 | 31.9 | 0.0 | 105.8 | 2.5 |
| −4 4 2 | 1.8535 | 49.11 | 2 | 199.5 | 0.7 | 114.7 | 3.0 |
| 4 −3 1 | 1.8522 | 49.15 | 2 | 198.2 | 0.6 | 111.2 | 2.8 |
| 1 6 −5 | 1.8447 | 49.36 | 2 | 233.7 | 0.9 | 135.6 | 4.1 |
| 3 2 3 | 1.8439 | 49.38 | 2 | 267.9 | 1.2 | 165.5 | 6.1 |
| 1 6 1 | 1.8423 | 49.43 | 2 | 294.0 | 1.4 | 175.1 | 6.8 |
| 1 −7 4 | 1.8421 | 49.44 | 2 | 39.8 | 0.0 | 117.2 | 3.1 |
| −3 5 6 | 1.8413 | 49.46 | 2 | 288.5 | 1.3 | 176.5 | 6.9 |
| −1 7 2 | 1.8401 | 49.49 | 2 | 285.4 | 1.3 | 161.1 | 5.8 |
| 1 5 −8 | 1.8388 | 49.53 | 2 | 222.4 | 0.8 | 126.1 | 3.5 |
| −3 2 9 | 1.8375 | 49.57 | 2 | 279.7 | 1.3 | 167.6 | 6.2 |
| 1 −6 7 | 1.8364 | 49.60 | 2 | 41.9 | 0.0 | 123.0 | 3.3 |
| 3 −1 6 | 1.8363 | 49.60 | 2 | 295.9 | 1.4 | 181.9 | 7.3 |
| 1 2 −11 | 1.8250 | 49.93 | 2 | 311.4 | 1.5 | 174.1 | 6.6 |
| 1 −3 10 | 1.8233 | 49.98 | 2 | 310.1 | 1.5 | 169.7 | 6.3 |
| 1 4 7 | 1.7619 | 51.85 | 2 | 652.0 | 6.2 | 24.9 | 0.1 |
| −1 5 8 | 1.7610 | 51.88 | 2 | 648.3 | 6.1 | 24.3 | 0.1 |
| −1 2 11 | 1.7540 | 52.10 | 2 | 640.1 | 5.9 | 23.9 | 0.1 |
| 1 1 10 | 1.7538 | 52.11 | 2 | 636.8 | 5.8 | 19.4 | 0.1 |
| 3 4 −3 | 1.7365 | 52.67 | 2 | 600.7 | 5.0 | 30.2 | 0.2 |
| 4 1 −5 | 1.7336 | 52.76 | 2 | 779.5 | 8.5 | 134.2 | 3.6 |
| 3 −7 0 | 1.7314 | 52.83 | 2 | 596.0 | 4.9 | 27.1 | 0.1 |
| 4 −5 1 | 1.7294 | 52.90 | 2 | 764.2 | 8.1 | 124.1 | 3.1 |
| 3 2 −9 | 1.7290 | 52.91 | 2 | 589.7 | 4.8 | 29.5 | 0.2 |
| 2 5 −7 | 1.7247 | 53.06 | 2 | 727.8 | 7.3 | 115.6 | 2.6 |
| 3 −5 6 | 1.7246 | 53.06 | 2 | 587.5 | 4.7 | 30.8 | 0.2 |
| 2 −7 5 | 1.7205 | 53.19 | 2 | 725.9 | 7.2 | 117.8 | 2.7 |
| 0 6 6 | 1.6783 | 54.64 | 2 | 31.2 | 0.0 | 155.4 | 4.6 |
| 4 −2 4 | 1.6752 | 54.75 | 2 | 191.3 | 0.5 | 112.9 | 2.4 |
| 1 7 −2 | 1.6749 | 54.76 | 2 | 208.6 | 0.6 | 121.4 | 2.8 |
| 2 2 8 | 1.6748 | 54.77 | 2 | 37.2 | 0.0 | 158.5 | 4.7 |
| −2 4 10 | 1.6742 | 54.79 | 2 | 34.2 | 0.0 | 158.7 | 4.7 |
| 1 −8 1 | 1.6728 | 54.84 | 2 | 39.6 | 0.0 | 115.7 | 2.5 |
| 0 0 12 | 1.6653 | 55.10 | 2 | 11.7 | 0.0 | 152.0 | 4.3 |
| 1 4 −11 | 1.6619 | 55.23 | 2 | 207.7 | 0.5 | 122.4 | 2.8 |
| 4 0 4 | 1.5917 | 57.89 | 2 | 854.2 | 8.2 | 267.7 | 12.4 |
| −4 4 8 | 1.5911 | 57.91 | 2 | 847.1 | 8.1 | 266.8 | 12.3 |
| 0 8 0 | 1.5895 | 57.97 | 2 | 804.0 | 7.3 | 249.5 | 10.7 |
| 0 4 −12 | 1.5749 | 58.57 | 2 | 781.4 | 6.7 | 247.6 | 10.4 |
| 1 7 4 | 1.4834 | 62.57 | 2 | 608.7 | 3.5 | 88.7 | 1.2 |
| 3 3 6 | 1.4828 | 62.59 | 2 | 605.7 | 3.5 | 71.4 | 0.8 |
| −1 8 5 | 1.4822 | 62.62 | 2 | 591.4 | 3.3 | 74.3 | 0.8 |
| −3 6 9 | 1.4813 | 62.67 | 2 | 604.4 | 3.4 | 77.7 | 0.9 |
| −3 3 12 | 1.4778 | 62.83 | 2 | 592.7 | 3.3 | 70.0 | 0.7 |
| 3 0 9 | 1.4774 | 62.85 | 2 | 606.8 | 3.5 | 82.1 | 1.0 |
| 4 3 1 | 1.4749 | 62.97 | 2 | 670.2 | 4.2 | 132.0 | 2.6 |
| 2 7 −1 | 1.4722 | 63.10 | 2 | 630.1 | 3.7 | 114.3 | 2.0 |
| −4 7 5 | 1.4718 | 63.12 | 2 | 648.9 | 3.9 | 120.2 | 2.2 |
| 1 1 −14 | 1.4698 | 63.21 | 2 | 576.7 | 3.1 | 78.0 | 0.9 |
| −2 9 1 | 1.4694 | 63.23 | 2 | 624.0 | 3.6 | 115.0 | 2.0 |
| 1 −2 13 | 1.4691 | 63.25 | 2 | 574.8 | 3.1 | 76.1 | 0.9 |
| 5 0 −1 | 1.4687 | 63.26 | 2 | 597.9 | 3.3 | 44.3 | 0.3 |
| −4 1 11 | 1.4685 | 63.27 | 2 | 651.4 | 3.9 | 127.6 | 2.5 |
| −5 2 7 | 1.4670 | 63.35 | 2 | 590.0 | 3.2 | 42.4 | 0.3 |
| −5 5 4 | 1.4668 | 63.36 | 2 | 575.1 | 3.0 | 27.0 | 0.1 |
| 4 −3 7 | 1.4664 | 63.37 | 2 | 646.8 | 3.9 | 121.4 | 2.2 |
| 5 −3 2 | 1.4657 | 63.41 | 2 | 575.1 | 3.0 | 24.8 | 0.1 |
| 1 8 −5 | 1.4606 | 63.66 | 2 | 527.6 | 2.5 | 20.8 | 0.1 |
| 2 3 −13 | 1.4603 | 63.67 | 2 | 607.5 | 3.4 | 112.1 | 1.9 |
| 1 −9 4 | 1.4590 | 63.74 | 2 | 552.4 | 2.8 | 50.6 | 0.4 |
| 2 −5 11 | 1.4580 | 63.78 | 2 | 608.5 | 3.4 | 114.5 | 2.0 |
| 1 6 −11 | 1.4534 | 64.01 | 2 | 517.7 | 2.4 | 22.4 | 0.1 |
| 1 −7 10 | 1.4519 | 64.08 | 2 | 538.2 | 2.6 | 45.8 | 0.3 |
| 0 4 12 | 1.3923 | 67.18 | 2 | 770.3 | 4.8 | 320.3 | 14.2 |
| 4 4 −8 | 1.3674 | 68.57 | 2 | 702.1 | 3.8 | 239.5 | 7.7 |
| 4 −8 4 | 1.3633 | 68.81 | 2 | 705.7 | 3.8 | 249.4 | 8.3 |
| 1 5 10 | 1.3517 | 69.49 | 2 | 259.5 | 0.5 | 129.3 | 2.2 |
| −1 6 11 | 1.3512 | 69.51 | 2 | 261.3 | 0.5 | 129.1 | 2.2 |
| −1 3 14 | 1.3469 | 69.76 | 2 | 269.9 | 0.5 | 132.3 | 2.3 |
| 1 2 13 | 1.3469 | 69.77 | 2 | 267.1 | 0.5 | 128.1 | 2.2 |

### Limits

As a test, six supercells were drawn from the harmonic phonons' own distribution of displacements, with zero-point motion. This is the rms force that the harmonic constants miss in them, as a share of the whole, at the first of 100, 300 and 600 K where it passes 40%. A large share need not shift an element's mean frequency much.

| T (K) | All atoms of ordering F2-161 | Cl | Ca | Sr | Cs | Eu | Hg | Pb |
| --- | --- | --- | --- | --- | --- | --- | --- | --- |
| 100 | 27% | 26% | 21% | 21% | 44% | 22% | 24% | 23% |
| 300 | 51% | 50% | 33% | 30% | 70% | 36% | 49% | 39% |

| T (K) | All atoms of ordering F2-1 | Cl | Ca | Sr | Cs | Eu | Hg | Pb |
| --- | --- | --- | --- | --- | --- | --- | --- | --- |
| 100 | 29% | 29% | 18% | 22% | 47% | 24% | 27% | 33% |
| 300 | 56% | 56% | 31% | 32% | 76% | 35% | 42% | 36% |

| T (K) | All atoms of ordering F2-392 | Cl | Sr | Eu | Ca | Cs | Hg | Pb |
| --- | --- | --- | --- | --- | --- | --- | --- | --- |
| 100 | 29% | 29% | 18% | 23% | 21% | 46% | 32% | 23% |
| 300 | 61% | 60% | 31% | 36% | 33% | 79% | 54% | 32% |

Texture, absorption, anomalous scattering and diffuse scattering are left out. The peaks' angles have no error bar, since the learned potential's relaxed structure is too far from DFT's for their lines to be compared. Each ordering is periodic, so lines that come only from its order would be weaker, broader or absent in a disordered sample. The neutron pattern is the nuclei's alone, with no magnetic lines. Neutrons are strongly absorbed by natural Eu and Hg, and that absorption is left out. For these phonons DFT's structure of ordering F2-161 was relaxed afresh in the learned potential, which changed it by −0.8% in volume and up to 0.36 Å in an atom's place. Only the thermal motion and expansion come from the result, which can differ from the search's structure too. For these phonons DFT's structure of ordering F2-1 was relaxed afresh in the learned potential, which changed it by 0.6% in volume and up to 0.37 Å in an atom's place. Only the thermal motion and expansion come from the result, which can differ from the search's structure too. For these phonons DFT's structure of ordering F2-392 was relaxed afresh in the learned potential, which changed it by −0.3% in volume and up to 0.35 Å in an atom's place. Only the thermal motion and expansion come from the result, which can differ from the search's structure too. In ordering F2-161 51% of the rms force at 300 K isn't harmonic, so its values at that temperature and above are rough. For Cs in ordering F2-161 44% of the rms force isn't harmonic at 100 K, so that element's motion is rough from there. In ordering F2-1 56% of the rms force at 300 K isn't harmonic, so its values at that temperature and above are rough. For Cs in ordering F2-1 47% of the rms force isn't harmonic at 100 K, so that element's motion is rough from there. In ordering F2-392 61% of the rms force at 300 K isn't harmonic, so its values at that temperature and above are rough. For Cs in ordering F2-392 46% of the rms force isn't harmonic at 100 K, so that element's motion is rough from there. No separate long-range electric term is added to the phonons, so the splitting of longitudinal from transverse optical modes is missing at Γ and rough near it.

## Local structure and the atoms' vibrations of polymorph F2

The phonons here are calculated in the learned interatomic potential that was used for the structure search.

Total scattering and X-ray absorption fine structure see distances between atoms, blurred by vibration. Neighbours tend to move together, so the blur is less than their separate motions would give. For two atoms joined by the unit vector d, the mean square relative displacement is σ² = d·U₁·d + d·U₂·d − 2⟨(d·u₁)(d·u₂)⟩, where U is an atom's own mean square displacement and the last term is summed over all the phonons with their phases.

Polymorph F2 is an ensemble of orderings. This covers ordering F2-161 (P1, 60 atoms), ordering F2-1 (P1, 60 atoms) and ordering F2-392 (P1, 60 atoms), which stand for 47%, 39% and 13% of its weight at 300 K, each for itself and for any uncalculated orderings that are assigned to it.

### Ordering F2-161

The phonons are the learned potential's, from a supercell of 300 atoms and a mesh of 12×6×4 wave vectors. Distances are those of its static structure, with no thermal expansion.

#### Near contacts

Each row is a set of contacts that symmetry makes equal, in the first shell of its two elements. Two elements are listed if their shortest distance is within 1.25 times the larger of their nearest-neighbour distances. A shell ends at the widest gap in their distances that begins within 1.35 times the shortest. σ² is in Å². The last column is the share of the two atoms' separate motion at 300 K that their moving together removes.

| Pair | Length (Å) | In the primitive cell | σ² at 20 K | σ² at 100 K | σ² at 200 K | σ² at 300 K | σ² at 450 K | σ² at 600 K | Correlation |
| --- | --- | --- | --- | --- | --- | --- | --- | --- | --- |
| Ca–Cl | 2.690 | 1 | 0.0037 | 0.0041 | 0.0057 | 0.0077 | 0.0110 | 0.0144 | 77% |
| Ca–Cl | 2.693 | 1 | 0.0037 | 0.0042 | 0.0058 | 0.0079 | 0.0113 | 0.0148 | 77% |
| Ca–Cl | 2.694 | 1 | 0.0037 | 0.0042 | 0.0058 | 0.0079 | 0.0113 | 0.0148 | 78% |
| Ca–Cl | 2.695 | 1 | 0.0037 | 0.0042 | 0.0058 | 0.0079 | 0.0113 | 0.0148 | 77% |
| Ca–Cl | 2.699 | 1 | 0.0037 | 0.0042 | 0.0059 | 0.0080 | 0.0114 | 0.0149 | 76% |
| Ca–Cl | 2.706 | 1 | 0.0039 | 0.0044 | 0.0063 | 0.0086 | 0.0123 | 0.0161 | 77% |
| Ca–Cl | 2.710 | 1 | 0.0040 | 0.0046 | 0.0066 | 0.0090 | 0.0129 | 0.0170 | 71% |
| Ca–Cl | 2.711 | 1 | 0.0038 | 0.0044 | 0.0062 | 0.0084 | 0.0120 | 0.0158 | 76% |
| Ca–Cl | 2.724 | 1 | 0.0042 | 0.0048 | 0.0070 | 0.0097 | 0.0140 | 0.0183 | 70% |
| Ca–Cl | 2.729 | 1 | 0.0039 | 0.0046 | 0.0066 | 0.0090 | 0.0129 | 0.0170 | 70% |
| Ca–Cl | 2.731 | 1 | 0.0040 | 0.0047 | 0.0068 | 0.0093 | 0.0134 | 0.0175 | 75% |
| Ca–Cl | 2.732 | 1 | 0.0039 | 0.0046 | 0.0066 | 0.0090 | 0.0129 | 0.0170 | 70% |
| Sr–Cl | 2.807 | 1 | 0.0031 | 0.0036 | 0.0053 | 0.0073 | 0.0106 | 0.0139 | 84% |
| Sr–Cl | 2.810 | 1 | 0.0031 | 0.0036 | 0.0053 | 0.0073 | 0.0105 | 0.0138 | 82% |
| Sr–Cl | 2.815 | 1 | 0.0032 | 0.0037 | 0.0055 | 0.0076 | 0.0110 | 0.0144 | 83% |
| Sr–Cl | 2.822 | 1 | 0.0032 | 0.0037 | 0.0055 | 0.0076 | 0.0110 | 0.0144 | 79% |
| Sr–Cl | 2.824 | 1 | 0.0033 | 0.0039 | 0.0059 | 0.0082 | 0.0119 | 0.0156 | 74% |
| Sr–Cl | 2.824 | 1 | 0.0031 | 0.0037 | 0.0055 | 0.0077 | 0.0111 | 0.0145 | 80% |
| Sr–Cl | 2.825 | 1 | 0.0031 | 0.0037 | 0.0054 | 0.0075 | 0.0109 | 0.0143 | 74% |
| Sr–Cl | 2.830 | 1 | 0.0031 | 0.0037 | 0.0055 | 0.0076 | 0.0110 | 0.0145 | 74% |
| Sr–Cl | 2.831 | 1 | 0.0033 | 0.0039 | 0.0058 | 0.0081 | 0.0117 | 0.0153 | 74% |
| Sr–Cl | 2.837 | 1 | 0.0034 | 0.0042 | 0.0063 | 0.0089 | 0.0128 | 0.0169 | 81% |
| Sr–Cl | 2.839 | 1 | 0.0032 | 0.0039 | 0.0058 | 0.0081 | 0.0118 | 0.0155 | 77% |
| Sr–Cl | 2.848 | 1 | 0.0035 | 0.0043 | 0.0066 | 0.0093 | 0.0134 | 0.0177 | 79% |
| Cs–Cl | 3.435 | 1 | 0.0062 | 0.0110 | 0.0199 | 0.0293 | 0.0435 | 0.0578 | 69% |
| Cs–Cl | 3.436 | 1 | 0.0064 | 0.0116 | 0.0212 | 0.0312 | 0.0464 | 0.0617 | 73% |
| Cs–Cl | 3.439 | 1 | 0.0061 | 0.0107 | 0.0193 | 0.0283 | 0.0420 | 0.0559 | 64% |
| Cs–Cl | 3.446 | 1 | 0.0062 | 0.0111 | 0.0201 | 0.0296 | 0.0440 | 0.0585 | 73% |
| Cs–Cl | 3.453 | 1 | 0.0065 | 0.0119 | 0.0217 | 0.0320 | 0.0476 | 0.0633 | 66% |
| Cs–Cl | 3.459 | 1 | 0.0065 | 0.0120 | 0.0220 | 0.0324 | 0.0481 | 0.0640 | 70% |
| Cs–Cl | 3.460 | 1 | 0.0064 | 0.0116 | 0.0210 | 0.0310 | 0.0461 | 0.0612 | 64% |
| Cs–Cl | 3.462 | 1 | 0.0063 | 0.0114 | 0.0208 | 0.0306 | 0.0455 | 0.0605 | 63% |
| Cs–Cl | 3.468 | 1 | 0.0063 | 0.0114 | 0.0208 | 0.0306 | 0.0454 | 0.0604 | 66% |
| Cs–Cl | 3.471 | 1 | 0.0070 | 0.0138 | 0.0256 | 0.0377 | 0.0562 | 0.0748 | 70% |
| Cs–Cl | 3.473 | 1 | 0.0068 | 0.0131 | 0.0242 | 0.0357 | 0.0531 | 0.0706 | 66% |
| Cs–Cl | 3.475 | 1 | 0.0067 | 0.0126 | 0.0231 | 0.0341 | 0.0507 | 0.0674 | 66% |
| Cs–Cl | 3.479 | 1 | 0.0068 | 0.0132 | 0.0244 | 0.0360 | 0.0535 | 0.0712 | 62% |
| Cs–Cl | 3.479 | 1 | 0.0068 | 0.0129 | 0.0237 | 0.0350 | 0.0521 | 0.0693 | 66% |
| Cs–Cl | 3.481 | 1 | 0.0069 | 0.0133 | 0.0245 | 0.0362 | 0.0539 | 0.0717 | 63% |
| Cs–Cl | 3.486 | 1 | 0.0069 | 0.0133 | 0.0245 | 0.0361 | 0.0538 | 0.0715 | 62% |
| Cs–Cl | 3.489 | 1 | 0.0069 | 0.0132 | 0.0244 | 0.0360 | 0.0536 | 0.0712 | 67% |
| Cs–Cl | 3.492 | 1 | 0.0070 | 0.0138 | 0.0256 | 0.0378 | 0.0563 | 0.0749 | 64% |
| Cs–Cl | 3.496 | 1 | 0.0071 | 0.0141 | 0.0261 | 0.0385 | 0.0573 | 0.0762 | 62% |
| Cs–Cl | 3.501 | 1 | 0.0070 | 0.0136 | 0.0252 | 0.0371 | 0.0553 | 0.0736 | 60% |
| Cs–Cl | 3.504 | 1 | 0.0069 | 0.0132 | 0.0244 | 0.0360 | 0.0536 | 0.0713 | 59% |
| Cs–Cl | 3.515 | 1 | 0.0072 | 0.0144 | 0.0267 | 0.0395 | 0.0589 | 0.0783 | 64% |
| Cs–Cl | 3.518 | 1 | 0.0068 | 0.0132 | 0.0243 | 0.0358 | 0.0533 | 0.0709 | 62% |
| Cs–Cl | 3.521 | 1 | 0.0074 | 0.0153 | 0.0284 | 0.0421 | 0.0627 | 0.0834 | 59% |
| Cs–Cl | 3.522 | 1 | 0.0073 | 0.0146 | 0.0271 | 0.0401 | 0.0597 | 0.0795 | 55% |
| Cs–Cl | 3.524 | 1 | 0.0071 | 0.0142 | 0.0263 | 0.0389 | 0.0580 | 0.0771 | 66% |
| Cs–Cl | 3.528 | 1 | 0.0079 | 0.0171 | 0.0320 | 0.0474 | 0.0708 | 0.0942 | 56% |
| Cs–Cl | 3.540 | 1 | 0.0079 | 0.0169 | 0.0316 | 0.0468 | 0.0699 | 0.0930 | 55% |
| Cs–Cl | 3.541 | 1 | 0.0078 | 0.0168 | 0.0315 | 0.0467 | 0.0696 | 0.0926 | 56% |
| Cs–Cl | 3.548 | 1 | 0.0083 | 0.0184 | 0.0347 | 0.0514 | 0.0767 | 0.1021 | 57% |
| Cs–Cl | 3.552 | 1 | 0.0080 | 0.0173 | 0.0325 | 0.0481 | 0.0718 | 0.0955 | 53% |
| Cs–Cl | 3.554 | 1 | 0.0079 | 0.0170 | 0.0319 | 0.0473 | 0.0706 | 0.0939 | 54% |
| Cs–Cl | 3.561 | 1 | 0.0079 | 0.0180 | 0.0339 | 0.0502 | 0.0749 | 0.0996 | 52% |
| Cs–Cl | 3.569 | 1 | 0.0083 | 0.0181 | 0.0342 | 0.0507 | 0.0756 | 0.1006 | 61% |
| Cs–Cl | 3.571 | 1 | 0.0085 | 0.0196 | 0.0370 | 0.0549 | 0.0820 | 0.1092 | 52% |
| Cs–Cl | 3.574 | 1 | 0.0078 | 0.0167 | 0.0313 | 0.0464 | 0.0692 | 0.0921 | 45% |
| Cs–Cl | 3.588 | 1 | 0.0086 | 0.0199 | 0.0377 | 0.0559 | 0.0835 | 0.1111 | 53% |
| Cs–Cl | 3.593 | 1 | 0.0086 | 0.0192 | 0.0364 | 0.0539 | 0.0805 | 0.1071 | 52% |
| Cs–Cl | 3.594 | 1 | 0.0083 | 0.0201 | 0.0381 | 0.0565 | 0.0843 | 0.1123 | 47% |
| Cs–Cl | 3.595 | 1 | 0.0088 | 0.0201 | 0.0381 | 0.0566 | 0.0844 | 0.1124 | 56% |
| Cs–Cl | 3.597 | 1 | 0.0084 | 0.0196 | 0.0371 | 0.0550 | 0.0821 | 0.1092 | 46% |
| Cs–Cl | 3.606 | 1 | 0.0086 | 0.0203 | 0.0384 | 0.0571 | 0.0852 | 0.1134 | 43% |
| Cs–Cl | 3.612 | 1 | 0.0091 | 0.0212 | 0.0402 | 0.0597 | 0.0892 | 0.1188 | 49% |
| Cs–Cl | 3.635 | 1 | 0.0086 | 0.0197 | 0.0373 | 0.0553 | 0.0826 | 0.1100 | 46% |
| Cs–Cl | 3.641 | 1 | 0.0083 | 0.0189 | 0.0356 | 0.0528 | 0.0788 | 0.1049 | 45% |
| Cs–Cl | 3.641 | 1 | 0.0091 | 0.0228 | 0.0434 | 0.0646 | 0.0964 | 0.1284 | 37% |
| Cs–Cl | 3.657 | 1 | 0.0094 | 0.0234 | 0.0446 | 0.0663 | 0.0991 | 0.1320 | 43% |
| Cs–Cl | 3.667 | 1 | 0.0084 | 0.0193 | 0.0364 | 0.0541 | 0.0807 | 0.1074 | 41% |
| Cs–Cl | 3.669 | 1 | 0.0107 | 0.0282 | 0.0542 | 0.0807 | 0.1207 | 0.1607 | 27% |
| Cs–Cl | 3.671 | 1 | 0.0088 | 0.0209 | 0.0398 | 0.0590 | 0.0882 | 0.1174 | 31% |
| Cs–Cl | 3.678 | 1 | 0.0091 | 0.0220 | 0.0418 | 0.0621 | 0.0928 | 0.1235 | 41% |
| Cs–Cl | 3.680 | 1 | 0.0094 | 0.0232 | 0.0442 | 0.0658 | 0.0982 | 0.1308 | 34% |
| Cs–Cl | 3.681 | 1 | 0.0083 | 0.0192 | 0.0362 | 0.0537 | 0.0802 | 0.1067 | 30% |
| Cs–Cl | 3.682 | 1 | 0.0087 | 0.0204 | 0.0387 | 0.0574 | 0.0858 | 0.1142 | 36% |
| Cs–Cl | 3.685 | 1 | 0.0085 | 0.0195 | 0.0370 | 0.0549 | 0.0820 | 0.1091 | 35% |
| Cs–Cl | 3.686 | 1 | 0.0107 | 0.0284 | 0.0546 | 0.0814 | 0.1217 | 0.1620 | 25% |
| Cs–Cl | 3.699 | 1 | 0.0088 | 0.0210 | 0.0399 | 0.0593 | 0.0885 | 0.1178 | 28% |
| Cs–Cl | 3.706 | 1 | 0.0097 | 0.0246 | 0.0472 | 0.0702 | 0.1049 | 0.1396 | 32% |
| Cs–Cl | 3.707 | 1 | 0.0134 | 0.0401 | 0.0781 | 0.1166 | 0.1745 | 0.2325 | 26% |
| Cs–Cl | 3.712 | 1 | 0.0119 | 0.0327 | 0.0633 | 0.0944 | 0.1412 | 0.1881 | 28% |
| Cs–Cl | 3.712 | 1 | 0.0124 | 0.0353 | 0.0684 | 0.1020 | 0.1527 | 0.2034 | 28% |
| Cs–Cl | 3.721 | 1 | 0.0105 | 0.0275 | 0.0529 | 0.0788 | 0.1178 | 0.1568 | 20% |
| Cs–Cl | 3.723 | 1 | 0.0141 | 0.0433 | 0.0845 | 0.1261 | 0.1888 | 0.2516 | 24% |
| Cs–Cl | 3.728 | 1 | 0.0097 | 0.0247 | 0.0472 | 0.0702 | 0.1049 | 0.1397 | 23% |
| Cs–Cl | 3.730 | 1 | 0.0110 | 0.0302 | 0.0583 | 0.0869 | 0.1300 | 0.1731 | 18% |
| Cs–Cl | 3.730 | 1 | 0.0107 | 0.0281 | 0.0542 | 0.0806 | 0.1206 | 0.1606 | 21% |
| Cs–Cl | 3.738 | 1 | 0.0110 | 0.0300 | 0.0579 | 0.0863 | 0.1290 | 0.1718 | 20% |
| Cs–Cl | 3.738 | 1 | 0.0117 | 0.0324 | 0.0627 | 0.0934 | 0.1397 | 0.1860 | 16% |
| Cs–Cl | 3.739 | 1 | 0.0099 | 0.0254 | 0.0487 | 0.0724 | 0.1083 | 0.1442 | 19% |
| Cs–Cl | 3.741 | 1 | 0.0122 | 0.0349 | 0.0677 | 0.1009 | 0.1509 | 0.2011 | 18% |
| Cs–Cl | 3.742 | 1 | 0.0129 | 0.0385 | 0.0749 | 0.1117 | 0.1672 | 0.2228 | 25% |
| Cs–Cl | 3.743 | 1 | 0.0151 | 0.0478 | 0.0935 | 0.1396 | 0.2091 | 0.2786 | 17% |
| Cs–Cl | 3.744 | 1 | 0.0111 | 0.0305 | 0.0589 | 0.0877 | 0.1312 | 0.1747 | 16% |
| Cs–Cl | 3.745 | 1 | 0.0093 | 0.0234 | 0.0447 | 0.0664 | 0.0992 | 0.1321 | 20% |
| Cs–Cl | 3.755 | 1 | 0.0120 | 0.0342 | 0.0664 | 0.0989 | 0.1480 | 0.1972 | 15% |
| Cs–Cl | 3.762 | 1 | 0.0121 | 0.0344 | 0.0667 | 0.0995 | 0.1488 | 0.1982 | 16% |
| Cs–Cl | 3.770 | 1 | 0.0114 | 0.0317 | 0.0613 | 0.0914 | 0.1366 | 0.1820 | 10% |
| Cs–Cl | 3.773 | 1 | 0.0103 | 0.0276 | 0.0531 | 0.0790 | 0.1181 | 0.1573 | 19% |
| Cs–Cl | 3.782 | 1 | 0.0116 | 0.0324 | 0.0626 | 0.0933 | 0.1396 | 0.1859 | 9% |
| Cs–Cl | 3.782 | 1 | 0.0132 | 0.0388 | 0.0754 | 0.1125 | 0.1684 | 0.2243 | 12% |
| Cs–Cl | 3.787 | 1 | 0.0133 | 0.0394 | 0.0766 | 0.1143 | 0.1710 | 0.2278 | 10% |
| Cs–Cl | 3.790 | 1 | 0.0132 | 0.0395 | 0.0768 | 0.1146 | 0.1715 | 0.2285 | 5% |
| Cs–Cl | 3.791 | 1 | 0.0118 | 0.0330 | 0.0638 | 0.0951 | 0.1422 | 0.1895 | 14% |
| Cs–Cl | 3.792 | 1 | 0.0117 | 0.0334 | 0.0647 | 0.0964 | 0.1442 | 0.1921 | 10% |
| Cs–Cl | 3.798 | 1 | 0.0124 | 0.0364 | 0.0707 | 0.1055 | 0.1578 | 0.2102 | 1% |
| Cs–Cl | 3.800 | 1 | 0.0115 | 0.0323 | 0.0624 | 0.0930 | 0.1391 | 0.1853 | 9% |
| Cs–Cl | 3.802 | 1 | 0.0111 | 0.0302 | 0.0582 | 0.0867 | 0.1296 | 0.1727 | 21% |
| Cs–Cl | 3.805 | 1 | 0.0129 | 0.0380 | 0.0739 | 0.1103 | 0.1650 | 0.2198 | 12% |
| Cs–Cl | 3.810 | 1 | 0.0112 | 0.0308 | 0.0595 | 0.0887 | 0.1326 | 0.1766 | 10% |
| Cs–Cl | 3.815 | 1 | 0.0150 | 0.0487 | 0.0953 | 0.1423 | 0.2131 | 0.2839 | 3% |
| Cs–Cl | 3.816 | 1 | 0.0108 | 0.0298 | 0.0575 | 0.0856 | 0.1280 | 0.1705 | 12% |
| Cs–Cl | 3.819 | 1 | 0.0123 | 0.0358 | 0.0696 | 0.1038 | 0.1552 | 0.2068 | 3% |
| Cs–Cl | 3.832 | 1 | 0.0142 | 0.0440 | 0.0859 | 0.1282 | 0.1919 | 0.2557 | 3% |
| Cs–Cl | 3.847 | 1 | 0.0121 | 0.0345 | 0.0669 | 0.0998 | 0.1492 | 0.1988 | 7% |
| Cs–Cl | 3.857 | 1 | 0.0159 | 0.0517 | 0.1012 | 0.1512 | 0.2264 | 0.3016 | −3% |
| Cs–Cl | 3.860 | 1 | 0.0117 | 0.0330 | 0.0639 | 0.0953 | 0.1425 | 0.1899 | 16% |
| Cs–Cl | 3.863 | 1 | 0.0124 | 0.0361 | 0.0702 | 0.1046 | 0.1565 | 0.2085 | 6% |
| Cs–Cl | 3.873 | 1 | 0.0163 | 0.0536 | 0.1051 | 0.1570 | 0.2351 | 0.3133 | −7% |
| Cs–Cl | 3.903 | 1 | 0.0122 | 0.0365 | 0.0709 | 0.1057 | 0.1582 | 0.2108 | 0% |
| Cs–Cl | 3.907 | 1 | 0.0157 | 0.0519 | 0.1018 | 0.1520 | 0.2276 | 0.3033 | −10% |
| Cs–Cl | 3.953 | 1 | 0.0169 | 0.0577 | 0.1132 | 0.1693 | 0.2535 | 0.3378 | −16% |
| Eu–Cl | 2.802 | 1 | 0.0029 | 0.0035 | 0.0052 | 0.0072 | 0.0104 | 0.0137 | 83% |
| Eu–Cl | 2.804 | 1 | 0.0029 | 0.0035 | 0.0052 | 0.0072 | 0.0104 | 0.0137 | 83% |
| Eu–Cl | 2.804 | 1 | 0.0029 | 0.0035 | 0.0052 | 0.0072 | 0.0104 | 0.0137 | 82% |
| Eu–Cl | 2.807 | 1 | 0.0029 | 0.0035 | 0.0052 | 0.0073 | 0.0105 | 0.0139 | 82% |
| Eu–Cl | 2.808 | 1 | 0.0029 | 0.0035 | 0.0053 | 0.0073 | 0.0106 | 0.0140 | 81% |
| Eu–Cl | 2.811 | 1 | 0.0029 | 0.0036 | 0.0054 | 0.0075 | 0.0108 | 0.0143 | 82% |
| Eu–Cl | 2.816 | 1 | 0.0029 | 0.0036 | 0.0054 | 0.0075 | 0.0109 | 0.0143 | 80% |
| Eu–Cl | 2.821 | 1 | 0.0030 | 0.0036 | 0.0055 | 0.0077 | 0.0112 | 0.0147 | 81% |
| Eu–Cl | 2.845 | 1 | 0.0032 | 0.0041 | 0.0063 | 0.0089 | 0.0130 | 0.0171 | 71% |
| Eu–Cl | 2.862 | 1 | 0.0031 | 0.0040 | 0.0062 | 0.0088 | 0.0128 | 0.0169 | 70% |
| Eu–Cl | 2.888 | 1 | 0.0033 | 0.0045 | 0.0071 | 0.0101 | 0.0148 | 0.0195 | 68% |
| Eu–Cl | 2.901 | 1 | 0.0038 | 0.0052 | 0.0086 | 0.0123 | 0.0181 | 0.0240 | 65% |
| Hg–Cl | 2.339 | 1 | 0.0018 | 0.0020 | 0.0025 | 0.0033 | 0.0046 | 0.0060 | 91% |
| Hg–Cl | 2.340 | 1 | 0.0018 | 0.0020 | 0.0025 | 0.0033 | 0.0046 | 0.0060 | 91% |
| Hg–Cl | 2.429 | 1 | 0.0023 | 0.0028 | 0.0041 | 0.0056 | 0.0081 | 0.0106 | 86% |
| Hg–Cl | 2.434 | 1 | 0.0024 | 0.0028 | 0.0041 | 0.0056 | 0.0080 | 0.0105 | 87% |
| Hg–Cl | 2.459 | 1 | 0.0026 | 0.0034 | 0.0052 | 0.0072 | 0.0105 | 0.0138 | 83% |
| Hg–Cl | 2.462 | 1 | 0.0026 | 0.0034 | 0.0052 | 0.0072 | 0.0105 | 0.0138 | 84% |
| Hg–Cl | 2.600 | 1 | 0.0033 | 0.0047 | 0.0077 | 0.0111 | 0.0162 | 0.0215 | 77% |
| Hg–Cl | 2.604 | 1 | 0.0031 | 0.0044 | 0.0070 | 0.0100 | 0.0147 | 0.0194 | 77% |
| Hg–Cl | 2.610 | 1 | 0.0033 | 0.0047 | 0.0077 | 0.0110 | 0.0162 | 0.0214 | 75% |
| Hg–Cl | 2.619 | 1 | 0.0033 | 0.0048 | 0.0080 | 0.0114 | 0.0168 | 0.0222 | 74% |
| Hg–Cl | 2.633 | 1 | 0.0039 | 0.0065 | 0.0111 | 0.0162 | 0.0239 | 0.0317 | 62% |
| Hg–Cl | 2.655 | 1 | 0.0041 | 0.0070 | 0.0123 | 0.0179 | 0.0265 | 0.0351 | 61% |
| Hg–Cl | 2.689 | 1 | 0.0043 | 0.0079 | 0.0140 | 0.0204 | 0.0303 | 0.0402 | 56% |
| Hg–Cl | 2.701 | 1 | 0.0042 | 0.0076 | 0.0134 | 0.0195 | 0.0289 | 0.0384 | 48% |
| Hg–Cl | 2.718 | 1 | 0.0041 | 0.0069 | 0.0121 | 0.0177 | 0.0261 | 0.0347 | 55% |
| Hg–Cl | 2.723 | 1 | 0.0037 | 0.0062 | 0.0107 | 0.0156 | 0.0230 | 0.0305 | 58% |
| Hg–Cl | 2.759 | 1 | 0.0044 | 0.0079 | 0.0140 | 0.0204 | 0.0302 | 0.0401 | 51% |
| Hg–Cl | 2.797 | 1 | 0.0044 | 0.0084 | 0.0150 | 0.0219 | 0.0325 | 0.0431 | 46% |
| Hg–Cl | 2.854 | 1 | 0.0047 | 0.0097 | 0.0176 | 0.0259 | 0.0385 | 0.0511 | 42% |
| Hg–Cl | 2.904 | 1 | 0.0059 | 0.0138 | 0.0257 | 0.0380 | 0.0567 | 0.0754 | 29% |
| Hg–Cl | 2.941 | 1 | 0.0046 | 0.0095 | 0.0174 | 0.0255 | 0.0379 | 0.0503 | 48% |
| Hg–Cl | 2.990 | 1 | 0.0045 | 0.0094 | 0.0171 | 0.0251 | 0.0373 | 0.0496 | 48% |
| Pb–Cl | 2.739 | 1 | 0.0035 | 0.0051 | 0.0084 | 0.0121 | 0.0179 | 0.0236 | 75% |
| Pb–Cl | 2.739 | 1 | 0.0030 | 0.0039 | 0.0061 | 0.0086 | 0.0125 | 0.0165 | 79% |
| Pb–Cl | 2.774 | 1 | 0.0037 | 0.0056 | 0.0095 | 0.0138 | 0.0203 | 0.0269 | 74% |
| Pb–Cl | 2.781 | 1 | 0.0032 | 0.0045 | 0.0072 | 0.0103 | 0.0151 | 0.0200 | 77% |
| Pb–Cl | 2.787 | 1 | 0.0035 | 0.0051 | 0.0085 | 0.0123 | 0.0180 | 0.0239 | 65% |
| Pb–Cl | 2.791 | 1 | 0.0035 | 0.0051 | 0.0085 | 0.0122 | 0.0179 | 0.0237 | 66% |
| Pb–Cl | 2.824 | 1 | 0.0033 | 0.0048 | 0.0079 | 0.0113 | 0.0165 | 0.0219 | 66% |
| Pb–Cl | 2.849 | 1 | 0.0034 | 0.0052 | 0.0087 | 0.0126 | 0.0185 | 0.0245 | 62% |
| Pb–Cl | 2.874 | 1 | 0.0037 | 0.0061 | 0.0104 | 0.0151 | 0.0223 | 0.0296 | 69% |
| Pb–Cl | 2.879 | 1 | 0.0036 | 0.0055 | 0.0093 | 0.0134 | 0.0197 | 0.0262 | 68% |
| Pb–Cl | 2.942 | 1 | 0.0039 | 0.0066 | 0.0115 | 0.0167 | 0.0247 | 0.0328 | 64% |
| Pb–Cl | 2.963 | 1 | 0.0037 | 0.0060 | 0.0104 | 0.0151 | 0.0222 | 0.0295 | 63% |

Where a shell is narrow, a measurement sees its thermal σ² and the static variance of its lengths added together. By kind, and split at any gap of over 0.2 Å, these are:

| Pair | Contacts in the primitive cell | Mean length (Å) | Static variance (Å²) | Thermal σ² at 20 K (Å²) | At 300 K | Range of lengths (Å) | Range of σ² at 300 K |
| --- | --- | --- | --- | --- | --- | --- | --- |
| Ca–Cl | 12 | 2.709 | 0.0002 | 0.0039 | 0.0085 | 2.690 to 2.732 | 0.0077 to 0.0097 |
| Sr–Cl | 12 | 2.826 | 0.0001 | 0.0032 | 0.0079 | 2.807 to 2.848 | 0.0073 to 0.0093 |
| Cs–Cl | 101 | 3.655 | 0.0182 | 0.0097 | 0.0715 | 3.435 to 3.953 | 0.0283 to 0.1693 |
| Eu–Cl | 12 | 2.831 | 0.0011 | 0.0030 | 0.0083 | 2.802 to 2.901 | 0.0072 to 0.0123 |
| Hg–Cl | 22 | 2.648 | 0.0328 | 0.0036 | 0.0155 | 2.339 to 2.990 | 0.0033 to 0.0380 |
| Pb–Cl | 12 | 2.829 | 0.0050 | 0.0035 | 0.0128 | 2.739 to 2.963 | 0.0086 to 0.0167 |

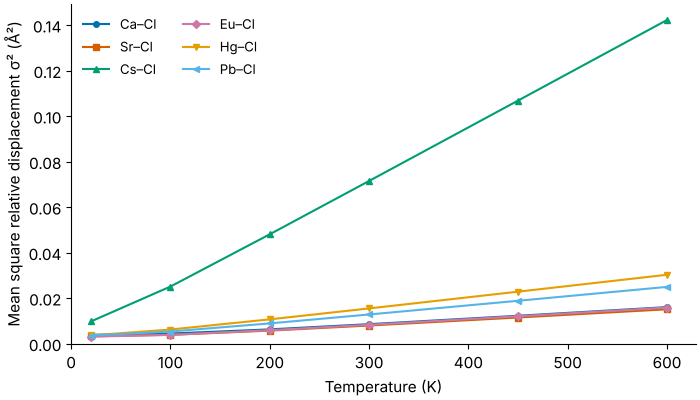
The mean σ² of each kind of near contact in ordering F2-161. A stiff bond has a small value that rises slowly.

#### Pair distribution

Every pair within 13.5 Å adds a Gaussian of variance σ² at its distance. With ρᵢⱼ(r) the pairs of two elements per Å and per atom, each counted from both of its atoms, ρ the atoms per Å³ and w an element's weight, G(r) = Σ wᵢ·wⱼ·ρᵢⱼ(r)/(⟨w⟩²·r) − 4πr·ρ. Here ρ = 1/32.076. For X-rays w is taken as the atomic number, and for neutrons it is the natural element's scattering length in pymatgen's table. At 300 K, in 1/Å²:

| r (Å) | X-rays | neutrons |
| --- | --- | --- |
| 1.20 | −0.47 | −0.47 |
| 1.30 | −0.51 | −0.51 |
| 1.40 | −0.55 | −0.55 |
| 1.50 | −0.59 | −0.59 |
| 1.60 | −0.63 | −0.63 |
| 1.70 | −0.67 | −0.67 |
| 1.80 | −0.71 | −0.71 |
| 1.90 | −0.74 | −0.74 |
| 2.00 | −0.78 | −0.78 |
| 2.10 | −0.82 | −0.82 |
| 2.20 | −0.84 | −0.84 |
| 2.30 | −0.63 | −0.54 |
| 2.40 | −0.44 | −0.27 |
| 2.50 | −0.40 | −0.20 |
| 2.60 | −0.16 | 0.14 |
| 2.70 | 0.46 | 0.89 |
| 2.80 | 0.90 | 1.31 |
| 2.90 | 0.26 | 0.48 |
| 3.00 | −0.55 | −0.47 |
| 3.10 | −0.82 | −0.79 |
| 3.20 | −0.77 | −0.77 |
| 3.30 | −0.55 | −0.53 |
| 3.40 | −0.27 | −0.12 |
| 3.50 | −0.04 | 0.41 |
| 3.60 | 0.07 | 0.98 |
| 3.70 | 0.04 | 1.43 |
| 3.80 | −0.07 | 1.63 |
| 3.90 | −0.24 | 1.50 |
| 4.00 | −0.40 | 1.10 |
| 4.10 | −0.49 | 0.55 |
| 4.20 | −0.43 | 0.01 |
| 4.30 | −0.16 | −0.40 |
| 4.40 | 0.34 | −0.65 |
| 4.50 | 0.95 | −0.74 |
| 4.60 | 1.47 | −0.74 |
| 4.70 | 1.66 | −0.76 |
| 4.80 | 1.40 | −0.86 |
| 4.90 | 0.83 | −1.01 |
| 5.00 | 0.28 | −1.11 |
| 5.10 | 0.03 | −1.07 |
| 5.20 | 0.16 | −0.87 |
| 5.30 | 0.51 | −0.57 |
| 5.40 | 0.73 | −0.28 |
| 5.50 | 0.63 | −0.08 |
| 5.60 | 0.29 | 0.10 |
| 5.70 | −0.09 | 0.18 |
| 5.80 | −0.35 | 0.23 |
| 5.90 | −0.36 | 0.47 |
| 6.00 | −0.21 | 0.81 |
| 6.10 | −0.04 | 1.10 |
| 6.20 | 0.05 | 1.24 |
| 6.30 | 0.05 | 1.19 |
| 6.40 | −0.06 | 0.99 |
| 6.50 | −0.25 | 0.67 |
| 6.60 | −0.48 | 0.32 |
| 6.70 | −0.72 | −0.02 |
| 6.80 | −0.95 | −0.33 |
| 6.90 | −1.17 | −0.57 |
| 7.00 | −1.35 | −0.75 |
| 7.10 | −1.42 | −0.83 |
| 7.20 | −1.31 | −0.76 |
| 7.30 | −0.98 | −0.53 |
| 7.40 | −0.40 | −0.16 |
| 7.50 | 0.30 | 0.28 |
| 7.60 | 0.90 | 0.66 |
| 7.70 | 1.18 | 0.86 |
| 7.80 | 1.05 | 0.85 |
| 7.90 | 0.61 | 0.67 |
| 8.00 | 0.11 | 0.43 |

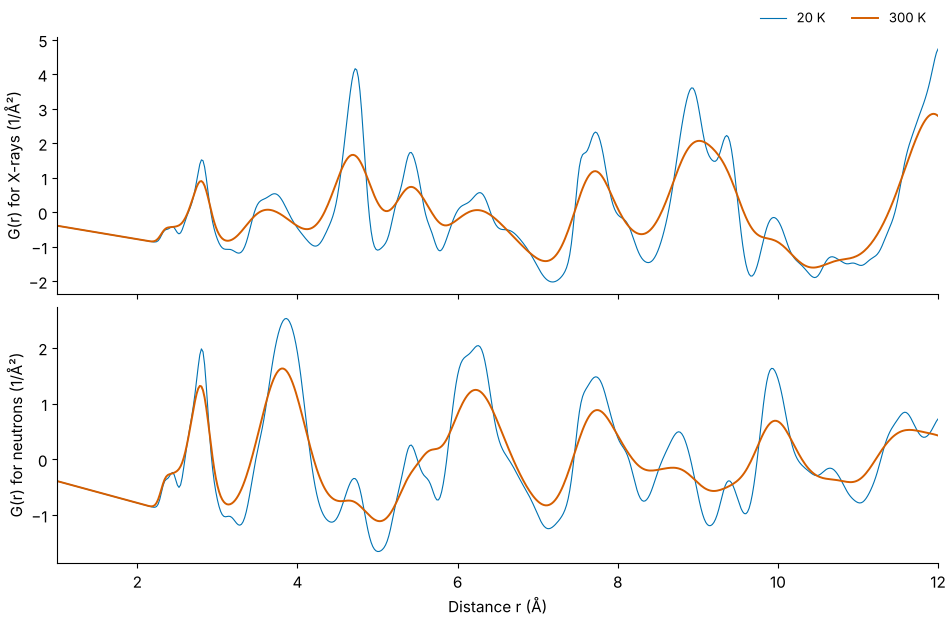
The reduced pair distribution function of ordering F2-161 at 20 and 300 K, weighted for X-rays and for neutrons. The peaks' widths come from harmonic vibration alone, with no instrument's blur.

#### Kinetic energies and isotopes

An atom's kinetic energy K is half of its share of every mode's energy, and its mean force constant is its mass times its mean square angular frequency. K exceeds the classical 3kT/2 by an amount that, when hot, goes as the force constant over the mass, so among one element's sites the stiffest draws the heavy isotopes most. Modes too soft to count elsewhere are given their classical energy here. For a nominal isotope one unit heavier than the element's mean mass m, whether or not it has one, ln β = (K/kT − 3/2)/(m + 1), to first order in the mass. For the first site below at 300 K that is (40.064/25.852 − 1.5)/(35.45 + 1) = 1.36×10⁻³. Between two phases at equilibrium the difference of their 1000 ln β is the vibrational part of the fractionation, per thousand. In the heaviest elements the nucleus's size matters more.

| Element | Atoms | Nearest neighbour (Å) | K at 20 K (meV) | K at 300 K | K at 600 K | Force constant (N/m) | 1000 ln β at 300 K | At 600 K |
| --- | --- | --- | --- | --- | --- | --- | --- | --- |
| Cl | 1 | 2.633 | 11.018 | 40.064 | 78.206 | 37 | 1.36 | 0.34 |
| Cl | 1 | 2.340 | 14.237 | 41.292 | 78.844 | 73 | 2.67 | 0.68 |
| Cl | 1 | 2.429 | 12.827 | 40.709 | 78.539 | 56 | 2.05 | 0.52 |
| Cl | 1 | 2.339 | 14.253 | 41.295 | 78.846 | 73 | 2.67 | 0.68 |
| Cl | 1 | 2.701 | 10.263 | 39.932 | 78.139 | 33 | 1.22 | 0.31 |
| Cl | 1 | 2.459 | 12.349 | 40.555 | 78.459 | 51 | 1.89 | 0.48 |
| Cl | 1 | 2.718 | 10.241 | 40.019 | 78.184 | 35 | 1.32 | 0.33 |
| Cl | 1 | 2.619 | 11.974 | 40.346 | 78.350 | 45 | 1.66 | 0.42 |
| Cl | 1 | 2.604 | 12.653 | 40.495 | 78.426 | 49 | 1.82 | 0.46 |
| Cl | 1 | 2.815 | 12.814 | 40.519 | 78.437 | 50 | 1.85 | 0.47 |
| Cl | 1 | 2.723 | 10.887 | 40.180 | 78.266 | 40 | 1.49 | 0.38 |
| Cl | 1 | 2.807 | 12.596 | 40.515 | 78.436 | 50 | 1.84 | 0.47 |
| Cl | 1 | 2.845 | 10.201 | 40.021 | 78.185 | 35 | 1.32 | 0.33 |
| Cl | 1 | 2.600 | 11.189 | 40.199 | 78.276 | 41 | 1.51 | 0.38 |
| Cl | 1 | 2.462 | 12.671 | 40.608 | 78.486 | 53 | 1.94 | 0.49 |
| Cl | 1 | 2.655 | 11.662 | 40.217 | 78.284 | 41 | 1.53 | 0.39 |
| Cl | 1 | 2.759 | 10.233 | 39.984 | 78.166 | 34 | 1.28 | 0.32 |
| Cl | 1 | 2.689 | 11.464 | 40.185 | 78.268 | 40 | 1.49 | 0.38 |
| Cl | 1 | 2.729 | 11.005 | 40.155 | 78.253 | 39 | 1.46 | 0.37 |
| Cl | 1 | 2.808 | 12.908 | 40.525 | 78.440 | 50 | 1.85 | 0.47 |
| Cl | 1 | 2.802 | 12.966 | 40.556 | 78.456 | 51 | 1.89 | 0.48 |
| Cl | 1 | 2.816 | 12.520 | 40.471 | 78.413 | 48 | 1.80 | 0.45 |
| Cl | 1 | 2.710 | 11.180 | 40.125 | 78.237 | 38 | 1.43 | 0.36 |
| Cl | 1 | 2.804 | 13.123 | 40.605 | 78.481 | 52 | 1.94 | 0.49 |
| Cl | 1 | 2.825 | 11.172 | 40.325 | 78.341 | 44 | 1.64 | 0.42 |
| Cl | 1 | 2.706 | 12.155 | 40.361 | 78.357 | 45 | 1.68 | 0.43 |
| Cl | 1 | 2.731 | 12.234 | 40.385 | 78.369 | 46 | 1.71 | 0.43 |
| Cl | 1 | 2.610 | 11.063 | 40.170 | 78.261 | 40 | 1.48 | 0.37 |
| Cl | 1 | 2.824 | 10.376 | 40.119 | 78.235 | 38 | 1.42 | 0.36 |
| Cl | 1 | 2.434 | 13.071 | 40.747 | 78.558 | 57 | 2.09 | 0.53 |
| Cl | 1 | 2.724 | 11.216 | 40.131 | 78.240 | 39 | 1.44 | 0.36 |
| Cl | 1 | 2.690 | 12.759 | 40.536 | 78.447 | 50 | 1.87 | 0.47 |
| Cl | 1 | 2.695 | 12.398 | 40.490 | 78.424 | 49 | 1.82 | 0.46 |
| Cl | 1 | 2.694 | 12.803 | 40.567 | 78.464 | 51 | 1.90 | 0.48 |
| Cl | 1 | 2.732 | 11.190 | 40.213 | 78.283 | 41 | 1.52 | 0.39 |
| Cl | 1 | 2.693 | 12.549 | 40.505 | 78.432 | 49 | 1.83 | 0.46 |
| Ca | 1 | 2.693 | 18.371 | 41.953 | 79.169 | 103 | 2.99 | 0.76 |
| Ca | 1 | 2.690 | 18.519 | 42.013 | 79.200 | 105 | 3.05 | 0.77 |
| Sr | 1 | 2.807 | 12.237 | 40.308 | 78.329 | 108 | 0.67 | 0.17 |
| Sr | 1 | 2.810 | 12.305 | 40.338 | 78.344 | 110 | 0.68 | 0.17 |
| Cs | 1 | 3.552 | 4.548 | 38.946 | 77.640 | 18 | 0.05 | 0.01 |
| Cs | 1 | 3.541 | 4.506 | 38.942 | 77.638 | 17 | 0.05 | 0.01 |
| Cs | 1 | 3.446 | 4.646 | 38.964 | 77.649 | 20 | 0.05 | 0.01 |
| Cs | 1 | 3.459 | 4.891 | 38.992 | 77.663 | 23 | 0.06 | 0.02 |
| Cs | 1 | 3.501 | 4.592 | 38.951 | 77.643 | 18 | 0.05 | 0.01 |
| Cs | 1 | 3.439 | 4.782 | 38.976 | 77.655 | 21 | 0.06 | 0.01 |
| Cs | 1 | 3.436 | 4.828 | 38.988 | 77.661 | 22 | 0.06 | 0.02 |
| Cs | 1 | 3.462 | 4.920 | 38.994 | 77.664 | 23 | 0.06 | 0.02 |
| Cs | 1 | 3.460 | 4.714 | 38.970 | 77.652 | 20 | 0.06 | 0.01 |
| Cs | 1 | 3.522 | 4.682 | 38.959 | 77.646 | 19 | 0.05 | 0.01 |
| Cs | 1 | 3.453 | 4.868 | 38.988 | 77.661 | 22 | 0.06 | 0.02 |
| Cs | 1 | 3.435 | 4.816 | 38.983 | 77.659 | 22 | 0.06 | 0.01 |
| Eu | 1 | 2.802 | 8.772 | 39.622 | 77.981 | 103 | 0.21 | 0.05 |
| Eu | 1 | 2.804 | 8.959 | 39.657 | 77.999 | 107 | 0.22 | 0.06 |
| Hg | 1 | 2.604 | 6.772 | 39.269 | 77.803 | 79 | 0.09 | 0.02 |
| Hg | 1 | 2.339 | 7.085 | 39.622 | 77.989 | 139 | 0.16 | 0.04 |
| Hg | 1 | 2.459 | 7.051 | 39.402 | 77.872 | 101 | 0.12 | 0.03 |
| Hg | 1 | 2.429 | 6.976 | 39.428 | 77.886 | 105 | 0.12 | 0.03 |
| Pb | 1 | 2.739 | 6.989 | 39.275 | 77.805 | 82 | 0.09 | 0.02 |
| Pb | 1 | 2.739 | 6.974 | 39.291 | 77.814 | 85 | 0.10 | 0.02 |

### Ordering F2-1

The phonons are the learned potential's, from a supercell of 300 atoms and a mesh of 12×6×4 wave vectors. Distances are those of its static structure, with no thermal expansion.

#### Near contacts

Each row is a set of contacts that symmetry makes equal, in the first shell of its two elements. Two elements are listed if their shortest distance is within 1.25 times the larger of their nearest-neighbour distances. A shell ends at the widest gap in their distances that begins within 1.35 times the shortest. σ² is in Å². The last column is the share of the two atoms' separate motion at 300 K that their moving together removes.

| Pair | Length (Å) | In the primitive cell | σ² at 20 K | σ² at 100 K | σ² at 200 K | σ² at 300 K | σ² at 450 K | σ² at 600 K | Correlation |
| --- | --- | --- | --- | --- | --- | --- | --- | --- | --- |
| Ca–Cl | 2.665 | 1 | 0.0036 | 0.0040 | 0.0055 | 0.0074 | 0.0105 | 0.0137 | 77% |
| Ca–Cl | 2.670 | 1 | 0.0035 | 0.0039 | 0.0053 | 0.0071 | 0.0101 | 0.0132 | 77% |
| Ca–Cl | 2.679 | 1 | 0.0036 | 0.0040 | 0.0055 | 0.0075 | 0.0107 | 0.0139 | 77% |
| Ca–Cl | 2.686 | 1 | 0.0036 | 0.0040 | 0.0056 | 0.0075 | 0.0107 | 0.0140 | 77% |
| Ca–Cl | 2.690 | 1 | 0.0038 | 0.0044 | 0.0062 | 0.0084 | 0.0120 | 0.0158 | 74% |
| Ca–Cl | 2.692 | 1 | 0.0037 | 0.0041 | 0.0057 | 0.0078 | 0.0111 | 0.0145 | 78% |
| Ca–Cl | 2.693 | 1 | 0.0036 | 0.0042 | 0.0058 | 0.0079 | 0.0112 | 0.0147 | 76% |
| Ca–Cl | 2.698 | 1 | 0.0038 | 0.0043 | 0.0061 | 0.0083 | 0.0119 | 0.0156 | 75% |
| Ca–Cl | 2.707 | 1 | 0.0040 | 0.0046 | 0.0066 | 0.0090 | 0.0130 | 0.0171 | 77% |
| Ca–Cl | 2.709 | 1 | 0.0038 | 0.0044 | 0.0062 | 0.0084 | 0.0120 | 0.0158 | 75% |
| Ca–Cl | 2.710 | 1 | 0.0038 | 0.0044 | 0.0062 | 0.0085 | 0.0121 | 0.0159 | 77% |
| Ca–Cl | 2.725 | 1 | 0.0039 | 0.0045 | 0.0064 | 0.0088 | 0.0126 | 0.0165 | 71% |
| Sr–Cl | 2.801 | 1 | 0.0031 | 0.0036 | 0.0051 | 0.0071 | 0.0102 | 0.0134 | 81% |
| Sr–Cl | 2.803 | 1 | 0.0031 | 0.0036 | 0.0052 | 0.0071 | 0.0102 | 0.0135 | 81% |
| Sr–Cl | 2.816 | 1 | 0.0031 | 0.0037 | 0.0054 | 0.0074 | 0.0107 | 0.0141 | 79% |
| Sr–Cl | 2.821 | 1 | 0.0031 | 0.0037 | 0.0054 | 0.0075 | 0.0107 | 0.0141 | 74% |
| Sr–Cl | 2.821 | 1 | 0.0031 | 0.0037 | 0.0055 | 0.0076 | 0.0110 | 0.0144 | 79% |
| Sr–Cl | 2.823 | 1 | 0.0032 | 0.0037 | 0.0055 | 0.0076 | 0.0110 | 0.0145 | 81% |
| Sr–Cl | 2.823 | 1 | 0.0032 | 0.0037 | 0.0055 | 0.0076 | 0.0109 | 0.0144 | 81% |
| Sr–Cl | 2.826 | 1 | 0.0032 | 0.0038 | 0.0055 | 0.0077 | 0.0111 | 0.0146 | 81% |
| Sr–Cl | 2.836 | 1 | 0.0032 | 0.0039 | 0.0057 | 0.0080 | 0.0115 | 0.0152 | 81% |
| Sr–Cl | 2.837 | 1 | 0.0033 | 0.0039 | 0.0059 | 0.0082 | 0.0118 | 0.0155 | 73% |
| Sr–Cl | 2.860 | 1 | 0.0034 | 0.0042 | 0.0064 | 0.0090 | 0.0130 | 0.0171 | 71% |
| Sr–Cl | 2.939 | 1 | 0.0039 | 0.0055 | 0.0090 | 0.0128 | 0.0188 | 0.0249 | 60% |
| Cs–Cl | 3.427 | 1 | 0.0061 | 0.0108 | 0.0196 | 0.0288 | 0.0428 | 0.0569 | 74% |
| Cs–Cl | 3.432 | 1 | 0.0060 | 0.0104 | 0.0188 | 0.0277 | 0.0411 | 0.0546 | 66% |
| Cs–Cl | 3.442 | 1 | 0.0063 | 0.0112 | 0.0203 | 0.0299 | 0.0444 | 0.0591 | 73% |
| Cs–Cl | 3.446 | 1 | 0.0062 | 0.0111 | 0.0202 | 0.0296 | 0.0441 | 0.0585 | 70% |
| Cs–Cl | 3.458 | 1 | 0.0068 | 0.0133 | 0.0245 | 0.0361 | 0.0537 | 0.0715 | 68% |
| Cs–Cl | 3.479 | 1 | 0.0067 | 0.0129 | 0.0238 | 0.0351 | 0.0522 | 0.0694 | 63% |
| Cs–Cl | 3.482 | 1 | 0.0069 | 0.0133 | 0.0246 | 0.0363 | 0.0541 | 0.0719 | 62% |
| Cs–Cl | 3.488 | 1 | 0.0070 | 0.0140 | 0.0258 | 0.0382 | 0.0569 | 0.0756 | 60% |
| Cs–Cl | 3.489 | 1 | 0.0070 | 0.0135 | 0.0250 | 0.0369 | 0.0550 | 0.0731 | 60% |
| Cs–Cl | 3.489 | 1 | 0.0069 | 0.0132 | 0.0243 | 0.0359 | 0.0535 | 0.0711 | 69% |
| Cs–Cl | 3.490 | 1 | 0.0070 | 0.0136 | 0.0252 | 0.0372 | 0.0554 | 0.0736 | 61% |
| Cs–Cl | 3.494 | 1 | 0.0067 | 0.0128 | 0.0235 | 0.0347 | 0.0516 | 0.0687 | 56% |
| Cs–Cl | 3.498 | 1 | 0.0071 | 0.0142 | 0.0263 | 0.0389 | 0.0579 | 0.0770 | 59% |
| Cs–Cl | 3.499 | 1 | 0.0069 | 0.0133 | 0.0245 | 0.0362 | 0.0539 | 0.0717 | 58% |
| Cs–Cl | 3.502 | 1 | 0.0070 | 0.0136 | 0.0252 | 0.0372 | 0.0554 | 0.0737 | 57% |
| Cs–Cl | 3.506 | 1 | 0.0074 | 0.0156 | 0.0290 | 0.0429 | 0.0640 | 0.0852 | 61% |
| Cs–Cl | 3.508 | 1 | 0.0073 | 0.0150 | 0.0280 | 0.0414 | 0.0617 | 0.0821 | 63% |
| Cs–Cl | 3.511 | 1 | 0.0072 | 0.0147 | 0.0274 | 0.0405 | 0.0603 | 0.0802 | 60% |
| Cs–Cl | 3.513 | 1 | 0.0074 | 0.0152 | 0.0284 | 0.0419 | 0.0625 | 0.0832 | 65% |
| Cs–Cl | 3.516 | 1 | 0.0072 | 0.0147 | 0.0273 | 0.0403 | 0.0600 | 0.0799 | 58% |
| Cs–Cl | 3.525 | 1 | 0.0077 | 0.0164 | 0.0308 | 0.0456 | 0.0680 | 0.0905 | 64% |
| Cs–Cl | 3.525 | 1 | 0.0079 | 0.0170 | 0.0319 | 0.0472 | 0.0704 | 0.0937 | 57% |
| Cs–Cl | 3.530 | 1 | 0.0074 | 0.0152 | 0.0283 | 0.0418 | 0.0623 | 0.0829 | 53% |
| Cs–Cl | 3.536 | 1 | 0.0082 | 0.0180 | 0.0339 | 0.0502 | 0.0749 | 0.0996 | 60% |
| Cs–Cl | 3.538 | 1 | 0.0070 | 0.0141 | 0.0261 | 0.0385 | 0.0574 | 0.0763 | 53% |
| Cs–Cl | 3.539 | 1 | 0.0082 | 0.0179 | 0.0337 | 0.0499 | 0.0745 | 0.0991 | 56% |
| Cs–Cl | 3.551 | 1 | 0.0087 | 0.0203 | 0.0385 | 0.0571 | 0.0853 | 0.1136 | 61% |
| Cs–Cl | 3.578 | 1 | 0.0091 | 0.0218 | 0.0415 | 0.0617 | 0.0921 | 0.1226 | 48% |
| Cs–Cl | 3.578 | 1 | 0.0079 | 0.0172 | 0.0323 | 0.0478 | 0.0713 | 0.0949 | 55% |
| Cs–Cl | 3.580 | 1 | 0.0077 | 0.0168 | 0.0316 | 0.0468 | 0.0699 | 0.0930 | 50% |
| Cs–Cl | 3.583 | 1 | 0.0075 | 0.0163 | 0.0305 | 0.0451 | 0.0673 | 0.0895 | 45% |
| Cs–Cl | 3.598 | 1 | 0.0090 | 0.0215 | 0.0409 | 0.0607 | 0.0907 | 0.1207 | 50% |
| Cs–Cl | 3.603 | 1 | 0.0081 | 0.0186 | 0.0351 | 0.0521 | 0.0778 | 0.1035 | 54% |
| Cs–Cl | 3.606 | 1 | 0.0092 | 0.0221 | 0.0422 | 0.0627 | 0.0936 | 0.1247 | 55% |
| Cs–Cl | 3.608 | 1 | 0.0105 | 0.0280 | 0.0539 | 0.0802 | 0.1200 | 0.1598 | 44% |
| Cs–Cl | 3.612 | 1 | 0.0097 | 0.0246 | 0.0470 | 0.0700 | 0.1046 | 0.1392 | 39% |
| Cs–Cl | 3.627 | 1 | 0.0082 | 0.0185 | 0.0350 | 0.0519 | 0.0775 | 0.1031 | 35% |
| Cs–Cl | 3.632 | 1 | 0.0109 | 0.0291 | 0.0561 | 0.0836 | 0.1250 | 0.1665 | 36% |
| Cs–Cl | 3.634 | 1 | 0.0102 | 0.0256 | 0.0491 | 0.0730 | 0.1091 | 0.1453 | 46% |
| Cs–Cl | 3.638 | 1 | 0.0107 | 0.0280 | 0.0539 | 0.0803 | 0.1200 | 0.1598 | 41% |
| Cs–Cl | 3.642 | 1 | 0.0103 | 0.0270 | 0.0518 | 0.0771 | 0.1153 | 0.1536 | 35% |
| Cs–Cl | 3.646 | 1 | 0.0100 | 0.0253 | 0.0484 | 0.0720 | 0.1076 | 0.1433 | 49% |
| Cs–Cl | 3.652 | 1 | 0.0083 | 0.0191 | 0.0362 | 0.0537 | 0.0802 | 0.1067 | 37% |
| Cs–Cl | 3.658 | 1 | 0.0103 | 0.0271 | 0.0521 | 0.0775 | 0.1159 | 0.1543 | 35% |
| Cs–Cl | 3.660 | 1 | 0.0122 | 0.0346 | 0.0670 | 0.1000 | 0.1496 | 0.1992 | 33% |
| Cs–Cl | 3.666 | 1 | 0.0101 | 0.0258 | 0.0494 | 0.0735 | 0.1099 | 0.1463 | 32% |
| Cs–Cl | 3.667 | 1 | 0.0117 | 0.0332 | 0.0644 | 0.0959 | 0.1435 | 0.1912 | 36% |
| Cs–Cl | 3.676 | 1 | 0.0090 | 0.0215 | 0.0409 | 0.0607 | 0.0907 | 0.1207 | 35% |
| Cs–Cl | 3.677 | 1 | 0.0113 | 0.0314 | 0.0607 | 0.0905 | 0.1353 | 0.1802 | 30% |
| Cs–Cl | 3.684 | 1 | 0.0100 | 0.0259 | 0.0497 | 0.0739 | 0.1104 | 0.1470 | 28% |
| Cs–Cl | 3.690 | 1 | 0.0085 | 0.0197 | 0.0374 | 0.0555 | 0.0829 | 0.1103 | 29% |
| Cs–Cl | 3.693 | 1 | 0.0108 | 0.0283 | 0.0545 | 0.0811 | 0.1213 | 0.1616 | 29% |
| Cs–Cl | 3.695 | 1 | 0.0114 | 0.0321 | 0.0620 | 0.0924 | 0.1382 | 0.1841 | 29% |
| Cs–Cl | 3.695 | 1 | 0.0113 | 0.0303 | 0.0584 | 0.0870 | 0.1302 | 0.1734 | 35% |
| Cs–Cl | 3.697 | 1 | 0.0122 | 0.0352 | 0.0684 | 0.1020 | 0.1525 | 0.2032 | 21% |
| Cs–Cl | 3.703 | 1 | 0.0100 | 0.0261 | 0.0500 | 0.0744 | 0.1112 | 0.1481 | 31% |
| Cs–Cl | 3.705 | 1 | 0.0105 | 0.0280 | 0.0538 | 0.0801 | 0.1198 | 0.1596 | 25% |
| Cs–Cl | 3.709 | 1 | 0.0117 | 0.0335 | 0.0648 | 0.0966 | 0.1445 | 0.1925 | 29% |
| Cs–Cl | 3.718 | 1 | 0.0112 | 0.0308 | 0.0594 | 0.0885 | 0.1323 | 0.1763 | 23% |
| Cs–Cl | 3.727 | 1 | 0.0092 | 0.0225 | 0.0429 | 0.0637 | 0.0952 | 0.1267 | 30% |
| Cs–Cl | 3.737 | 1 | 0.0137 | 0.0420 | 0.0818 | 0.1221 | 0.1828 | 0.2435 | 27% |
| Cs–Cl | 3.737 | 1 | 0.0103 | 0.0274 | 0.0527 | 0.0785 | 0.1173 | 0.1562 | 15% |
| Cs–Cl | 3.741 | 1 | 0.0111 | 0.0300 | 0.0579 | 0.0863 | 0.1290 | 0.1718 | 20% |
| Cs–Cl | 3.746 | 1 | 0.0143 | 0.0441 | 0.0860 | 0.1285 | 0.1923 | 0.2562 | 13% |
| Cs–Cl | 3.747 | 1 | 0.0109 | 0.0299 | 0.0577 | 0.0859 | 0.1284 | 0.1710 | 27% |
| Cs–Cl | 3.747 | 1 | 0.0104 | 0.0272 | 0.0523 | 0.0778 | 0.1163 | 0.1549 | 23% |
| Cs–Cl | 3.748 | 1 | 0.0093 | 0.0235 | 0.0449 | 0.0667 | 0.0997 | 0.1328 | 20% |
| Cs–Cl | 3.749 | 1 | 0.0131 | 0.0390 | 0.0759 | 0.1133 | 0.1695 | 0.2259 | 16% |
| Cs–Cl | 3.758 | 1 | 0.0132 | 0.0393 | 0.0765 | 0.1142 | 0.1709 | 0.2276 | 15% |
| Cs–Cl | 3.760 | 1 | 0.0111 | 0.0305 | 0.0589 | 0.0877 | 0.1311 | 0.1747 | 25% |
| Cs–Cl | 3.767 | 1 | 0.0145 | 0.0452 | 0.0883 | 0.1318 | 0.1974 | 0.2630 | 7% |
| Cs–Cl | 3.771 | 1 | 0.0101 | 0.0263 | 0.0506 | 0.0753 | 0.1125 | 0.1498 | 25% |
| Cs–Cl | 3.781 | 1 | 0.0126 | 0.0378 | 0.0735 | 0.1097 | 0.1642 | 0.2187 | 7% |
| Cs–Cl | 3.788 | 1 | 0.0127 | 0.0372 | 0.0723 | 0.1078 | 0.1614 | 0.2150 | 17% |
| Cs–Cl | 3.792 | 1 | 0.0140 | 0.0436 | 0.0850 | 0.1269 | 0.1900 | 0.2531 | 5% |
| Cs–Cl | 3.793 | 1 | 0.0125 | 0.0374 | 0.0728 | 0.1085 | 0.1624 | 0.2163 | 9% |
| Cs–Cl | 3.796 | 1 | 0.0118 | 0.0338 | 0.0655 | 0.0976 | 0.1460 | 0.1945 | 19% |
| Cs–Cl | 3.796 | 1 | 0.0116 | 0.0331 | 0.0640 | 0.0954 | 0.1427 | 0.1900 | 18% |
| Cs–Cl | 3.796 | 1 | 0.0175 | 0.0591 | 0.1161 | 0.1735 | 0.2598 | 0.3463 | 4% |
| Cs–Cl | 3.800 | 1 | 0.0133 | 0.0409 | 0.0797 | 0.1189 | 0.1779 | 0.2371 | 12% |
| Cs–Cl | 3.801 | 1 | 0.0143 | 0.0448 | 0.0874 | 0.1305 | 0.1954 | 0.2604 | 0% |
| Cs–Cl | 3.802 | 1 | 0.0134 | 0.0402 | 0.0783 | 0.1168 | 0.1748 | 0.2329 | 15% |
| Cs–Cl | 3.810 | 1 | 0.0115 | 0.0322 | 0.0623 | 0.0929 | 0.1390 | 0.1851 | 13% |
| Cs–Cl | 3.811 | 1 | 0.0133 | 0.0406 | 0.0792 | 0.1181 | 0.1768 | 0.2355 | 13% |
| Cs–Cl | 3.820 | 1 | 0.0114 | 0.0321 | 0.0621 | 0.0926 | 0.1385 | 0.1845 | 14% |
| Cs–Cl | 3.821 | 1 | 0.0145 | 0.0450 | 0.0879 | 0.1312 | 0.1964 | 0.2617 | 8% |
| Cs–Cl | 3.825 | 1 | 0.0120 | 0.0344 | 0.0667 | 0.0994 | 0.1487 | 0.1981 | 22% |
| Cs–Cl | 3.830 | 1 | 0.0120 | 0.0351 | 0.0680 | 0.1014 | 0.1518 | 0.2021 | 4% |
| Cs–Cl | 3.830 | 1 | 0.0132 | 0.0402 | 0.0783 | 0.1169 | 0.1749 | 0.2330 | 8% |
| Cs–Cl | 3.839 | 1 | 0.0135 | 0.0418 | 0.0814 | 0.1215 | 0.1818 | 0.2423 | 7% |
| Cs–Cl | 3.844 | 1 | 0.0124 | 0.0373 | 0.0724 | 0.1080 | 0.1616 | 0.2153 | 8% |
| Cs–Cl | 3.845 | 1 | 0.0149 | 0.0472 | 0.0923 | 0.1379 | 0.2064 | 0.2750 | −3% |
| Cs–Cl | 3.846 | 1 | 0.0155 | 0.0497 | 0.0972 | 0.1452 | 0.2175 | 0.2898 | 3% |
| Cs–Cl | 3.850 | 1 | 0.0117 | 0.0349 | 0.0678 | 0.1011 | 0.1513 | 0.2015 | 11% |
| Cs–Cl | 3.855 | 1 | 0.0142 | 0.0447 | 0.0872 | 0.1303 | 0.1950 | 0.2598 | 1% |
| Cs–Cl | 3.884 | 1 | 0.0165 | 0.0555 | 0.1088 | 0.1626 | 0.2435 | 0.3245 | 0% |
| Cs–Cl | 3.888 | 1 | 0.0130 | 0.0384 | 0.0746 | 0.1113 | 0.1666 | 0.2219 | 2% |
| Cs–Cl | 3.888 | 1 | 0.0119 | 0.0344 | 0.0667 | 0.0995 | 0.1489 | 0.1983 | 3% |
| Cs–Cl | 3.890 | 1 | 0.0138 | 0.0437 | 0.0852 | 0.1272 | 0.1904 | 0.2537 | 2% |
| Cs–Cl | 3.891 | 1 | 0.0151 | 0.0492 | 0.0962 | 0.1437 | 0.2151 | 0.2866 | −9% |
| Cs–Cl | 3.904 | 1 | 0.0148 | 0.0478 | 0.0934 | 0.1395 | 0.2089 | 0.2783 | −8% |
| Cs–Cl | 3.905 | 1 | 0.0167 | 0.0570 | 0.1118 | 0.1671 | 0.2503 | 0.3335 | −11% |
| Cs–Cl | 3.909 | 1 | 0.0127 | 0.0376 | 0.0731 | 0.1090 | 0.1631 | 0.2173 | −1% |
| Cs–Cl | 3.921 | 1 | 0.0153 | 0.0500 | 0.0978 | 0.1461 | 0.2188 | 0.2915 | −5% |
| Cs–Cl | 3.955 | 1 | 0.0138 | 0.0436 | 0.0851 | 0.1271 | 0.1902 | 0.2534 | −6% |
| Cs–Cl | 3.955 | 1 | 0.0152 | 0.0491 | 0.0961 | 0.1436 | 0.2150 | 0.2865 | −6% |
| Cs–Cl | 3.974 | 1 | 0.0205 | 0.0736 | 0.1451 | 0.2170 | 0.3252 | 0.4334 | −18% |
| Cs–Cl | 3.991 | 1 | 0.0165 | 0.0564 | 0.1106 | 0.1653 | 0.2475 | 0.3299 | −8% |
| Cs–Cl | 3.991 | 1 | 0.0127 | 0.0393 | 0.0765 | 0.1141 | 0.1708 | 0.2276 | −5% |
| Cs–Cl | 3.997 | 1 | 0.0147 | 0.0464 | 0.0908 | 0.1355 | 0.2029 | 0.2703 | −4% |
| Cs–Cl | 4.035 | 1 | 0.0121 | 0.0365 | 0.0709 | 0.1058 | 0.1582 | 0.2108 | −7% |
| Cs–Cl | 4.048 | 1 | 0.0162 | 0.0536 | 0.1050 | 0.1570 | 0.2350 | 0.3132 | −17% |
| Cs–Cl | 4.063 | 1 | 0.0158 | 0.0538 | 0.1056 | 0.1578 | 0.2363 | 0.3148 | −15% |
| Cs–Cl | 4.075 | 1 | 0.0194 | 0.0703 | 0.1385 | 0.2072 | 0.3104 | 0.4137 | −28% |
| Cs–Cl | 4.093 | 1 | 0.0139 | 0.0457 | 0.0893 | 0.1333 | 0.1995 | 0.2659 | −24% |
| Cs–Cl | 4.113 | 1 | 0.0177 | 0.0615 | 0.1209 | 0.1807 | 0.2706 | 0.3606 | −19% |
| Cs–Cl | 4.129 | 1 | 0.0157 | 0.0532 | 0.1042 | 0.1557 | 0.2332 | 0.3107 | −22% |
| Cs–Cl | 4.144 | 1 | 0.0157 | 0.0522 | 0.1023 | 0.1528 | 0.2288 | 0.3049 | −18% |
| Cs–Cl | 4.173 | 1 | 0.0143 | 0.0468 | 0.0916 | 0.1368 | 0.2047 | 0.2728 | −17% |
| Eu–Cl | 2.807 | 1 | 0.0029 | 0.0035 | 0.0053 | 0.0074 | 0.0107 | 0.0141 | 84% |
| Eu–Cl | 2.808 | 1 | 0.0029 | 0.0035 | 0.0052 | 0.0073 | 0.0106 | 0.0139 | 83% |
| Eu–Cl | 2.810 | 1 | 0.0029 | 0.0035 | 0.0053 | 0.0074 | 0.0107 | 0.0141 | 83% |
| Eu–Cl | 2.815 | 1 | 0.0029 | 0.0036 | 0.0055 | 0.0076 | 0.0111 | 0.0146 | 83% |
| Eu–Cl | 2.818 | 1 | 0.0030 | 0.0036 | 0.0055 | 0.0077 | 0.0111 | 0.0146 | 82% |
| Eu–Cl | 2.820 | 1 | 0.0031 | 0.0038 | 0.0058 | 0.0081 | 0.0118 | 0.0155 | 82% |
| Eu–Cl | 2.821 | 1 | 0.0031 | 0.0038 | 0.0058 | 0.0081 | 0.0117 | 0.0155 | 83% |
| Eu–Cl | 2.830 | 1 | 0.0030 | 0.0038 | 0.0058 | 0.0081 | 0.0118 | 0.0156 | 80% |
| Eu–Cl | 2.847 | 1 | 0.0032 | 0.0041 | 0.0064 | 0.0090 | 0.0131 | 0.0174 | 72% |
| Eu–Cl | 2.862 | 1 | 0.0031 | 0.0040 | 0.0062 | 0.0088 | 0.0128 | 0.0168 | 71% |
| Eu–Cl | 2.863 | 1 | 0.0031 | 0.0041 | 0.0064 | 0.0090 | 0.0131 | 0.0173 | 71% |
| Eu–Cl | 2.871 | 1 | 0.0033 | 0.0044 | 0.0069 | 0.0098 | 0.0144 | 0.0190 | 70% |
| Hg–Cl | 2.353 | 1 | 0.0019 | 0.0021 | 0.0027 | 0.0035 | 0.0050 | 0.0065 | 91% |
| Hg–Cl | 2.354 | 1 | 0.0019 | 0.0021 | 0.0027 | 0.0036 | 0.0050 | 0.0065 | 91% |
| Hg–Cl | 2.396 | 1 | 0.0021 | 0.0024 | 0.0033 | 0.0045 | 0.0064 | 0.0083 | 90% |
| Hg–Cl | 2.397 | 1 | 0.0021 | 0.0024 | 0.0032 | 0.0043 | 0.0061 | 0.0080 | 90% |
| Hg–Cl | 2.419 | 1 | 0.0023 | 0.0029 | 0.0042 | 0.0057 | 0.0083 | 0.0109 | 85% |
| Hg–Cl | 2.436 | 1 | 0.0024 | 0.0031 | 0.0046 | 0.0064 | 0.0092 | 0.0122 | 83% |
| Hg–Cl | 2.440 | 1 | 0.0024 | 0.0031 | 0.0046 | 0.0064 | 0.0092 | 0.0121 | 85% |
| Hg–Cl | 2.488 | 1 | 0.0027 | 0.0037 | 0.0059 | 0.0083 | 0.0120 | 0.0159 | 76% |
| Hg–Cl | 2.607 | 1 | 0.0033 | 0.0048 | 0.0078 | 0.0111 | 0.0164 | 0.0216 | 78% |
| Hg–Cl | 2.633 | 1 | 0.0037 | 0.0059 | 0.0101 | 0.0147 | 0.0217 | 0.0287 | 69% |
| Hg–Cl | 2.656 | 1 | 0.0032 | 0.0049 | 0.0082 | 0.0118 | 0.0173 | 0.0229 | 71% |
| Hg–Cl | 2.683 | 1 | 0.0035 | 0.0056 | 0.0094 | 0.0136 | 0.0200 | 0.0265 | 71% |
| Hg–Cl | 2.728 | 1 | 0.0039 | 0.0069 | 0.0120 | 0.0175 | 0.0259 | 0.0344 | 59% |
| Hg–Cl | 2.734 | 1 | 0.0037 | 0.0062 | 0.0108 | 0.0156 | 0.0231 | 0.0306 | 60% |
| Hg–Cl | 2.765 | 1 | 0.0045 | 0.0091 | 0.0164 | 0.0241 | 0.0358 | 0.0475 | 50% |
| Hg–Cl | 2.781 | 1 | 0.0043 | 0.0079 | 0.0141 | 0.0206 | 0.0306 | 0.0406 | 50% |
| Hg–Cl | 2.784 | 1 | 0.0038 | 0.0065 | 0.0113 | 0.0164 | 0.0242 | 0.0321 | 59% |
| Hg–Cl | 2.826 | 1 | 0.0043 | 0.0078 | 0.0138 | 0.0202 | 0.0300 | 0.0398 | 49% |
| Hg–Cl | 2.933 | 1 | 0.0044 | 0.0092 | 0.0167 | 0.0245 | 0.0363 | 0.0483 | 48% |
| Hg–Cl | 3.013 | 1 | 0.0048 | 0.0106 | 0.0195 | 0.0287 | 0.0427 | 0.0568 | 34% |
| Hg–Cl | 3.052 | 1 | 0.0045 | 0.0101 | 0.0184 | 0.0272 | 0.0404 | 0.0537 | 44% |
| Hg–Cl | 3.096 | 1 | 0.0055 | 0.0137 | 0.0258 | 0.0381 | 0.0569 | 0.0756 | 23% |
| Hg–Cl | 3.159 | 1 | 0.0045 | 0.0103 | 0.0190 | 0.0280 | 0.0417 | 0.0554 | 38% |
| Hg–Cl | 3.160 | 1 | 0.0046 | 0.0110 | 0.0204 | 0.0300 | 0.0447 | 0.0594 | 37% |
| Pb–Cl | 2.702 | 1 | 0.0030 | 0.0038 | 0.0058 | 0.0082 | 0.0120 | 0.0158 | 83% |
| Pb–Cl | 2.748 | 1 | 0.0033 | 0.0044 | 0.0071 | 0.0102 | 0.0149 | 0.0197 | 80% |
| Pb–Cl | 2.756 | 1 | 0.0034 | 0.0048 | 0.0079 | 0.0113 | 0.0166 | 0.0220 | 68% |
| Pb–Cl | 2.774 | 1 | 0.0034 | 0.0047 | 0.0076 | 0.0109 | 0.0160 | 0.0212 | 67% |
| Pb–Cl | 2.779 | 1 | 0.0032 | 0.0043 | 0.0069 | 0.0099 | 0.0145 | 0.0191 | 80% |
| Pb–Cl | 2.802 | 1 | 0.0033 | 0.0045 | 0.0073 | 0.0104 | 0.0152 | 0.0201 | 79% |
| Pb–Cl | 2.867 | 1 | 0.0038 | 0.0054 | 0.0091 | 0.0131 | 0.0193 | 0.0256 | 74% |
| Pb–Cl | 2.890 | 1 | 0.0036 | 0.0056 | 0.0095 | 0.0137 | 0.0202 | 0.0267 | 59% |
| Pb–Cl | 2.895 | 1 | 0.0035 | 0.0054 | 0.0090 | 0.0130 | 0.0191 | 0.0252 | 60% |
| Pb–Cl | 2.909 | 1 | 0.0038 | 0.0056 | 0.0095 | 0.0137 | 0.0202 | 0.0268 | 72% |
| Pb–Cl | 2.910 | 1 | 0.0037 | 0.0059 | 0.0100 | 0.0145 | 0.0214 | 0.0283 | 68% |
| Pb–Cl | 3.023 | 1 | 0.0037 | 0.0063 | 0.0109 | 0.0159 | 0.0234 | 0.0311 | 64% |
| Cs–Hg | 4.255 | 1 | 0.0045 | 0.0130 | 0.0253 | 0.0377 | 0.0565 | 0.0752 | 39% |
| Cs–Hg | 4.413 | 1 | 0.0049 | 0.0149 | 0.0290 | 0.0433 | 0.0648 | 0.0863 | 32% |
| Cs–Hg | 4.443 | 1 | 0.0048 | 0.0142 | 0.0277 | 0.0413 | 0.0619 | 0.0824 | 31% |
| Cs–Hg | 4.450 | 1 | 0.0058 | 0.0191 | 0.0375 | 0.0561 | 0.0839 | 0.1119 | 26% |
| Cs–Hg | 4.453 | 1 | 0.0059 | 0.0197 | 0.0387 | 0.0578 | 0.0866 | 0.1154 | 36% |
| Cs–Hg | 4.499 | 1 | 0.0053 | 0.0167 | 0.0327 | 0.0488 | 0.0731 | 0.0973 | 28% |
| Cs–Hg | 4.506 | 1 | 0.0054 | 0.0170 | 0.0333 | 0.0497 | 0.0745 | 0.0992 | 27% |
| Cs–Hg | 4.521 | 1 | 0.0055 | 0.0175 | 0.0343 | 0.0513 | 0.0768 | 0.1024 | 29% |
| Cs–Hg | 4.524 | 1 | 0.0046 | 0.0136 | 0.0266 | 0.0396 | 0.0593 | 0.0790 | 38% |
| Cs–Hg | 4.526 | 1 | 0.0056 | 0.0183 | 0.0358 | 0.0535 | 0.0800 | 0.1067 | 37% |
| Cs–Hg | 4.534 | 1 | 0.0051 | 0.0159 | 0.0311 | 0.0465 | 0.0696 | 0.0928 | 30% |
| Cs–Hg | 4.538 | 1 | 0.0052 | 0.0165 | 0.0323 | 0.0482 | 0.0722 | 0.0962 | 25% |
| Cs–Hg | 4.575 | 1 | 0.0054 | 0.0170 | 0.0333 | 0.0497 | 0.0745 | 0.0992 | 29% |
| Cs–Hg | 4.581 | 1 | 0.0060 | 0.0198 | 0.0389 | 0.0582 | 0.0871 | 0.1161 | 26% |
| Cs–Hg | 4.604 | 1 | 0.0061 | 0.0203 | 0.0398 | 0.0596 | 0.0892 | 0.1189 | 26% |
| Cs–Hg | 4.605 | 1 | 0.0065 | 0.0225 | 0.0442 | 0.0661 | 0.0990 | 0.1319 | 27% |
| Cs–Hg | 4.615 | 1 | 0.0052 | 0.0164 | 0.0320 | 0.0478 | 0.0715 | 0.0953 | 28% |
| Cs–Hg | 4.622 | 1 | 0.0054 | 0.0170 | 0.0333 | 0.0497 | 0.0744 | 0.0992 | 27% |
| Cs–Hg | 4.646 | 1 | 0.0050 | 0.0153 | 0.0299 | 0.0446 | 0.0667 | 0.0889 | 32% |
| Cs–Hg | 4.649 | 1 | 0.0057 | 0.0187 | 0.0366 | 0.0546 | 0.0818 | 0.1090 | 30% |
| Cs–Hg | 4.652 | 1 | 0.0055 | 0.0175 | 0.0342 | 0.0511 | 0.0765 | 0.1020 | 28% |
| Cs–Hg | 4.664 | 1 | 0.0046 | 0.0137 | 0.0267 | 0.0398 | 0.0596 | 0.0794 | 31% |
| Cs–Hg | 4.666 | 1 | 0.0058 | 0.0190 | 0.0374 | 0.0558 | 0.0836 | 0.1114 | 25% |
| Cs–Hg | 4.669 | 1 | 0.0064 | 0.0220 | 0.0432 | 0.0646 | 0.0968 | 0.1289 | 20% |
| Cs–Hg | 4.680 | 1 | 0.0058 | 0.0190 | 0.0373 | 0.0558 | 0.0835 | 0.1113 | 27% |
| Cs–Hg | 4.732 | 1 | 0.0052 | 0.0162 | 0.0316 | 0.0472 | 0.0707 | 0.0942 | 30% |
| Cs–Hg | 4.748 | 1 | 0.0067 | 0.0232 | 0.0456 | 0.0683 | 0.1023 | 0.1363 | 24% |
| Cs–Hg | 4.767 | 1 | 0.0062 | 0.0211 | 0.0414 | 0.0619 | 0.0927 | 0.1236 | 25% |
| Cs–Hg | 4.800 | 1 | 0.0061 | 0.0204 | 0.0400 | 0.0598 | 0.0896 | 0.1194 | 25% |
| Cs–Hg | 4.805 | 1 | 0.0055 | 0.0174 | 0.0341 | 0.0509 | 0.0762 | 0.1015 | 27% |
| Cs–Hg | 4.845 | 1 | 0.0056 | 0.0180 | 0.0353 | 0.0528 | 0.0790 | 0.1053 | 20% |
| Cs–Hg | 4.947 | 1 | 0.0054 | 0.0171 | 0.0335 | 0.0500 | 0.0748 | 0.0997 | 29% |

Where a shell is narrow, a measurement sees its thermal σ² and the static variance of its lengths added together. By kind, and split at any gap of over 0.2 Å, these are:

| Pair | Contacts in the primitive cell | Mean length (Å) | Static variance (Å²) | Thermal σ² at 20 K (Å²) | At 300 K | Range of lengths (Å) | Range of σ² at 300 K |
| --- | --- | --- | --- | --- | --- | --- | --- |
| Ca–Cl | 12 | 2.694 | 0.0003 | 0.0037 | 0.0080 | 2.665 to 2.725 | 0.0071 to 0.0090 |
| Sr–Cl | 12 | 2.834 | 0.0012 | 0.0032 | 0.0081 | 2.801 to 2.939 | 0.0071 to 0.0128 |
| Cs–Cl | 119 | 3.727 | 0.0319 | 0.0112 | 0.0909 | 3.427 to 4.173 | 0.0277 to 0.2170 |
| Eu–Cl | 12 | 2.831 | 0.0005 | 0.0031 | 0.0082 | 2.807 to 2.871 | 0.0073 to 0.0098 |
| Hg–Cl | 24 | 2.704 | 0.0663 | 0.0035 | 0.0160 | 2.353 to 3.160 | 0.0035 to 0.0381 |
| Pb–Cl | 12 | 2.838 | 0.0078 | 0.0035 | 0.0121 | 2.702 to 3.023 | 0.0082 to 0.0159 |
| Cs–Hg | 32 | 4.610 | 0.0194 | 0.0055 | 0.0519 | 4.255 to 4.947 | 0.0377 to 0.0683 |

#### Pair distribution

Every pair within 13.5 Å adds a Gaussian of variance σ² at its distance. With ρᵢⱼ(r) the pairs of two elements per Å and per atom, each counted from both of its atoms, ρ the atoms per Å³ and w an element's weight, G(r) = Σ wᵢ·wⱼ·ρᵢⱼ(r)/(⟨w⟩²·r) − 4πr·ρ. Here ρ = 1/32.236. For X-rays w is taken as the atomic number, and for neutrons it is the natural element's scattering length in pymatgen's table. At 300 K, in 1/Å²:

| r (Å) | X-rays | neutrons |
| --- | --- | --- |
| 1.20 | −0.47 | −0.47 |
| 1.30 | −0.51 | −0.51 |
| 1.40 | −0.55 | −0.55 |
| 1.50 | −0.58 | −0.58 |
| 1.60 | −0.62 | −0.62 |
| 1.70 | −0.66 | −0.66 |
| 1.80 | −0.70 | −0.70 |
| 1.90 | −0.74 | −0.74 |
| 2.00 | −0.78 | −0.78 |
| 2.10 | −0.82 | −0.82 |
| 2.20 | −0.84 | −0.84 |
| 2.30 | −0.58 | −0.48 |
| 2.40 | −0.24 | −0.01 |
| 2.50 | −0.47 | −0.30 |
| 2.60 | −0.32 | −0.06 |
| 2.70 | 0.34 | 0.73 |
| 2.80 | 0.83 | 1.20 |
| 2.90 | 0.29 | 0.51 |
| 3.00 | −0.47 | −0.38 |
| 3.10 | −0.74 | −0.70 |
| 3.20 | −0.72 | −0.70 |
| 3.30 | −0.55 | −0.51 |
| 3.40 | −0.30 | −0.12 |
| 3.50 | −0.08 | 0.41 |
| 3.60 | 0.05 | 0.98 |
| 3.70 | 0.05 | 1.42 |
| 3.80 | −0.05 | 1.60 |
| 3.90 | −0.20 | 1.46 |
| 4.00 | −0.36 | 1.07 |
| 4.10 | −0.45 | 0.54 |
| 4.20 | −0.40 | 0.01 |
| 4.30 | −0.15 | −0.40 |
| 4.40 | 0.28 | −0.64 |
| 4.50 | 0.81 | −0.75 |
| 4.60 | 1.27 | −0.75 |
| 4.70 | 1.49 | −0.73 |
| 4.80 | 1.35 | −0.81 |
| 4.90 | 0.92 | −0.95 |
| 5.00 | 0.44 | −1.05 |
| 5.10 | 0.15 | −1.05 |
| 5.20 | 0.21 | −0.89 |
| 5.30 | 0.53 | −0.59 |
| 5.40 | 0.75 | −0.31 |
| 5.50 | 0.63 | −0.12 |
| 5.60 | 0.30 | 0.11 |
| 5.70 | −0.03 | 0.26 |
| 5.80 | −0.24 | 0.33 |
| 5.90 | −0.29 | 0.50 |
| 6.00 | −0.19 | 0.77 |
| 6.10 | −0.07 | 1.00 |
| 6.20 | 0.00 | 1.11 |
| 6.30 | −0.01 | 1.09 |
| 6.40 | −0.10 | 0.95 |
| 6.50 | −0.26 | 0.71 |
| 6.60 | −0.47 | 0.42 |
| 6.70 | −0.70 | 0.10 |
| 6.80 | −0.93 | −0.21 |
| 6.90 | −1.14 | −0.48 |
| 7.00 | −1.31 | −0.69 |
| 7.10 | −1.38 | −0.81 |
| 7.20 | −1.31 | −0.79 |
| 7.30 | −1.02 | −0.62 |
| 7.40 | −0.49 | −0.30 |
| 7.50 | 0.19 | 0.11 |
| 7.60 | 0.78 | 0.47 |
| 7.70 | 1.07 | 0.68 |
| 7.80 | 0.99 | 0.73 |
| 7.90 | 0.67 | 0.67 |
| 8.00 | 0.27 | 0.59 |

#### Kinetic energies and isotopes

An atom's kinetic energy K is half of its share of every mode's energy, and its mean force constant is its mass times its mean square angular frequency. K exceeds the classical 3kT/2 by an amount that, when hot, goes as the force constant over the mass, so among one element's sites the stiffest draws the heavy isotopes most. Modes too soft to count elsewhere are given their classical energy here. For a nominal isotope one unit heavier than the element's mean mass m, whether or not it has one, ln β = (K/kT − 3/2)/(m + 1), to first order in the mass. For the first site below at 300 K that is (40.519/25.852 − 1.5)/(35.45 + 1) = 1.85×10⁻³. Between two phases at equilibrium the difference of their 1000 ln β is the vibrational part of the fractionation, per thousand. In the heaviest elements the nucleus's size matters more.

| Element | Atoms | Nearest neighbour (Å) | K at 20 K (meV) | K at 300 K | K at 600 K | Force constant (N/m) | 1000 ln β at 300 K | At 600 K |
| --- | --- | --- | --- | --- | --- | --- | --- | --- |
| Cl | 1 | 2.670 | 12.053 | 40.519 | 78.441 | 50 | 1.85 | 0.47 |
| Cl | 1 | 2.818 | 12.715 | 40.486 | 78.420 | 49 | 1.81 | 0.46 |
| Cl | 1 | 2.810 | 12.520 | 40.486 | 78.421 | 49 | 1.81 | 0.46 |
| Cl | 1 | 2.803 | 12.617 | 40.499 | 78.428 | 49 | 1.83 | 0.46 |
| Cl | 1 | 2.665 | 11.367 | 40.293 | 78.324 | 43 | 1.61 | 0.41 |
| Cl | 1 | 2.801 | 12.741 | 40.547 | 78.452 | 51 | 1.88 | 0.48 |
| Cl | 1 | 2.860 | 10.816 | 40.144 | 78.247 | 39 | 1.45 | 0.37 |
| Cl | 1 | 2.683 | 11.891 | 40.352 | 78.354 | 45 | 1.67 | 0.42 |
| Cl | 1 | 2.656 | 11.907 | 40.413 | 78.385 | 47 | 1.73 | 0.44 |
| Cl | 1 | 2.633 | 11.578 | 40.237 | 78.294 | 42 | 1.55 | 0.39 |
| Cl | 1 | 2.488 | 11.893 | 40.464 | 78.412 | 48 | 1.79 | 0.45 |
| Cl | 1 | 2.419 | 12.810 | 40.740 | 78.555 | 57 | 2.08 | 0.53 |
| Cl | 1 | 2.690 | 11.390 | 40.271 | 78.313 | 43 | 1.58 | 0.40 |
| Cl | 1 | 2.692 | 12.669 | 40.549 | 78.454 | 51 | 1.88 | 0.48 |
| Cl | 1 | 2.686 | 12.233 | 40.494 | 78.427 | 49 | 1.82 | 0.46 |
| Cl | 1 | 2.709 | 12.253 | 40.460 | 78.409 | 48 | 1.78 | 0.45 |
| Cl | 1 | 2.725 | 11.352 | 40.247 | 78.300 | 42 | 1.56 | 0.39 |
| Cl | 1 | 2.679 | 12.942 | 40.643 | 78.503 | 54 | 1.98 | 0.50 |
| Cl | 1 | 2.774 | 10.201 | 39.978 | 78.163 | 34 | 1.27 | 0.32 |
| Cl | 1 | 2.354 | 13.827 | 41.151 | 78.770 | 69 | 2.52 | 0.64 |
| Cl | 1 | 2.436 | 12.609 | 40.661 | 78.514 | 54 | 2.00 | 0.51 |
| Cl | 1 | 2.353 | 13.744 | 41.156 | 78.774 | 69 | 2.52 | 0.65 |
| Cl | 1 | 2.837 | 10.093 | 40.012 | 78.181 | 35 | 1.31 | 0.33 |
| Cl | 1 | 2.396 | 12.849 | 40.824 | 78.600 | 59 | 2.17 | 0.55 |
| Cl | 1 | 2.440 | 12.025 | 40.544 | 78.454 | 51 | 1.87 | 0.48 |
| Cl | 1 | 2.802 | 12.060 | 40.301 | 78.326 | 43 | 1.62 | 0.41 |
| Cl | 1 | 2.779 | 12.360 | 40.353 | 78.352 | 45 | 1.67 | 0.42 |
| Cl | 1 | 2.815 | 12.278 | 40.401 | 78.377 | 46 | 1.72 | 0.44 |
| Cl | 1 | 2.728 | 10.809 | 40.080 | 78.214 | 37 | 1.38 | 0.35 |
| Cl | 1 | 2.807 | 12.763 | 40.517 | 78.436 | 50 | 1.85 | 0.47 |
| Cl | 1 | 2.847 | 9.904 | 39.959 | 78.153 | 34 | 1.25 | 0.32 |
| Cl | 1 | 2.607 | 10.589 | 40.115 | 78.233 | 38 | 1.42 | 0.36 |
| Cl | 1 | 2.397 | 13.511 | 40.931 | 78.654 | 62 | 2.28 | 0.58 |
| Cl | 1 | 2.748 | 11.761 | 40.197 | 78.273 | 40 | 1.51 | 0.38 |
| Cl | 1 | 2.756 | 10.335 | 40.023 | 78.186 | 36 | 1.32 | 0.33 |
| Cl | 1 | 2.702 | 11.333 | 40.156 | 78.253 | 39 | 1.46 | 0.37 |
| Ca | 1 | 2.665 | 19.062 | 42.198 | 79.296 | 111 | 3.22 | 0.82 |
| Ca | 1 | 2.686 | 18.802 | 42.110 | 79.251 | 108 | 3.14 | 0.80 |
| Sr | 1 | 2.821 | 12.258 | 40.332 | 78.341 | 109 | 0.68 | 0.17 |
| Sr | 1 | 2.801 | 11.958 | 40.264 | 78.307 | 105 | 0.65 | 0.16 |
| Cs | 1 | 3.498 | 4.830 | 38.978 | 77.656 | 21 | 0.06 | 0.01 |
| Cs | 1 | 3.446 | 4.854 | 38.985 | 77.660 | 22 | 0.06 | 0.02 |
| Cs | 1 | 3.502 | 4.505 | 38.942 | 77.638 | 17 | 0.05 | 0.01 |
| Cs | 1 | 3.511 | 4.342 | 38.927 | 77.631 | 16 | 0.04 | 0.01 |
| Cs | 1 | 3.479 | 4.869 | 38.988 | 77.661 | 22 | 0.06 | 0.02 |
| Cs | 1 | 3.432 | 4.824 | 38.980 | 77.657 | 21 | 0.06 | 0.01 |
| Cs | 1 | 3.598 | 4.222 | 38.914 | 77.624 | 14 | 0.04 | 0.01 |
| Cs | 1 | 3.490 | 4.485 | 38.942 | 77.638 | 17 | 0.05 | 0.01 |
| Cs | 1 | 3.427 | 4.719 | 38.974 | 77.654 | 21 | 0.06 | 0.01 |
| Cs | 1 | 3.458 | 4.809 | 38.983 | 77.659 | 22 | 0.06 | 0.01 |
| Cs | 1 | 3.494 | 4.678 | 38.958 | 77.646 | 19 | 0.05 | 0.01 |
| Cs | 1 | 3.525 | 4.522 | 38.945 | 77.639 | 18 | 0.05 | 0.01 |
| Eu | 1 | 2.808 | 8.908 | 39.643 | 77.992 | 105 | 0.22 | 0.06 |
| Eu | 1 | 2.807 | 8.825 | 39.623 | 77.982 | 103 | 0.21 | 0.05 |
| Hg | 1 | 2.440 | 6.969 | 39.401 | 77.871 | 101 | 0.12 | 0.03 |
| Hg | 1 | 2.353 | 7.188 | 39.603 | 77.978 | 135 | 0.16 | 0.04 |
| Hg | 1 | 2.419 | 7.132 | 39.456 | 77.900 | 110 | 0.13 | 0.03 |
| Hg | 1 | 2.396 | 6.942 | 39.480 | 77.913 | 114 | 0.13 | 0.03 |
| Pb | 1 | 2.774 | 6.940 | 39.280 | 77.808 | 83 | 0.09 | 0.02 |
| Pb | 1 | 2.702 | 7.036 | 39.302 | 77.819 | 87 | 0.10 | 0.02 |

### Ordering F2-392

The phonons are the learned potential's, from a supercell of 300 atoms and a mesh of 12×6×4 wave vectors. Distances are those of its static structure, with no thermal expansion.

#### Near contacts

Each row is a set of contacts that symmetry makes equal, in the first shell of its two elements. Two elements are listed if their shortest distance is within 1.25 times the larger of their nearest-neighbour distances. A shell ends at the widest gap in their distances that begins within 1.35 times the shortest. σ² is in Å². The last column is the share of the two atoms' separate motion at 300 K that their moving together removes.

| Pair | Length (Å) | In the primitive cell | σ² at 20 K | σ² at 100 K | σ² at 200 K | σ² at 300 K | σ² at 450 K | σ² at 600 K | Correlation |
| --- | --- | --- | --- | --- | --- | --- | --- | --- | --- |
| Ca–Cl | 2.665 | 1 | 0.0035 | 0.0038 | 0.0052 | 0.0070 | 0.0099 | 0.0130 | 80% |
| Ca–Cl | 2.669 | 1 | 0.0035 | 0.0039 | 0.0053 | 0.0072 | 0.0102 | 0.0133 | 79% |
| Ca–Cl | 2.680 | 1 | 0.0035 | 0.0040 | 0.0055 | 0.0074 | 0.0105 | 0.0138 | 78% |
| Ca–Cl | 2.692 | 1 | 0.0037 | 0.0042 | 0.0058 | 0.0079 | 0.0113 | 0.0148 | 78% |
| Ca–Cl | 2.694 | 1 | 0.0039 | 0.0045 | 0.0063 | 0.0087 | 0.0124 | 0.0163 | 76% |
| Ca–Cl | 2.695 | 1 | 0.0037 | 0.0042 | 0.0058 | 0.0079 | 0.0113 | 0.0148 | 78% |
| Ca–Cl | 2.696 | 1 | 0.0037 | 0.0042 | 0.0059 | 0.0080 | 0.0114 | 0.0149 | 78% |
| Ca–Cl | 2.705 | 1 | 0.0040 | 0.0045 | 0.0065 | 0.0089 | 0.0127 | 0.0167 | 72% |
| Ca–Cl | 2.714 | 1 | 0.0038 | 0.0044 | 0.0062 | 0.0085 | 0.0121 | 0.0159 | 71% |
| Ca–Cl | 2.751 | 1 | 0.0044 | 0.0055 | 0.0083 | 0.0117 | 0.0169 | 0.0223 | 70% |
| Ca–Cl | 2.759 | 1 | 0.0046 | 0.0055 | 0.0082 | 0.0115 | 0.0166 | 0.0219 | 68% |
| Ca–Cl | 2.785 | 1 | 0.0049 | 0.0063 | 0.0098 | 0.0139 | 0.0202 | 0.0267 | 64% |
| Sr–Cl | 2.809 | 1 | 0.0031 | 0.0037 | 0.0053 | 0.0074 | 0.0106 | 0.0140 | 83% |
| Sr–Cl | 2.813 | 1 | 0.0032 | 0.0037 | 0.0054 | 0.0075 | 0.0109 | 0.0143 | 74% |
| Sr–Cl | 2.814 | 1 | 0.0032 | 0.0037 | 0.0054 | 0.0075 | 0.0108 | 0.0142 | 83% |
| Sr–Cl | 2.817 | 1 | 0.0032 | 0.0037 | 0.0055 | 0.0076 | 0.0109 | 0.0143 | 82% |
| Sr–Cl | 2.819 | 1 | 0.0032 | 0.0037 | 0.0055 | 0.0076 | 0.0109 | 0.0143 | 81% |
| Sr–Cl | 2.821 | 1 | 0.0031 | 0.0037 | 0.0055 | 0.0076 | 0.0110 | 0.0145 | 81% |
| Sr–Cl | 2.823 | 1 | 0.0030 | 0.0036 | 0.0053 | 0.0073 | 0.0106 | 0.0139 | 74% |
| Sr–Cl | 2.842 | 1 | 0.0033 | 0.0039 | 0.0059 | 0.0082 | 0.0119 | 0.0157 | 79% |
| Sr–Cl | 2.846 | 1 | 0.0034 | 0.0041 | 0.0061 | 0.0086 | 0.0124 | 0.0164 | 81% |
| Sr–Cl | 2.851 | 1 | 0.0035 | 0.0042 | 0.0064 | 0.0089 | 0.0129 | 0.0170 | 72% |
| Sr–Cl | 2.855 | 1 | 0.0035 | 0.0042 | 0.0063 | 0.0088 | 0.0128 | 0.0169 | 80% |
| Sr–Cl | 2.855 | 1 | 0.0033 | 0.0041 | 0.0062 | 0.0086 | 0.0125 | 0.0164 | 71% |
| Cs–Cl | 3.408 | 1 | 0.0059 | 0.0102 | 0.0184 | 0.0270 | 0.0400 | 0.0532 | 74% |
| Cs–Cl | 3.454 | 1 | 0.0063 | 0.0114 | 0.0208 | 0.0306 | 0.0455 | 0.0604 | 62% |
| Cs–Cl | 3.456 | 1 | 0.0066 | 0.0123 | 0.0226 | 0.0333 | 0.0496 | 0.0659 | 69% |
| Cs–Cl | 3.457 | 1 | 0.0064 | 0.0116 | 0.0211 | 0.0311 | 0.0463 | 0.0615 | 66% |
| Cs–Cl | 3.461 | 1 | 0.0064 | 0.0117 | 0.0213 | 0.0314 | 0.0467 | 0.0621 | 64% |
| Cs–Cl | 3.464 | 1 | 0.0063 | 0.0114 | 0.0207 | 0.0305 | 0.0454 | 0.0603 | 62% |
| Cs–Cl | 3.465 | 1 | 0.0066 | 0.0122 | 0.0224 | 0.0330 | 0.0491 | 0.0653 | 65% |
| Cs–Cl | 3.467 | 1 | 0.0062 | 0.0112 | 0.0204 | 0.0300 | 0.0446 | 0.0593 | 69% |
| Cs–Cl | 3.471 | 1 | 0.0067 | 0.0131 | 0.0240 | 0.0355 | 0.0528 | 0.0702 | 67% |
| Cs–Cl | 3.474 | 1 | 0.0067 | 0.0128 | 0.0235 | 0.0347 | 0.0516 | 0.0686 | 64% |
| Cs–Cl | 3.474 | 1 | 0.0067 | 0.0128 | 0.0236 | 0.0348 | 0.0517 | 0.0688 | 73% |
| Cs–Cl | 3.475 | 1 | 0.0066 | 0.0122 | 0.0224 | 0.0330 | 0.0492 | 0.0654 | 64% |
| Cs–Cl | 3.482 | 1 | 0.0065 | 0.0123 | 0.0225 | 0.0331 | 0.0493 | 0.0656 | 63% |
| Cs–Cl | 3.483 | 1 | 0.0070 | 0.0138 | 0.0255 | 0.0376 | 0.0561 | 0.0746 | 67% |
| Cs–Cl | 3.497 | 1 | 0.0072 | 0.0145 | 0.0270 | 0.0398 | 0.0594 | 0.0790 | 62% |
| Cs–Cl | 3.501 | 1 | 0.0074 | 0.0154 | 0.0286 | 0.0423 | 0.0631 | 0.0840 | 58% |
| Cs–Cl | 3.503 | 1 | 0.0070 | 0.0137 | 0.0253 | 0.0373 | 0.0555 | 0.0739 | 55% |
| Cs–Cl | 3.504 | 1 | 0.0068 | 0.0133 | 0.0245 | 0.0362 | 0.0539 | 0.0717 | 63% |
| Cs–Cl | 3.507 | 1 | 0.0070 | 0.0137 | 0.0253 | 0.0374 | 0.0557 | 0.0741 | 60% |
| Cs–Cl | 3.510 | 1 | 0.0075 | 0.0158 | 0.0296 | 0.0438 | 0.0653 | 0.0868 | 61% |
| Cs–Cl | 3.510 | 1 | 0.0065 | 0.0125 | 0.0229 | 0.0338 | 0.0503 | 0.0669 | 64% |
| Cs–Cl | 3.513 | 1 | 0.0069 | 0.0136 | 0.0251 | 0.0371 | 0.0553 | 0.0735 | 58% |
| Cs–Cl | 3.515 | 1 | 0.0077 | 0.0163 | 0.0305 | 0.0452 | 0.0673 | 0.0896 | 63% |
| Cs–Cl | 3.521 | 1 | 0.0075 | 0.0156 | 0.0292 | 0.0431 | 0.0643 | 0.0856 | 61% |
| Cs–Cl | 3.522 | 1 | 0.0075 | 0.0160 | 0.0299 | 0.0443 | 0.0661 | 0.0879 | 58% |
| Cs–Cl | 3.527 | 1 | 0.0072 | 0.0146 | 0.0271 | 0.0401 | 0.0598 | 0.0795 | 58% |
| Cs–Cl | 3.536 | 1 | 0.0079 | 0.0172 | 0.0323 | 0.0478 | 0.0713 | 0.0949 | 70% |
| Cs–Cl | 3.536 | 1 | 0.0077 | 0.0165 | 0.0308 | 0.0456 | 0.0680 | 0.0905 | 62% |
| Cs–Cl | 3.544 | 1 | 0.0084 | 0.0188 | 0.0356 | 0.0528 | 0.0788 | 0.1049 | 65% |
| Cs–Cl | 3.553 | 1 | 0.0082 | 0.0183 | 0.0345 | 0.0512 | 0.0764 | 0.1017 | 50% |
| Cs–Cl | 3.554 | 1 | 0.0079 | 0.0172 | 0.0323 | 0.0479 | 0.0715 | 0.0951 | 46% |
| Cs–Cl | 3.558 | 1 | 0.0080 | 0.0175 | 0.0329 | 0.0488 | 0.0728 | 0.0969 | 53% |
| Cs–Cl | 3.559 | 1 | 0.0075 | 0.0163 | 0.0305 | 0.0452 | 0.0674 | 0.0897 | 49% |
| Cs–Cl | 3.565 | 1 | 0.0078 | 0.0166 | 0.0312 | 0.0461 | 0.0688 | 0.0916 | 55% |
| Cs–Cl | 3.568 | 1 | 0.0081 | 0.0192 | 0.0363 | 0.0538 | 0.0804 | 0.1070 | 54% |
| Cs–Cl | 3.569 | 1 | 0.0080 | 0.0178 | 0.0335 | 0.0497 | 0.0741 | 0.0986 | 56% |
| Cs–Cl | 3.586 | 1 | 0.0086 | 0.0196 | 0.0370 | 0.0550 | 0.0820 | 0.1092 | 63% |
| Cs–Cl | 3.594 | 1 | 0.0082 | 0.0186 | 0.0350 | 0.0520 | 0.0775 | 0.1032 | 50% |
| Cs–Cl | 3.599 | 1 | 0.0093 | 0.0221 | 0.0422 | 0.0627 | 0.0936 | 0.1246 | 51% |
| Cs–Cl | 3.612 | 1 | 0.0086 | 0.0213 | 0.0406 | 0.0602 | 0.0900 | 0.1198 | 45% |
| Cs–Cl | 3.617 | 1 | 0.0080 | 0.0176 | 0.0330 | 0.0490 | 0.0730 | 0.0972 | 45% |
| Cs–Cl | 3.617 | 1 | 0.0084 | 0.0193 | 0.0364 | 0.0540 | 0.0807 | 0.1074 | 45% |
| Cs–Cl | 3.625 | 1 | 0.0084 | 0.0195 | 0.0369 | 0.0548 | 0.0817 | 0.1088 | 43% |
| Cs–Cl | 3.632 | 1 | 0.0080 | 0.0174 | 0.0326 | 0.0484 | 0.0721 | 0.0960 | 43% |
| Cs–Cl | 3.651 | 1 | 0.0108 | 0.0317 | 0.0614 | 0.0915 | 0.1368 | 0.1823 | 32% |
| Cs–Cl | 3.656 | 1 | 0.0083 | 0.0190 | 0.0358 | 0.0531 | 0.0793 | 0.1055 | 34% |
| Cs–Cl | 3.662 | 1 | 0.0092 | 0.0225 | 0.0428 | 0.0636 | 0.0951 | 0.1266 | 42% |
| Cs–Cl | 3.668 | 1 | 0.0098 | 0.0248 | 0.0474 | 0.0706 | 0.1054 | 0.1404 | 40% |
| Cs–Cl | 3.672 | 1 | 0.0098 | 0.0242 | 0.0463 | 0.0689 | 0.1030 | 0.1371 | 34% |
| Cs–Cl | 3.674 | 1 | 0.0100 | 0.0253 | 0.0485 | 0.0722 | 0.1079 | 0.1436 | 33% |
| Cs–Cl | 3.675 | 1 | 0.0103 | 0.0265 | 0.0508 | 0.0756 | 0.1131 | 0.1506 | 29% |
| Cs–Cl | 3.677 | 1 | 0.0101 | 0.0259 | 0.0496 | 0.0739 | 0.1104 | 0.1470 | 34% |
| Cs–Cl | 3.679 | 1 | 0.0116 | 0.0319 | 0.0616 | 0.0919 | 0.1374 | 0.1830 | 34% |
| Cs–Cl | 3.694 | 1 | 0.0123 | 0.0352 | 0.0683 | 0.1018 | 0.1523 | 0.2029 | 34% |
| Cs–Cl | 3.708 | 1 | 0.0110 | 0.0295 | 0.0569 | 0.0848 | 0.1268 | 0.1689 | 31% |
| Cs–Cl | 3.710 | 1 | 0.0113 | 0.0313 | 0.0605 | 0.0901 | 0.1347 | 0.1795 | 26% |
| Cs–Cl | 3.711 | 1 | 0.0116 | 0.0319 | 0.0617 | 0.0919 | 0.1375 | 0.1831 | 24% |
| Cs–Cl | 3.713 | 1 | 0.0099 | 0.0256 | 0.0491 | 0.0730 | 0.1091 | 0.1453 | 23% |
| Cs–Cl | 3.713 | 1 | 0.0105 | 0.0276 | 0.0530 | 0.0789 | 0.1180 | 0.1571 | 24% |
| Cs–Cl | 3.713 | 1 | 0.0124 | 0.0355 | 0.0689 | 0.1027 | 0.1537 | 0.2047 | 20% |
| Cs–Cl | 3.713 | 1 | 0.0091 | 0.0223 | 0.0424 | 0.0631 | 0.0942 | 0.1254 | 24% |
| Cs–Cl | 3.716 | 1 | 0.0118 | 0.0324 | 0.0626 | 0.0934 | 0.1397 | 0.1860 | 23% |
| Cs–Cl | 3.726 | 1 | 0.0114 | 0.0316 | 0.0611 | 0.0911 | 0.1362 | 0.1815 | 13% |
| Cs–Cl | 3.727 | 1 | 0.0128 | 0.0372 | 0.0723 | 0.1078 | 0.1613 | 0.2149 | 26% |
| Cs–Cl | 3.738 | 1 | 0.0110 | 0.0299 | 0.0577 | 0.0859 | 0.1284 | 0.1711 | 16% |
| Cs–Cl | 3.740 | 1 | 0.0112 | 0.0306 | 0.0590 | 0.0880 | 0.1315 | 0.1752 | 13% |
| Cs–Cl | 3.750 | 1 | 0.0126 | 0.0370 | 0.0718 | 0.1071 | 0.1603 | 0.2135 | 9% |
| Cs–Cl | 3.750 | 1 | 0.0116 | 0.0325 | 0.0628 | 0.0937 | 0.1401 | 0.1866 | 18% |
| Cs–Cl | 3.753 | 1 | 0.0142 | 0.0442 | 0.0862 | 0.1287 | 0.1926 | 0.2566 | 12% |
| Cs–Cl | 3.758 | 1 | 0.0111 | 0.0303 | 0.0584 | 0.0870 | 0.1301 | 0.1733 | 20% |
| Cs–Cl | 3.767 | 1 | 0.0104 | 0.0273 | 0.0524 | 0.0780 | 0.1166 | 0.1553 | 20% |
| Cs–Cl | 3.768 | 1 | 0.0152 | 0.0485 | 0.0948 | 0.1416 | 0.2121 | 0.2825 | 17% |
| Cs–Cl | 3.773 | 1 | 0.0131 | 0.0389 | 0.0757 | 0.1129 | 0.1690 | 0.2251 | 4% |
| Cs–Cl | 3.774 | 1 | 0.0111 | 0.0304 | 0.0587 | 0.0875 | 0.1309 | 0.1743 | 26% |
| Cs–Cl | 3.776 | 1 | 0.0110 | 0.0299 | 0.0576 | 0.0858 | 0.1283 | 0.1709 | 16% |
| Cs–Cl | 3.777 | 1 | 0.0111 | 0.0303 | 0.0585 | 0.0872 | 0.1304 | 0.1736 | 14% |
| Cs–Cl | 3.784 | 1 | 0.0124 | 0.0362 | 0.0703 | 0.1049 | 0.1569 | 0.2091 | 11% |
| Cs–Cl | 3.785 | 1 | 0.0110 | 0.0297 | 0.0572 | 0.0853 | 0.1275 | 0.1698 | 15% |
| Cs–Cl | 3.789 | 1 | 0.0158 | 0.0519 | 0.1017 | 0.1520 | 0.2276 | 0.3033 | 4% |
| Cs–Cl | 3.790 | 1 | 0.0121 | 0.0350 | 0.0679 | 0.1013 | 0.1515 | 0.2018 | 21% |
| Cs–Cl | 3.791 | 1 | 0.0115 | 0.0319 | 0.0618 | 0.0920 | 0.1377 | 0.1834 | 13% |
| Cs–Cl | 3.793 | 1 | 0.0111 | 0.0314 | 0.0606 | 0.0903 | 0.1351 | 0.1799 | 4% |
| Cs–Cl | 3.795 | 1 | 0.0156 | 0.0507 | 0.0992 | 0.1482 | 0.2219 | 0.2956 | 4% |
| Cs–Cl | 3.798 | 1 | 0.0135 | 0.0409 | 0.0797 | 0.1189 | 0.1780 | 0.2372 | 11% |
| Cs–Cl | 3.803 | 1 | 0.0103 | 0.0286 | 0.0550 | 0.0820 | 0.1226 | 0.1632 | 5% |
| Cs–Cl | 3.807 | 1 | 0.0135 | 0.0403 | 0.0785 | 0.1172 | 0.1754 | 0.2337 | 5% |
| Cs–Cl | 3.812 | 1 | 0.0132 | 0.0388 | 0.0755 | 0.1127 | 0.1687 | 0.2247 | 6% |
| Cs–Cl | 3.812 | 1 | 0.0142 | 0.0440 | 0.0860 | 0.1284 | 0.1921 | 0.2560 | 0% |
| Cs–Cl | 3.820 | 1 | 0.0181 | 0.0626 | 0.1232 | 0.1841 | 0.2758 | 0.3675 | 7% |
| Cs–Cl | 3.832 | 1 | 0.0135 | 0.0417 | 0.0813 | 0.1214 | 0.1817 | 0.2421 | −6% |
| Cs–Cl | 3.835 | 1 | 0.0144 | 0.0459 | 0.0897 | 0.1339 | 0.2005 | 0.2672 | 1% |
| Cs–Cl | 3.836 | 1 | 0.0138 | 0.0437 | 0.0853 | 0.1273 | 0.1906 | 0.2540 | −9% |
| Cs–Cl | 3.839 | 1 | 0.0121 | 0.0344 | 0.0668 | 0.0995 | 0.1489 | 0.1984 | 7% |
| Cs–Cl | 3.846 | 1 | 0.0125 | 0.0365 | 0.0708 | 0.1056 | 0.1580 | 0.2105 | 2% |
| Cs–Cl | 3.847 | 1 | 0.0120 | 0.0357 | 0.0692 | 0.1032 | 0.1545 | 0.2058 | 1% |
| Cs–Cl | 3.848 | 1 | 0.0151 | 0.0479 | 0.0937 | 0.1400 | 0.2096 | 0.2793 | −1% |
| Cs–Cl | 3.860 | 1 | 0.0149 | 0.0473 | 0.0924 | 0.1380 | 0.2066 | 0.2753 | −3% |
| Cs–Cl | 3.873 | 1 | 0.0136 | 0.0420 | 0.0818 | 0.1221 | 0.1828 | 0.2435 | 17% |
| Cs–Cl | 3.880 | 1 | 0.0116 | 0.0342 | 0.0663 | 0.0988 | 0.1478 | 0.1969 | −5% |
| Cs–Cl | 3.889 | 1 | 0.0278 | 0.1098 | 0.2175 | 0.3256 | 0.4880 | 0.6505 | −10% |
| Cs–Cl | 3.916 | 1 | 0.0122 | 0.0365 | 0.0710 | 0.1058 | 0.1584 | 0.2110 | 1% |
| Cs–Cl | 3.927 | 1 | 0.0114 | 0.0333 | 0.0645 | 0.0962 | 0.1439 | 0.1917 | 0% |
| Cs–Cl | 3.935 | 1 | 0.0116 | 0.0341 | 0.0662 | 0.0987 | 0.1476 | 0.1967 | 1% |
| Cs–Cl | 3.937 | 1 | 0.0125 | 0.0379 | 0.0737 | 0.1099 | 0.1644 | 0.2191 | −2% |
| Cs–Cl | 3.975 | 1 | 0.0133 | 0.0406 | 0.0792 | 0.1181 | 0.1768 | 0.2356 | −2% |
| Cs–Cl | 3.988 | 1 | 0.0118 | 0.0345 | 0.0669 | 0.0997 | 0.1492 | 0.1987 | −7% |
| Cs–Cl | 3.993 | 1 | 0.0135 | 0.0429 | 0.0836 | 0.1248 | 0.1868 | 0.2489 | −11% |
| Cs–Cl | 4.013 | 1 | 0.0138 | 0.0441 | 0.0862 | 0.1286 | 0.1926 | 0.2566 | −8% |
| Cs–Cl | 4.051 | 1 | 0.0145 | 0.0484 | 0.0946 | 0.1414 | 0.2117 | 0.2820 | −8% |
| Cs–Cl | 4.059 | 1 | 0.0213 | 0.0780 | 0.1539 | 0.2303 | 0.3450 | 0.4598 | −26% |
| Cs–Cl | 4.063 | 1 | 0.0356 | 0.1482 | 0.2943 | 0.4408 | 0.6608 | 0.8809 | −39% |
| Cs–Cl | 4.075 | 1 | 0.0172 | 0.0610 | 0.1199 | 0.1793 | 0.2686 | 0.3579 | −20% |
| Cs–Cl | 4.091 | 1 | 0.0200 | 0.0717 | 0.1413 | 0.2114 | 0.3166 | 0.4220 | −28% |
| Cs–Cl | 4.120 | 1 | 0.0166 | 0.0577 | 0.1133 | 0.1693 | 0.2536 | 0.3379 | −18% |
| Cs–Cl | 4.126 | 1 | 0.0296 | 0.1190 | 0.2358 | 0.3531 | 0.5293 | 0.7055 | −45% |
| Cs–Cl | 4.131 | 1 | 0.0173 | 0.0594 | 0.1167 | 0.1745 | 0.2613 | 0.3483 | −21% |
| Cs–Cl | 4.163 | 1 | 0.0146 | 0.0485 | 0.0949 | 0.1418 | 0.2123 | 0.2829 | −17% |
| Cs–Cl | 4.205 | 1 | 0.0143 | 0.0467 | 0.0912 | 0.1363 | 0.2040 | 0.2718 | −5% |
| Cs–Cl | 4.230 | 1 | 0.0139 | 0.0455 | 0.0890 | 0.1329 | 0.1989 | 0.2651 | −17% |
| Cs–Cl | 4.236 | 1 | 0.0125 | 0.0386 | 0.0750 | 0.1119 | 0.1675 | 0.2231 | −13% |
| Cs–Cl | 4.257 | 1 | 0.0151 | 0.0500 | 0.0979 | 0.1463 | 0.2191 | 0.2919 | −15% |
| Cs–Cl | 4.332 | 1 | 0.0117 | 0.0349 | 0.0677 | 0.1009 | 0.1510 | 0.2012 | −7% |
| Cs–Cl | 4.345 | 1 | 0.0179 | 0.0617 | 0.1212 | 0.1813 | 0.2715 | 0.3618 | −19% |
| Cs–Cl | 4.355 | 1 | 0.0121 | 0.0366 | 0.0712 | 0.1061 | 0.1588 | 0.2116 | −2% |
| Cs–Cl | 4.357 | 1 | 0.0136 | 0.0438 | 0.0856 | 0.1277 | 0.1912 | 0.2548 | −18% |
| Cs–Cl | 4.369 | 1 | 0.0138 | 0.0453 | 0.0884 | 0.1321 | 0.1977 | 0.2634 | −22% |
| Cs–Cl | 4.370 | 1 | 0.0164 | 0.0562 | 0.1103 | 0.1648 | 0.2468 | 0.3289 | −18% |
| Cs–Cl | 4.441 | 1 | 0.0123 | 0.0382 | 0.0743 | 0.1108 | 0.1658 | 0.2209 | −7% |
| Cs–Cl | 4.464 | 1 | 0.0120 | 0.0361 | 0.0701 | 0.1046 | 0.1564 | 0.2084 | −12% |
| Cs–Cl | 4.474 | 1 | 0.0139 | 0.0450 | 0.0880 | 0.1314 | 0.1967 | 0.2620 | −15% |
| Cs–Cl | 4.541 | 1 | 0.0147 | 0.0493 | 0.0964 | 0.1440 | 0.2157 | 0.2874 | −10% |
| Cs–Cl | 4.554 | 1 | 0.0133 | 0.0421 | 0.0821 | 0.1225 | 0.1834 | 0.2443 | −13% |
| Cs–Cl | 4.570 | 1 | 0.0138 | 0.0453 | 0.0885 | 0.1322 | 0.1978 | 0.2636 | −7% |
| Eu–Cl | 2.781 | 1 | 0.0028 | 0.0033 | 0.0049 | 0.0068 | 0.0098 | 0.0130 | 76% |
| Eu–Cl | 2.793 | 1 | 0.0027 | 0.0033 | 0.0049 | 0.0067 | 0.0097 | 0.0128 | 75% |
| Eu–Cl | 2.803 | 1 | 0.0028 | 0.0034 | 0.0052 | 0.0072 | 0.0104 | 0.0137 | 80% |
| Eu–Cl | 2.805 | 1 | 0.0027 | 0.0034 | 0.0051 | 0.0071 | 0.0103 | 0.0135 | 73% |
| Eu–Cl | 2.807 | 1 | 0.0029 | 0.0035 | 0.0053 | 0.0073 | 0.0106 | 0.0140 | 80% |
| Eu–Cl | 2.808 | 1 | 0.0028 | 0.0034 | 0.0051 | 0.0071 | 0.0103 | 0.0135 | 74% |
| Eu–Cl | 2.813 | 1 | 0.0031 | 0.0037 | 0.0057 | 0.0079 | 0.0115 | 0.0152 | 83% |
| Eu–Cl | 2.814 | 1 | 0.0029 | 0.0036 | 0.0055 | 0.0076 | 0.0111 | 0.0146 | 80% |
| Eu–Cl | 2.830 | 1 | 0.0032 | 0.0041 | 0.0065 | 0.0092 | 0.0134 | 0.0177 | 80% |
| Eu–Cl | 2.832 | 1 | 0.0030 | 0.0038 | 0.0058 | 0.0081 | 0.0118 | 0.0155 | 79% |
| Eu–Cl | 2.836 | 1 | 0.0032 | 0.0043 | 0.0067 | 0.0095 | 0.0139 | 0.0184 | 80% |
| Eu–Cl | 2.844 | 1 | 0.0032 | 0.0041 | 0.0063 | 0.0089 | 0.0130 | 0.0172 | 82% |
| Hg–Cl | 2.350 | 1 | 0.0019 | 0.0020 | 0.0026 | 0.0034 | 0.0048 | 0.0062 | 91% |
| Hg–Cl | 2.350 | 1 | 0.0019 | 0.0020 | 0.0026 | 0.0034 | 0.0048 | 0.0062 | 91% |
| Hg–Cl | 2.405 | 1 | 0.0022 | 0.0025 | 0.0035 | 0.0048 | 0.0068 | 0.0089 | 89% |
| Hg–Cl | 2.406 | 1 | 0.0022 | 0.0026 | 0.0037 | 0.0050 | 0.0071 | 0.0093 | 88% |
| Hg–Cl | 2.423 | 1 | 0.0023 | 0.0026 | 0.0037 | 0.0051 | 0.0072 | 0.0095 | 88% |
| Hg–Cl | 2.428 | 1 | 0.0023 | 0.0028 | 0.0040 | 0.0055 | 0.0079 | 0.0104 | 87% |
| Hg–Cl | 2.580 | 1 | 0.0031 | 0.0046 | 0.0076 | 0.0108 | 0.0159 | 0.0210 | 74% |
| Hg–Cl | 2.592 | 1 | 0.0032 | 0.0045 | 0.0072 | 0.0103 | 0.0151 | 0.0199 | 78% |
| Hg–Cl | 2.606 | 1 | 0.0033 | 0.0048 | 0.0078 | 0.0112 | 0.0164 | 0.0218 | 78% |
| Hg–Cl | 2.608 | 1 | 0.0034 | 0.0057 | 0.0096 | 0.0139 | 0.0205 | 0.0271 | 64% |
| Hg–Cl | 2.643 | 1 | 0.0043 | 0.0079 | 0.0140 | 0.0204 | 0.0303 | 0.0402 | 61% |
| Hg–Cl | 2.649 | 1 | 0.0034 | 0.0052 | 0.0087 | 0.0126 | 0.0185 | 0.0245 | 71% |
| Hg–Cl | 2.684 | 1 | 0.0037 | 0.0061 | 0.0106 | 0.0153 | 0.0226 | 0.0300 | 61% |
| Hg–Cl | 2.769 | 1 | 0.0051 | 0.0109 | 0.0199 | 0.0294 | 0.0437 | 0.0581 | 33% |
| Hg–Cl | 2.777 | 1 | 0.0042 | 0.0078 | 0.0139 | 0.0203 | 0.0301 | 0.0400 | 52% |
| Hg–Cl | 2.795 | 1 | 0.0038 | 0.0065 | 0.0113 | 0.0164 | 0.0242 | 0.0321 | 53% |
| Hg–Cl | 2.807 | 1 | 0.0038 | 0.0065 | 0.0113 | 0.0164 | 0.0242 | 0.0321 | 53% |
| Hg–Cl | 2.822 | 1 | 0.0063 | 0.0159 | 0.0301 | 0.0445 | 0.0664 | 0.0884 | 29% |
| Hg–Cl | 2.846 | 1 | 0.0052 | 0.0108 | 0.0198 | 0.0291 | 0.0433 | 0.0576 | 35% |
| Hg–Cl | 2.917 | 1 | 0.0082 | 0.0243 | 0.0469 | 0.0698 | 0.1043 | 0.1389 | 6% |
| Hg–Cl | 2.984 | 1 | 0.0045 | 0.0098 | 0.0178 | 0.0262 | 0.0390 | 0.0518 | 47% |
| Hg–Cl | 3.024 | 1 | 0.0046 | 0.0101 | 0.0186 | 0.0273 | 0.0406 | 0.0540 | 44% |
| Hg–Cl | 3.147 | 1 | 0.0045 | 0.0106 | 0.0196 | 0.0289 | 0.0430 | 0.0572 | 38% |
| Hg–Cl | 3.168 | 1 | 0.0045 | 0.0106 | 0.0197 | 0.0290 | 0.0431 | 0.0573 | 36% |
| Pb–Cl | 2.729 | 1 | 0.0030 | 0.0038 | 0.0058 | 0.0082 | 0.0120 | 0.0158 | 81% |
| Pb–Cl | 2.732 | 1 | 0.0030 | 0.0038 | 0.0059 | 0.0083 | 0.0121 | 0.0160 | 82% |
| Pb–Cl | 2.753 | 1 | 0.0032 | 0.0042 | 0.0067 | 0.0095 | 0.0139 | 0.0183 | 79% |
| Pb–Cl | 2.767 | 1 | 0.0036 | 0.0052 | 0.0086 | 0.0124 | 0.0182 | 0.0241 | 65% |
| Pb–Cl | 2.787 | 1 | 0.0034 | 0.0047 | 0.0077 | 0.0111 | 0.0162 | 0.0215 | 78% |
| Pb–Cl | 2.806 | 1 | 0.0040 | 0.0067 | 0.0115 | 0.0168 | 0.0248 | 0.0329 | 56% |
| Pb–Cl | 2.872 | 1 | 0.0036 | 0.0055 | 0.0092 | 0.0133 | 0.0195 | 0.0259 | 71% |
| Pb–Cl | 2.900 | 1 | 0.0035 | 0.0054 | 0.0091 | 0.0132 | 0.0194 | 0.0257 | 68% |
| Pb–Cl | 2.919 | 1 | 0.0038 | 0.0062 | 0.0107 | 0.0155 | 0.0228 | 0.0303 | 53% |
| Pb–Cl | 2.920 | 1 | 0.0042 | 0.0078 | 0.0138 | 0.0201 | 0.0298 | 0.0396 | 47% |
| Pb–Cl | 2.960 | 1 | 0.0037 | 0.0058 | 0.0099 | 0.0143 | 0.0211 | 0.0280 | 67% |
| Pb–Cl | 2.970 | 1 | 0.0037 | 0.0059 | 0.0101 | 0.0146 | 0.0216 | 0.0286 | 67% |

Where a shell is narrow, a measurement sees its thermal σ² and the static variance of its lengths added together. By kind, and split at any gap of over 0.2 Å, these are:

| Pair | Contacts in the primitive cell | Mean length (Å) | Static variance (Å²) | Thermal σ² at 20 K (Å²) | At 300 K | Range of lengths (Å) | Range of σ² at 300 K |
| --- | --- | --- | --- | --- | --- | --- | --- |
| Ca–Cl | 12 | 2.709 | 0.0013 | 0.0039 | 0.0090 | 2.665 to 2.785 | 0.0070 to 0.0139 |
| Sr–Cl | 12 | 2.830 | 0.0003 | 0.0032 | 0.0080 | 2.809 to 2.855 | 0.0073 to 0.0089 |
| Cs–Cl | 133 | 3.793 | 0.0783 | 0.0115 | 0.0957 | 3.408 to 4.570 | 0.0270 to 0.4408 |
| Eu–Cl | 12 | 2.814 | 0.0003 | 0.0029 | 0.0078 | 2.781 to 2.844 | 0.0067 to 0.0095 |
| Hg–Cl | 24 | 2.699 | 0.0557 | 0.0038 | 0.0191 | 2.350 to 3.168 | 0.0034 to 0.0698 |
| Pb–Cl | 12 | 2.843 | 0.0074 | 0.0035 | 0.0131 | 2.729 to 2.970 | 0.0082 to 0.0201 |

#### Pair distribution

Every pair within 13.5 Å adds a Gaussian of variance σ² at its distance. With ρᵢⱼ(r) the pairs of two elements per Å and per atom, each counted from both of its atoms, ρ the atoms per Å³ and w an element's weight, G(r) = Σ wᵢ·wⱼ·ρᵢⱼ(r)/(⟨w⟩²·r) − 4πr·ρ. Here ρ = 1/32.104. For X-rays w is taken as the atomic number, and for neutrons it is the natural element's scattering length in pymatgen's table. At 300 K, in 1/Å²:

| r (Å) | X-rays | neutrons |
| --- | --- | --- |
| 1.20 | −0.47 | −0.47 |
| 1.30 | −0.51 | −0.51 |
| 1.40 | −0.55 | −0.55 |
| 1.50 | −0.59 | −0.59 |
| 1.60 | −0.63 | −0.63 |
| 1.70 | −0.67 | −0.67 |
| 1.80 | −0.70 | −0.70 |
| 1.90 | −0.74 | −0.74 |
| 2.00 | −0.78 | −0.78 |
| 2.10 | −0.82 | −0.82 |
| 2.20 | −0.84 | −0.84 |
| 2.30 | −0.61 | −0.51 |
| 2.40 | −0.32 | −0.12 |
| 2.50 | −0.47 | −0.29 |
| 2.60 | −0.23 | 0.05 |
| 2.70 | 0.42 | 0.81 |
| 2.80 | 0.86 | 1.24 |
| 2.90 | 0.25 | 0.48 |
| 3.00 | −0.50 | −0.41 |
| 3.10 | −0.76 | −0.73 |
| 3.20 | −0.73 | −0.72 |
| 3.30 | −0.54 | −0.50 |
| 3.40 | −0.26 | −0.10 |
| 3.50 | −0.04 | 0.43 |
| 3.60 | 0.07 | 0.99 |
| 3.70 | 0.04 | 1.43 |
| 3.80 | −0.07 | 1.62 |
| 3.90 | −0.24 | 1.47 |
| 4.00 | −0.41 | 1.04 |
| 4.10 | −0.51 | 0.49 |
| 4.20 | −0.43 | −0.03 |
| 4.30 | −0.14 | −0.42 |
| 4.40 | 0.35 | −0.64 |
| 4.50 | 0.92 | −0.72 |
| 4.60 | 1.39 | −0.71 |
| 4.70 | 1.58 | −0.70 |
| 4.80 | 1.41 | −0.80 |
| 4.90 | 0.98 | −0.93 |
| 5.00 | 0.52 | −1.02 |
| 5.10 | 0.22 | −1.01 |
| 5.20 | 0.17 | −0.89 |
| 5.30 | 0.30 | −0.65 |
| 5.40 | 0.42 | −0.41 |
| 5.50 | 0.41 | −0.15 |
| 5.60 | 0.23 | 0.12 |
| 5.70 | −0.10 | 0.22 |
| 5.80 | −0.34 | 0.25 |
| 5.90 | −0.34 | 0.44 |
| 6.00 | −0.19 | 0.75 |
| 6.10 | −0.02 | 1.03 |
| 6.20 | 0.08 | 1.18 |
| 6.30 | 0.07 | 1.15 |
| 6.40 | −0.05 | 0.96 |
| 6.50 | −0.25 | 0.66 |
| 6.60 | −0.50 | 0.32 |
| 6.70 | −0.75 | −0.01 |
| 6.80 | −0.98 | −0.29 |
| 6.90 | −1.16 | −0.51 |
| 7.00 | −1.29 | −0.66 |
| 7.10 | −1.31 | −0.71 |
| 7.20 | −1.18 | −0.65 |
| 7.30 | −0.84 | −0.46 |
| 7.40 | −0.32 | −0.15 |
| 7.50 | 0.29 | 0.20 |
| 7.60 | 0.80 | 0.51 |
| 7.70 | 1.03 | 0.68 |
| 7.80 | 0.91 | 0.70 |
| 7.90 | 0.55 | 0.60 |
| 8.00 | 0.14 | 0.44 |

#### Kinetic energies and isotopes

An atom's kinetic energy K is half of its share of every mode's energy, and its mean force constant is its mass times its mean square angular frequency. K exceeds the classical 3kT/2 by an amount that, when hot, goes as the force constant over the mass, so among one element's sites the stiffest draws the heavy isotopes most. Modes too soft to count elsewhere are given their classical energy here. For a nominal isotope one unit heavier than the element's mean mass m, whether or not it has one, ln β = (K/kT − 3/2)/(m + 1), to first order in the mass. For the first site below at 300 K that is (40.354/25.852 − 1.5)/(35.45 + 1) = 1.67×10⁻³. Between two phases at equilibrium the difference of their 1000 ln β is the vibrational part of the fractionation, per thousand. In the heaviest elements the nucleus's size matters more.

| Element | Atoms | Nearest neighbour (Å) | K at 20 K (meV) | K at 300 K | K at 600 K | Force constant (N/m) | 1000 ln β at 300 K | At 600 K |
| --- | --- | --- | --- | --- | --- | --- | --- | --- |
| Cl | 1 | 2.808 | 11.220 | 40.354 | 78.356 | 45 | 1.67 | 0.42 |
| Cl | 1 | 2.692 | 12.104 | 40.427 | 78.392 | 47 | 1.75 | 0.44 |
| Cl | 1 | 2.669 | 12.702 | 40.608 | 78.485 | 52 | 1.94 | 0.49 |
| Cl | 1 | 2.695 | 13.102 | 40.598 | 78.478 | 52 | 1.93 | 0.49 |
| Cl | 1 | 2.795 | 10.787 | 40.155 | 78.253 | 39 | 1.46 | 0.37 |
| Cl | 1 | 2.680 | 12.638 | 40.562 | 78.461 | 51 | 1.89 | 0.48 |
| Cl | 1 | 2.769 | 11.061 | 40.009 | 78.177 | 35 | 1.31 | 0.33 |
| Cl | 1 | 2.753 | 12.717 | 40.428 | 78.390 | 47 | 1.75 | 0.44 |
| Cl | 1 | 2.729 | 12.359 | 40.388 | 78.370 | 46 | 1.71 | 0.43 |
| Cl | 1 | 2.592 | 10.969 | 40.182 | 78.267 | 40 | 1.49 | 0.38 |
| Cl | 1 | 2.759 | 10.008 | 39.904 | 78.125 | 32 | 1.19 | 0.30 |
| Cl | 1 | 2.423 | 13.865 | 40.908 | 78.640 | 61 | 2.26 | 0.58 |
| Cl | 1 | 2.777 | 10.817 | 40.081 | 78.215 | 37 | 1.38 | 0.35 |
| Cl | 1 | 2.696 | 12.369 | 40.450 | 78.403 | 48 | 1.77 | 0.45 |
| Cl | 1 | 2.665 | 13.086 | 40.643 | 78.503 | 53 | 1.98 | 0.50 |
| Cl | 1 | 2.814 | 12.645 | 40.509 | 78.433 | 50 | 1.84 | 0.47 |
| Cl | 1 | 2.714 | 11.495 | 40.312 | 78.334 | 44 | 1.63 | 0.41 |
| Cl | 1 | 2.809 | 12.626 | 40.514 | 78.435 | 50 | 1.84 | 0.47 |
| Cl | 1 | 2.781 | 10.841 | 40.195 | 78.274 | 41 | 1.50 | 0.38 |
| Cl | 1 | 2.350 | 14.034 | 41.218 | 78.805 | 71 | 2.59 | 0.66 |
| Cl | 1 | 2.428 | 12.680 | 40.687 | 78.528 | 55 | 2.03 | 0.52 |
| Cl | 1 | 2.350 | 14.078 | 41.226 | 78.809 | 71 | 2.60 | 0.67 |
| Cl | 1 | 2.793 | 11.162 | 40.395 | 78.378 | 46 | 1.72 | 0.44 |
| Cl | 1 | 2.406 | 12.887 | 40.787 | 78.580 | 58 | 2.13 | 0.54 |
| Cl | 1 | 2.806 | 9.803 | 39.842 | 78.093 | 30 | 1.13 | 0.28 |
| Cl | 1 | 2.580 | 12.535 | 40.502 | 78.430 | 49 | 1.83 | 0.46 |
| Cl | 1 | 2.649 | 11.574 | 40.266 | 78.309 | 43 | 1.58 | 0.40 |
| Cl | 1 | 2.608 | 12.233 | 40.375 | 78.364 | 46 | 1.69 | 0.43 |
| Cl | 1 | 2.643 | 10.926 | 40.022 | 78.184 | 35 | 1.32 | 0.33 |
| Cl | 1 | 2.684 | 12.213 | 40.370 | 78.362 | 46 | 1.69 | 0.43 |
| Cl | 1 | 2.705 | 10.257 | 40.026 | 78.188 | 36 | 1.32 | 0.34 |
| Cl | 1 | 2.606 | 11.054 | 40.174 | 78.263 | 40 | 1.48 | 0.38 |
| Cl | 1 | 2.405 | 13.735 | 40.937 | 78.656 | 62 | 2.29 | 0.58 |
| Cl | 1 | 2.787 | 12.292 | 40.341 | 78.346 | 45 | 1.66 | 0.42 |
| Cl | 1 | 2.767 | 9.889 | 39.896 | 78.121 | 32 | 1.19 | 0.30 |
| Cl | 1 | 2.732 | 12.560 | 40.414 | 78.383 | 47 | 1.74 | 0.44 |
| Ca | 1 | 2.665 | 18.368 | 41.976 | 79.182 | 104 | 3.01 | 0.77 |
| Ca | 1 | 2.669 | 18.569 | 42.003 | 79.195 | 105 | 3.04 | 0.77 |
| Sr | 1 | 2.809 | 12.221 | 40.327 | 78.339 | 109 | 0.68 | 0.17 |
| Sr | 1 | 2.817 | 12.099 | 40.297 | 78.323 | 107 | 0.66 | 0.17 |
| Cs | 1 | 3.457 | 4.892 | 38.990 | 77.662 | 22 | 0.06 | 0.02 |
| Cs | 1 | 3.474 | 4.980 | 38.999 | 77.667 | 23 | 0.06 | 0.02 |
| Cs | 1 | 3.467 | 4.572 | 38.955 | 77.645 | 19 | 0.05 | 0.01 |
| Cs | 1 | 3.503 | 4.721 | 38.964 | 77.649 | 20 | 0.05 | 0.01 |
| Cs | 1 | 3.456 | 4.821 | 38.983 | 77.659 | 22 | 0.06 | 0.01 |
| Cs | 1 | 3.464 | 4.793 | 38.977 | 77.656 | 21 | 0.06 | 0.01 |
| Cs | 1 | 3.454 | 4.600 | 38.954 | 77.644 | 19 | 0.05 | 0.01 |
| Cs | 1 | 3.501 | 4.649 | 38.959 | 77.647 | 19 | 0.05 | 0.01 |
| Cs | 1 | 3.482 | 4.757 | 38.972 | 77.653 | 21 | 0.06 | 0.01 |
| Cs | 1 | 3.408 | 4.794 | 38.983 | 77.659 | 22 | 0.06 | 0.01 |
| Cs | 1 | 3.461 | 4.637 | 38.957 | 77.646 | 19 | 0.05 | 0.01 |
| Cs | 1 | 3.510 | 4.486 | 38.943 | 77.639 | 17 | 0.05 | 0.01 |
| Eu | 1 | 2.803 | 9.134 | 39.692 | 78.017 | 111 | 0.23 | 0.06 |
| Eu | 1 | 2.781 | 9.020 | 39.655 | 77.998 | 107 | 0.22 | 0.06 |
| Hg | 1 | 2.580 | 6.735 | 39.270 | 77.804 | 79 | 0.09 | 0.02 |
| Hg | 1 | 2.350 | 7.214 | 39.613 | 77.984 | 137 | 0.16 | 0.04 |
| Hg | 1 | 2.423 | 6.891 | 39.427 | 77.885 | 105 | 0.12 | 0.03 |
| Hg | 1 | 2.405 | 6.781 | 39.449 | 77.897 | 109 | 0.13 | 0.03 |
| Pb | 1 | 2.729 | 6.848 | 39.278 | 77.807 | 83 | 0.09 | 0.02 |
| Pb | 1 | 2.732 | 6.912 | 39.284 | 77.810 | 84 | 0.09 | 0.02 |

### Limits

As a test, six supercells were drawn from the harmonic phonons' own distribution of displacements, with zero-point motion. This is the rms force that the harmonic constants miss in them, as a share of the whole, at the first of 100, 300 and 600 K where it passes 40%. A large share need not shift an element's mean frequency much.

| T (K) | All atoms of ordering F2-161 | Cl | Ca | Sr | Cs | Eu | Hg | Pb |
| --- | --- | --- | --- | --- | --- | --- | --- | --- |
| 100 | 27% | 26% | 21% | 21% | 44% | 22% | 24% | 23% |
| 300 | 51% | 50% | 33% | 30% | 70% | 36% | 49% | 39% |

| T (K) | All atoms of ordering F2-1 | Cl | Ca | Sr | Cs | Eu | Hg | Pb |
| --- | --- | --- | --- | --- | --- | --- | --- | --- |
| 100 | 29% | 29% | 18% | 22% | 47% | 24% | 27% | 33% |
| 300 | 56% | 56% | 31% | 32% | 76% | 35% | 42% | 36% |

| T (K) | All atoms of ordering F2-392 | Cl | Sr | Eu | Ca | Cs | Hg | Pb |
| --- | --- | --- | --- | --- | --- | --- | --- | --- |
| 100 | 29% | 29% | 18% | 23% | 21% | 46% | 32% | 23% |
| 300 | 61% | 60% | 31% | 36% | 33% | 79% | 54% | 32% |

The motion is harmonic, so the peaks are symmetric. These values have no error bar of their own. For these phonons DFT's structure of ordering F2-161 was relaxed afresh in the learned potential, which changed it by −0.8% in volume and up to 0.36 Å in an atom's place. The phonons are those of the result, which can differ from the search's structure too. The potential has no spins, so magnetic order, its heat capacity and its coupling to the lattice are left out. For these phonons DFT's structure of ordering F2-1 was relaxed afresh in the learned potential, which changed it by 0.6% in volume and up to 0.37 Å in an atom's place. The phonons are those of the result, which can differ from the search's structure too. For these phonons DFT's structure of ordering F2-392 was relaxed afresh in the learned potential, which changed it by −0.3% in volume and up to 0.35 Å in an atom's place. The phonons are those of the result, which can differ from the search's structure too. In ordering F2-161 51% of the rms force at 300 K isn't harmonic, so its values at that temperature and above are rough. For Cs in ordering F2-161 44% of the rms force isn't harmonic at 100 K, so that element's motion is rough from there. In ordering F2-1 56% of the rms force at 300 K isn't harmonic, so its values at that temperature and above are rough. For Cs in ordering F2-1 47% of the rms force isn't harmonic at 100 K, so that element's motion is rough from there. In ordering F2-392 61% of the rms force at 300 K isn't harmonic, so its values at that temperature and above are rough. For Cs in ordering F2-392 46% of the rms force isn't harmonic at 100 K, so that element's motion is rough from there. No separate long-range electric term is added to the phonons, so the splitting of longitudinal from transverse optical modes is missing at Γ and rough near it. The Cs–Cl shell has no clear end, as the next distance after 3.953 Å is 4.024 Å. Neutrons are strongly absorbed by natural Eu and Hg, and that absorption is left out.
